# Simulated properties of KTlV6Ag2Au2O18, polymorph F1 (part 1 of 6)

The nominal charges in KTlV6Ag2Au2O18 are K +1, Tl +1, V +5, Ag +1, Au +1 and O -2. A structure search gave the polymorphs and their orderings their names. “The learned potential” is the interatomic potential of that search. PET-MAD and PET-OMat are open learned potentials, and are named wherever they're used. These logs supplement a report on the compound, whose other calculations supply the inputs that aren't derived here.

F1-3, an ordering of polymorph F1, as relaxed in r²SCAN+rVV10 with no U, in fractional coordinates:
P1; a 8.612, b 9.819, c 10.633, α 110.7, β 104.2, γ 92.2
K 0.010 0.514 0.497
K 0.004 0.517 0.836
Tl 0.842 0.085 0.679
Tl 0.839 0.096 0.317
V 0.577 0.359 0.543
V 0.244 0.282 0.622
V 0.440 0.622 0.772
V 0.742 0.720 0.696
V 0.573 0.348 0.872
V 0.258 0.279 0.954
V 0.442 0.628 0.106
V 0.742 0.716 0.027
V 0.566 0.352 0.210
V 0.246 0.288 0.289
V 0.440 0.632 0.441
V 0.740 0.718 0.360
Ag 0.420 0.968 0.049
Ag 0.418 0.966 0.719
Ag 0.420 0.973 0.382
Ag 0.111 0.637 0.224
Au 0.905 0.368 0.095
Au 0.110 0.917 0.815
Au 0.105 0.921 0.158
Au 0.108 0.918 0.484
O 0.706 0.663 0.837
O 0.257 0.524 0.710
O 0.604 0.184 0.488
O 0.949 0.737 0.734
O 0.287 0.320 0.476
O 0.051 0.278 0.597
O 0.517 0.386 0.706
O 0.759 0.451 0.601
O 0.502 0.603 0.611
O 0.273 0.097 0.563
O 0.696 0.885 0.744
O 0.408 0.795 0.824
O 0.697 0.664 0.169
O 0.259 0.529 0.039
O 0.601 0.177 0.814
O 0.954 0.732 0.079
O 0.322 0.314 0.811
O 0.064 0.277 0.903
O 0.512 0.375 0.037
O 0.767 0.442 0.952
O 0.510 0.600 0.944
O 0.282 0.093 0.899
O 0.699 0.882 0.075
O 0.408 0.801 0.153
O 0.695 0.672 0.503
O 0.249 0.540 0.371
O 0.599 0.179 0.172
O 0.949 0.735 0.406
O 0.308 0.317 0.144
O 0.046 0.292 0.233
O 0.492 0.385 0.373
O 0.746 0.451 0.286
O 0.500 0.607 0.278
O 0.264 0.103 0.235
O 0.698 0.887 0.402
O 0.414 0.806 0.494
K has 9 O at 2.64–3.11 Å (uncounted ones from 3.18); Tl has 6 O at 2.61–3.08 Å; V has 4 or 5 O at 1.61–2.18 Å (uncounted ones from 2.20); Ag has 4 or 6 O at 2.24–2.65 Å; Au has 2 O at 1.98–2.05 Å.
By those neighbours, the K polyhedra share faces with one another and form isolated groups; the Tl polyhedra share faces with one another and form isolated groups; the V polyhedra share corners and edges with one another and form chains; the Ag polyhedra share edges with one another and form isolated groups and chains; no two Au share an anion. All the bonds between cations and anions together form a three-dimensional network.

A calculation below may use another cell or other axes, or relax the structure again.

## Charges and bonding of KTlV6Ag2Au2O18 in polymorph F1

Values are weighted means over 2 orderings of this polymorph, ordering F1-3 (P1) (68%) and ordering F1-2 (P1) (32%), which together stand for 100% of its weight at 300 K. Each one's share includes the orderings that it stands for, which have no DFT of their own or relax to nearly the same structure.

Bader's analysis divides space at the surfaces across which the electron density has no gradient, so that each nucleus has a basin. The basins were found in the density of all electrons, rebuilt from the projector-augmented waves, with the weights of Yu and Trinkle in critic2. The smooth valence density was then added up in them, since a grid can't resolve the cusps at the nuclei.

### Ordering F1-3 (P1)

The cell has 60 atoms, and these vectors in Å, which fix the axes x, y and z and all fractional coordinates: a₁ = (8.6118, 0.0051, 0.0153); a₂ = (-0.3810, 9.8112, 0.0005); a₃ = (-2.6162, -3.8626, 9.5551). The density is that of r²SCAN+rVV10 in VASP at 600 eV, on a 2×2×2 mesh of k-points, and is tabulated on a grid of 128×144×160 points.

```
       N       E                     dE             d eps       ncg     rms          rms(c)
DAV:   1    -0.912382555391E+03   -0.91238E+03   -0.14468E+01  9640   0.280E+01    0.110E+01
DAV:   2    -0.913031729491E+03   -0.64917E+00   -0.66089E+00 10104   0.359E+01    0.132E+01
DAV:   3    -0.911288373776E+03    0.17434E+01   -0.21599E+00  9760   0.241E+01    0.430E+00
DAV:   4    -0.911376653808E+03   -0.88280E-01   -0.56446E-01 10144   0.666E+00    0.239E+00
DAV:   5    -0.911329989765E+03    0.46664E-01   -0.20547E-01 10208   0.591E+00    0.824E-01
DAV:   6    -0.911326951234E+03    0.30385E-02   -0.43749E-02 10280   0.192E+00    0.379E-01
DAV:   7    -0.911327525761E+03   -0.57453E-03   -0.12767E-02 10336   0.105E+00    0.285E-01
DAV:   8    -0.911327379847E+03    0.14591E-03   -0.43822E-03 10096   0.687E-01    0.156E-01
DAV:   9    -0.911327456879E+03   -0.77032E-04   -0.13061E-03  9648   0.293E-01    0.704E-02
DAV:  10    -0.911327493538E+03   -0.36659E-04   -0.47956E-04  8264   0.199E-01    0.406E-02
DAV:  11    -0.911327492378E+03    0.11605E-05   -0.17343E-04  6728   0.136E-01
   1 F= -.91132749E+03 E0= -.91132749E+03  d E =-.496109E-59
```

This is critic2's table, with the atoms in order of atomic number. Volumes are in bohr³, each of 0.14818 Å³. The last column has the valence electrons in each basin, and the columns cp, ncp and mult, which label the sites, aren't used. Nor are Pop and Lap, the sums of the whole density and its Laplacian, which the cusps spoil.

```
* Integrated atomic properties
# Integrable properties 1 to 4
# Id   cp   ncp   Name  Z   mult     Volume            Pop             Lap          electrons
  1    1    1      O    8   --   8.15759679E+01  9.09101149E+00  2.78665259E-01  7.12315999E+00
  2    2    2      O    8   --   9.56400195E+01  8.94750258E+00  3.50248830E-01  6.97287281E+00
  3    3    3      O    8   --   9.84862140E+01  8.89621019E+00 -2.36984051E-01  6.92350137E+00
  4    4    4      O    8   --   9.53511026E+01  8.93006713E+00  2.48728235E+00  6.95759994E+00
  5    5    5      O    8   --   8.37053184E+01  9.12113447E+00  4.24315570E-01  7.10533644E+00
  6    6    6      O    8   --   1.01166077E+02  8.84356941E+00 -5.55268784E-02  6.87206869E+00
  7    7    7      O    8   --   7.83307922E+01  9.15540406E+00 -1.90107936E+00  7.16745595E+00
  8    8    8      O    8   --   9.85965001E+01  9.03175419E+00 -1.35174618E+00  6.93136788E+00
  9    9    9      O    8   --   7.47691387E+01  9.17401685E+00 -1.68270599E-01  7.16811865E+00
  10   10   10     O    8   --   8.23660715E+01  9.13660017E+00  6.83920831E-02  6.95357621E+00
  11   11   11     O    8   --   1.06492012E+02  8.82332630E+00  7.02690549E-01  6.83140724E+00
  12   12   12     O    8   --   9.07879777E+01  8.87852862E+00  2.40466849E+00  6.89704126E+00
  13   13   13     O    8   --   7.77087794E+01  9.09261087E+00 -1.54655147E+00  7.10879606E+00
  14   14   14     O    8   --   8.81049193E+01  9.06203516E+00 -4.64954883E-01  6.96652521E+00
  15   15   15     O    8   --   1.03050942E+02  8.86211522E+00 -3.05501539E-01  6.85642513E+00
  16   16   16     O    8   --   8.53015463E+01  8.95706071E+00  4.83754965E+00  6.97753607E+00
  17   17   17     O    8   --   7.70240168E+01  9.12575600E+00 -1.45193442E+00  7.11010840E+00
  18   18   18     O    8   --   9.51080841E+01  8.86254678E+00  1.03958873E+00  6.86710233E+00
  19   19   19     O    8   --   7.64472980E+01  9.16726835E+00 -4.00911208E+00  7.16848374E+00
  20   20   20     O    8   --   8.53741468E+01  8.95325944E+00 -1.70256411E+00  6.97308056E+00
  21   21   21     O    8   --   7.29839895E+01  9.13796184E+00 -1.23275890E+00  7.15904079E+00
  22   22   22     O    8   --   8.10526374E+01  8.96832888E+00 -1.15917802E-01  6.95873409E+00
  23   23   23     O    8   --   1.04877736E+02  8.82675766E+00 -5.63299058E-01  6.82838728E+00
  24   24   24     O    8   --   8.81693970E+01  8.88934643E+00  1.17061111E+00  6.91012631E+00
  25   25   25     O    8   --   7.82312956E+01  9.11826673E+00  2.95467590E-01  7.12177430E+00
  26   26   26     O    8   --   8.60173663E+01  8.98526726E+00 -2.66928615E-02  6.98549394E+00
  27   27   27     O    8   --   1.02490754E+02  8.88889277E+00 -4.94310396E-01  6.91483129E+00
  28   28   28     O    8   --   8.80480442E+01  8.95430596E+00 -1.12234353E+00  6.95992022E+00
  29   29   29     O    8   --   7.83977429E+01  9.07153486E+00  2.21098999E+00  7.10428670E+00
  30   30   30     O    8   --   9.71203579E+01  8.97717146E+00 -4.06047062E-01  6.90889176E+00
  31   31   31     O    8   --   7.38578293E+01  9.15553185E+00 -2.75444178E-01  7.16937433E+00
  32   32   32     O    8   --   8.86716694E+01  8.91273280E+00  3.23992235E+00  6.92669816E+00
  33   33   33     O    8   --   7.22382478E+01  9.14881899E+00  3.57024820E-01  7.15887577E+00
  34   34   34     O    8   --   8.30508155E+01  8.93078681E+00 -1.46035650E-01  6.93051240E+00
  35   35   35     O    8   --   9.10851429E+01  8.83714547E+00  2.71790464E-01  6.87392356E+00
  36   36   36     O    8   --   8.52226279E+01  9.06051462E+00  3.12851219E-01  6.89983511E+00
  37   37   37     K    19  --   1.21077946E+02  1.78334091E+01  4.72862057E-01  8.12480281E+00
  38   38   38     K    19  --   1.21275759E+02  1.74856944E+01 -2.45918707E+00  8.12447773E+00
  39   39   39     V    23  --   4.72122719E+01  2.11697829E+01  2.73835809E+00  1.07664207E+01
  40   40   40     V    23  --   4.58473917E+01  1.98971231E+01 -5.52219372E-01  1.07370161E+01
  41   41   41     V    23  --   4.55513225E+01  1.98991282E+01  6.73323926E-01  1.07524704E+01
  42   42   42     V    23  --   4.60706234E+01  2.01252459E+01  1.82028400E+00  1.07458202E+01
  43   43   43     V    23  --   4.55635773E+01  2.01510453E+01  4.42026886E-01  1.07389076E+01
  44   44   44     V    23  --   4.55532727E+01  2.07602290E+01  1.03148186E+00  1.07387136E+01
  45   45   45     V    23  --   4.54132814E+01  1.98147988E+01  8.46514914E-01  1.07567804E+01
  46   46   46     V    23  --   4.60116211E+01  2.07706605E+01  1.95059896E+00  1.07385478E+01
  47   47   47     V    23  --   4.58941890E+01  1.98805542E+01  9.90757174E-01  1.07626728E+01
  48   48   48     V    23  --   4.54757111E+01  1.97688266E+01  1.89740092E-01  1.07160024E+01
  49   49   49     V    23  --   4.48121398E+01  2.01578392E+01 -3.45229864E-01  1.07467857E+01
  50   50   50     V    23  --   4.56086199E+01  1.98373621E+01  6.75164620E-02  1.07363077E+01
  51   51   51     Ag   47  --   1.19525451E+02  4.45761932E+01 -5.71584824E-01  1.81896170E+01
  52   52   52     Ag   47  --   1.17916685E+02  4.47073369E+01  3.21013378E+00  1.81836124E+01
  53   53   53     Ag   47  --   1.16651667E+02  4.66063894E+01 -1.45953322E+00  1.82002171E+01
  54   54   54     Ag   47  --   1.19478138E+02  4.56603544E+01 -6.78376082E+00  1.82913824E+01
  55   55   55     Au   79  --   1.62046009E+02  8.45534330E+01 -1.76416379E+00  1.83636459E+01
  56   56   56     Au   79  --   1.78750209E+02  8.17501097E+01 -3.27777937E+01  1.85114660E+01
  57   57   57     Au   79  --   1.73795263E+02  7.23327534E+01  1.51925685E+01  1.85117125E+01
  58   58   58     Au   79  --   1.57668760E+02  7.45081814E+01  1.49645696E+01  1.85300754E+01
  59   59   59     Tl   81  --   1.82168657E+02  7.65161360E+01 -3.04450596E+00  1.41405299E+01
  60   60   60     Tl   81  --   1.84966472E+02  7.56122790E+01  2.29225830E+00  1.41497470E+01
------------------------------------------------------------------------------------------------
  Sum                            5.45123762E+03  1.24835001E+03  6.69109212E-12  5.72000001E+02
```

critic2 took 13.3 s, reading the grids included, with 16 threads (AMD EPYC).

The basins hold 572.000 of the cell's 572 valence electrons, and fill 807.79 of its 807.79 Å³. An atom's charge is the valence count that the calculation gives it, less the electrons N in its basin. Its radius is that of a sphere of the basin's volume.

| Site | Atoms | Fractional position | Valence | N | Charge (e) | Volume (Å³) | Radius (Å) |
| --- | --- | --- | --- | --- | --- | --- | --- |
| K1 | 1 | 0.010 0.514 0.497 | 9 | 8.125 | +0.875 | 17.94 | 1.62 |
| K2 | 1 | 0.004 0.517 0.836 | 9 | 8.124 | +0.876 | 17.97 | 1.62 |
| Tl1 | 1 | 0.842 0.085 0.679 | 15 | 14.140 | +0.860 | 26.99 | 1.86 |
| Tl2 | 1 | 0.839 0.096 0.317 | 15 | 14.150 | +0.850 | 27.41 | 1.87 |
| V1 | 1 | 0.577 0.359 0.543 | 13 | 10.766 | +2.234 | 7.00 | 1.19 |
| V2 | 1 | 0.244 0.282 0.622 | 13 | 10.737 | +2.263 | 6.79 | 1.17 |
| V3 | 1 | 0.440 0.622 0.772 | 13 | 10.752 | +2.248 | 6.75 | 1.17 |
| V4 | 1 | 0.742 0.720 0.696 | 13 | 10.746 | +2.254 | 6.83 | 1.18 |
| V5 | 1 | 0.573 0.348 0.872 | 13 | 10.739 | +2.261 | 6.75 | 1.17 |
| V6 | 1 | 0.258 0.279 0.954 | 13 | 10.739 | +2.261 | 6.75 | 1.17 |
| V7 | 1 | 0.442 0.628 0.106 | 13 | 10.757 | +2.243 | 6.73 | 1.17 |
| V8 | 1 | 0.742 0.716 0.027 | 13 | 10.739 | +2.261 | 6.82 | 1.18 |
| V9 | 1 | 0.566 0.352 0.210 | 13 | 10.763 | +2.237 | 6.80 | 1.18 |
| V10 | 1 | 0.246 0.288 0.289 | 13 | 10.716 | +2.284 | 6.74 | 1.17 |
| V11 | 1 | 0.440 0.632 0.441 | 13 | 10.747 | +2.253 | 6.64 | 1.17 |
| V12 | 1 | 0.740 0.718 0.360 | 13 | 10.736 | +2.264 | 6.76 | 1.17 |
| Ag1 | 1 | 0.420 0.968 0.049 | 19 | 18.190 | +0.810 | 17.71 | 1.62 |
| Ag2 | 1 | 0.418 0.966 0.719 | 19 | 18.184 | +0.816 | 17.47 | 1.61 |
| Ag3 | 1 | 0.420 0.973 0.382 | 19 | 18.200 | +0.800 | 17.29 | 1.60 |
| Ag4 | 1 | 0.111 0.637 0.224 | 19 | 18.291 | +0.709 | 17.70 | 1.62 |
| Au1 | 1 | 0.905 0.368 0.095 | 19 | 18.364 | +0.636 | 24.01 | 1.79 |
| Au2 | 1 | 0.110 0.917 0.815 | 19 | 18.512 | +0.488 | 26.49 | 1.85 |
| Au3 | 1 | 0.105 0.921 0.158 | 19 | 18.512 | +0.488 | 25.75 | 1.83 |
| Au4 | 1 | 0.108 0.918 0.484 | 19 | 18.530 | +0.470 | 23.36 | 1.77 |
| O1 | 1 | 0.706 0.663 0.837 | 6 | 7.123 | -1.123 | 12.09 | 1.42 |
| O2 | 1 | 0.257 0.524 0.710 | 6 | 6.973 | -0.973 | 14.17 | 1.50 |
| O3 | 1 | 0.604 0.184 0.488 | 6 | 6.923 | -0.923 | 14.59 | 1.52 |
| O4 | 1 | 0.949 0.737 0.734 | 6 | 6.958 | -0.958 | 14.13 | 1.50 |
| O5 | 1 | 0.287 0.320 0.476 | 6 | 7.105 | -1.105 | 12.40 | 1.44 |
| O6 | 1 | 0.051 0.278 0.597 | 6 | 6.872 | -0.872 | 14.99 | 1.53 |
| O7 | 1 | 0.517 0.386 0.706 | 6 | 7.168 | -1.168 | 11.61 | 1.40 |
| O8 | 1 | 0.759 0.451 0.601 | 6 | 6.931 | -0.931 | 14.61 | 1.52 |
| O9 | 1 | 0.502 0.603 0.611 | 6 | 7.168 | -1.168 | 11.08 | 1.38 |
| O10 | 1 | 0.273 0.097 0.563 | 6 | 6.954 | -0.954 | 12.21 | 1.43 |
| O11 | 1 | 0.696 0.885 0.744 | 6 | 6.831 | -0.831 | 15.78 | 1.56 |
| O12 | 1 | 0.408 0.794 0.824 | 6 | 6.897 | -0.897 | 13.45 | 1.48 |
| O13 | 1 | 0.697 0.664 0.169 | 6 | 7.109 | -1.109 | 11.52 | 1.40 |
| O14 | 1 | 0.259 0.529 0.039 | 6 | 6.966 | -0.966 | 13.06 | 1.46 |
| O15 | 1 | 0.601 0.177 0.814 | 6 | 6.856 | -0.856 | 15.27 | 1.54 |
| O16 | 1 | 0.954 0.732 0.079 | 6 | 6.978 | -0.978 | 12.64 | 1.45 |
| O17 | 1 | 0.322 0.314 0.811 | 6 | 7.110 | -1.110 | 11.41 | 1.40 |
| O18 | 1 | 0.064 0.277 0.903 | 6 | 6.867 | -0.867 | 14.09 | 1.50 |
| O19 | 1 | 0.512 0.375 0.037 | 6 | 7.168 | -1.168 | 11.33 | 1.39 |
| O20 | 1 | 0.767 0.442 0.952 | 6 | 6.973 | -0.973 | 12.65 | 1.45 |
| O21 | 1 | 0.510 0.600 0.944 | 6 | 7.159 | -1.159 | 10.82 | 1.37 |
| O22 | 1 | 0.282 0.093 0.899 | 6 | 6.959 | -0.959 | 12.01 | 1.42 |
| O23 | 1 | 0.699 0.882 0.075 | 6 | 6.828 | -0.828 | 15.54 | 1.55 |
| O24 | 1 | 0.408 0.801 0.153 | 6 | 6.910 | -0.910 | 13.07 | 1.46 |
| O25 | 1 | 0.695 0.672 0.503 | 6 | 7.122 | -1.122 | 11.59 | 1.40 |
| O26 | 1 | 0.249 0.540 0.371 | 6 | 6.986 | -0.986 | 12.75 | 1.45 |
| O27 | 1 | 0.599 0.179 0.172 | 6 | 6.915 | -0.915 | 15.19 | 1.54 |
| O28 | 1 | 0.949 0.735 0.406 | 6 | 6.960 | -0.960 | 13.05 | 1.46 |
| O29 | 1 | 0.308 0.317 0.144 | 6 | 7.104 | -1.104 | 11.62 | 1.40 |
| O30 | 1 | 0.046 0.292 0.233 | 6 | 6.909 | -0.909 | 14.39 | 1.51 |
| O31 | 1 | 0.492 0.385 0.373 | 6 | 7.169 | -1.169 | 10.94 | 1.38 |
| O32 | 1 | 0.746 0.451 0.286 | 6 | 6.927 | -0.927 | 13.14 | 1.46 |
| O33 | 1 | 0.500 0.607 0.278 | 6 | 7.159 | -1.159 | 10.70 | 1.37 |
| O34 | 1 | 0.264 0.103 0.235 | 6 | 6.931 | -0.931 | 12.31 | 1.43 |
| O35 | 1 | 0.698 0.887 0.402 | 6 | 6.874 | -0.874 | 13.50 | 1.48 |
| O36 | 1 | 0.414 0.806 0.494 | 6 | 6.900 | -0.900 | 12.63 | 1.44 |

For an error bar the charges were found again in r²SCAN with lighter settings: 500 eV, a 1×1×1 mesh, a grid of 108×120×128 points and no rVV10.

```
* Integrated atomic properties
# Integrable properties 1 to 4
# Id   cp   ncp   Name  Z   mult     Volume            Pop             Lap          electrons
  1    1    1      O    8   --   8.13602955E+01  9.09039993E+00  2.57188360E+00  7.11988865E+00
  2    2    2      O    8   --   9.56830503E+01  9.04800336E+00 -1.19359045E-01  6.96846304E+00
  3    3    3      O    8   --   9.84304433E+01  8.89863266E+00 -4.45338894E-01  6.91969377E+00
  4    4    4      O    8   --   9.54566797E+01  8.88943444E+00  2.03277386E+00  6.95511568E+00
  5    5    5      O    8   --   8.34688716E+01  9.09691032E+00  1.17078874E+00  7.09979767E+00
  6    6    6      O    8   --   1.01211449E+02  8.80052616E+00 -5.17176773E-01  6.86763856E+00
  7    7    7      O    8   --   7.81069620E+01  9.13061083E+00  2.13435416E+00  7.16538628E+00
  8    8    8      O    8   --   9.85774109E+01  9.09639657E+00 -5.63405384E+00  6.92551744E+00
  9    9    9      O    8   --   7.45578452E+01  9.16160551E+00  5.26170184E-01  7.16592976E+00
  10   10   10     O    8   --   8.22223243E+01  8.88591256E+00  1.50650250E+00  6.94912045E+00
  11   11   11     O    8   --   1.06736313E+02  8.90073473E+00  2.46400865E+00  6.82647317E+00
  12   12   12     O    8   --   9.07047692E+01  8.85820745E+00  2.12853657E-01  6.89348857E+00
  13   13   13     O    8   --   7.75423415E+01  9.04516676E+00 -5.68203083E-01  7.10522965E+00
  14   14   14     O    8   --   8.80050340E+01  8.96175742E+00 -1.03080838E-01  6.96132583E+00
  15   15   15     O    8   --   1.03160597E+02  9.03791044E+00  3.41472216E-01  6.85288672E+00
  16   16   16     O    8   --   8.53145309E+01  9.12448494E+00 -3.66936204E+00  6.97557319E+00
  17   17   17     O    8   --   7.68550888E+01  9.12229276E+00 -1.12207651E-01  7.10648952E+00
  18   18   18     O    8   --   9.49222662E+01  8.82524120E+00  1.34460760E+00  6.86018003E+00
  19   19   19     O    8   --   7.62766770E+01  9.19382826E+00  3.25587260E+00  7.16674266E+00
  20   20   20     O    8   --   8.53369290E+01  9.13636654E+00  1.85188863E+00  6.96924112E+00
  21   21   21     O    8   --   7.27739218E+01  9.36235287E+00 -2.21789464E-01  7.15705135E+00
  22   22   22     O    8   --   8.08938411E+01  8.96408136E+00  3.49629774E+00  6.95436834E+00
  23   23   23     O    8   --   1.04572434E+02  8.76079825E+00 -6.71766709E-01  6.82186398E+00
  24   24   24     O    8   --   8.81321095E+01  8.89908833E+00 -2.80598034E+00  6.90554701E+00
  25   25   25     O    8   --   7.80675482E+01  9.07645215E+00  9.42436880E+00  7.11925537E+00
  26   26   26     O    8   --   8.60110823E+01  8.96007910E+00  3.58525171E-01  6.98200751E+00
  27   27   27     O    8   --   1.02673793E+02  8.85980549E+00 -2.62453476E-01  6.91065978E+00
  28   28   28     O    8   --   8.79869310E+01  8.93020840E+00 -3.85488348E+00  6.95552187E+00
  29   29   29     O    8   --   7.82398050E+01  9.08019133E+00  2.35999609E+00  7.10007643E+00
  30   30   30     O    8   --   9.73051969E+01  9.01499517E+00  8.34702601E-02  6.90690327E+00
  31   31   31     O    8   --   7.37170593E+01  9.17661888E+00  2.68676117E+00  7.16931031E+00
  32   32   32     O    8   --   8.85821686E+01  8.86286742E+00 -3.00452988E+00  6.92101025E+00
  33   33   33     O    8   --   7.21516912E+01  9.14993643E+00  2.15204227E+00  7.15626316E+00
  34   34   34     O    8   --   8.28956717E+01  8.87254724E+00  7.78914739E-01  6.92562067E+00
  35   35   35     O    8   --   9.10640801E+01  8.80050262E+00  8.94604224E-01  6.86886262E+00
  36   36   36     O    8   --   8.51422459E+01  8.86158798E+00 -1.31079206E-01  6.89708977E+00
  37   37   37     K    19  --   1.21053456E+02  1.79572605E+01  2.17687479E+00  8.12381627E+00
  38   38   38     K    19  --   1.21205050E+02  1.83113248E+01 -5.38096084E+00  8.12350711E+00
  39   39   39     V    23  --   4.75075801E+01  1.99347077E+01 -4.14827903E-01  1.07798152E+01
  40   40   40     V    23  --   4.60920158E+01  1.97750574E+01 -1.41813543E+00  1.07493769E+01
  41   41   41     V    23  --   4.58083114E+01  1.96677162E+01 -1.29001781E-01  1.07654764E+01
  42   42   42     V    23  --   4.63674628E+01  2.09830845E+01 -1.17328705E+00  1.07582709E+01
  43   43   43     V    23  --   4.58186935E+01  2.05885626E+01  6.91505159E-03  1.07523384E+01
  44   44   44     V    23  --   4.57866901E+01  2.01439869E+01 -6.14603717E-01  1.07511513E+01
  45   45   45     V    23  --   4.56830570E+01  1.95682242E+01  1.07141529E-01  1.07701973E+01
  46   46   46     V    23  --   4.62825855E+01  2.01133962E+01 -8.86167465E-01  1.07500594E+01
  47   47   47     V    23  --   4.61441937E+01  2.29809826E+01 -9.16413584E+00  1.07739443E+01
  48   48   48     V    23  --   4.56863854E+01  1.96035343E+01 -6.48029922E-01  1.07257807E+01
  49   49   49     V    23  --   4.50752142E+01  1.95783210E+01 -2.03470122E-01  1.07608607E+01
  50   50   50     V    23  --   4.59000271E+01  2.38002092E+01 -3.93562835E+00  1.07490933E+01
  51   51   51     Ag   47  --   1.19448396E+02  4.46128486E+01 -4.84996760E-01  1.81879182E+01
  52   52   52     Ag   47  --   1.17878290E+02  5.51835722E+01  3.07018267E-01  1.81811537E+01
  53   53   53     Ag   47  --   1.16780898E+02  4.46184878E+01  7.52103885E-02  1.81989341E+01
  54   54   54     Ag   47  --   1.19435776E+02  4.45211232E+01  1.76243339E+00  1.82901756E+01
  55   55   55     Au   79  --   1.61600384E+02  8.03991500E+01  2.30226383E+00  1.83589067E+01
  56   56   56     Au   79  --   1.78754530E+02  8.37466281E+01 -5.43168280E+00  1.85124369E+01
  57   57   57     Au   79  --   1.73801022E+02  7.30334893E+01  3.22172764E+00  1.85127292E+01
  58   58   58     Au   79  --   1.57627800E+02  7.73436250E+01 -1.53366691E+00  1.85302392E+01
  59   59   59     Tl   81  --   1.82296997E+02  9.43336193E+01  3.78962995E+00  1.41391018E+01
  60   60   60     Tl   81  --   1.85063343E+02  7.31110061E+01 -1.85751208E+00  1.41491202E+01
------------------------------------------------------------------------------------------------
  Sum                            5.45123762E+03  1.27784645E+03 -1.23872024E-11  5.71999997E+02
```

critic2 took 6.4 s, reading the grids included, with 16 threads (Intel(R) Xeon(R) Processor @ 2.80GHz).

Then they were found with those settings in the hybrid HSE06.

```
       N       E                     dE             d eps       ncg     rms          rms(c)
DAV:   1    -0.528354446584E+03   -0.52835E+03   -0.11212E+01  1200   0.320E+01    0.102E+01
DAV:   2    -0.527680776939E+03    0.67367E+00   -0.18662E+00  1264   0.142E+01    0.803E+00
DAV:   3    -0.527821315290E+03   -0.14054E+00   -0.83044E-01  1344   0.683E+00    0.651E+00
DAV:   4    -0.527757447147E+03    0.63868E-01   -0.17396E-01  1248   0.379E+00    0.483E+00
DAV:   5    -0.527768469020E+03   -0.11022E-01   -0.12637E-01  1184   0.178E+00    0.368E+00
DAV:   6    -0.527766049291E+03    0.24197E-02   -0.19325E-02   976   0.145E+00    0.282E+00
DAV:   7    -0.527765023611E+03    0.10257E-02   -0.70005E-03   752   0.776E-01    0.219E+00
DAV:   8    -0.527764789132E+03    0.23448E-03   -0.24612E-03   560   0.463E-01    0.176E+00
DAV:   9    -0.527764316798E+03    0.47233E-03   -0.15858E-03   512   0.328E-01    0.137E+00
DAV:  10    -0.527764269899E+03    0.46899E-04   -0.10684E-03   480   0.306E-01    0.104E+00
DAV:  11    -0.527764225668E+03    0.44231E-04   -0.86058E-04   432   0.207E-01    0.778E-01
DAV:  12    -0.527764234460E+03   -0.87921E-05   -0.69041E-04   432   0.264E-01    0.587E-01
DAV:  13    -0.527764264071E+03   -0.29610E-04   -0.62021E-04   432   0.181E-01    0.445E-01
DAV:  14    -0.527764303108E+03   -0.39037E-04   -0.50771E-04   432   0.222E-01
   1 F= -.52776430E+03 E0= -.52776430E+03  d E =-.255175E-66
```

```
* Integrated atomic properties
# Integrable properties 1 to 4
# Id   cp   ncp   Name  Z   mult     Volume            Pop             Lap          electrons
  1    1    1      O    8   --   8.14061392E+01  9.12257639E+00  2.25741693E+00  7.15177695E+00
  2    2    2      O    8   --   9.57636661E+01  9.06766536E+00 -1.55652967E-01  6.98854764E+00
  3    3    3      O    8   --   9.87916855E+01  8.91558565E+00 -4.30349285E-01  6.93710200E+00
  4    4    4      O    8   --   9.58438475E+01  8.91263474E+00  1.98721787E+00  6.97852921E+00
  5    5    5      O    8   --   8.36014410E+01  9.12950871E+00  9.28958359E-01  7.13224335E+00
  6    6    6      O    8   --   1.01414439E+02  8.81520041E+00 -5.07487172E-01  6.88322391E+00
  7    7    7      O    8   --   7.81960185E+01  9.16367035E+00  2.18451933E+00  7.19811168E+00
  8    8    8      O    8   --   9.86685116E+01  9.11348133E+00 -6.93170751E+00  6.94319679E+00
  9    9    9      O    8   --   7.46343981E+01  9.19334122E+00  4.81636384E-01  7.19730497E+00
  10   10   10     O    8   --   8.26026780E+01  8.90799087E+00  1.54705421E+00  6.97124496E+00
  11   11   11     O    8   --   1.07191534E+02  8.91335679E+00  1.93450977E+00  6.84004006E+00
  12   12   12     O    8   --   9.08802416E+01  8.86765934E+00  1.39225232E+00  6.90353691E+00
  13   13   13     O    8   --   7.77050953E+01  9.07771953E+00 -6.67014980E-01  7.13750788E+00
  14   14   14     O    8   --   8.81565205E+01  8.98078414E+00 -1.93887177E-01  6.98056750E+00
  15   15   15     O    8   --   1.03447212E+02  9.04761008E+00  3.73891858E-01  6.86335598E+00
  16   16   16     O    8   --   8.57373858E+01  9.14776381E+00 -3.79435609E+00  6.99890604E+00
  17   17   17     O    8   --   7.69687559E+01  9.15500946E+00 -2.48992300E-01  7.13905778E+00
  18   18   18     O    8   --   9.51490196E+01  8.83925664E+00  1.14264881E+00  6.87480034E+00
  19   19   19     O    8   --   7.63981941E+01  9.22632387E+00  3.05210828E+00  7.19884742E+00
  20   20   20     O    8   --   8.56225854E+01  9.15907521E+00  2.32722334E+00  6.99210115E+00
  21   21   21     O    8   --   7.28410020E+01  9.39347026E+00 -1.74341341E-01  7.18794139E+00
  22   22   22     O    8   --   8.12513298E+01  8.98519990E+00  3.30508408E+00  6.97541715E+00
  23   23   23     O    8   --   1.04933540E+02  8.77176163E+00 -5.97859308E-01  6.83355204E+00
  24   24   24     O    8   --   8.83778366E+01  8.90974230E+00 -2.56231071E+00  6.91655978E+00
  25   25   25     O    8   --   7.81576965E+01  9.10929263E+00  8.39132015E+00  7.15179725E+00
  26   26   26     O    8   --   8.61498517E+01  8.97799099E+00  4.51395903E-01  7.00017279E+00
  27   27   27     O    8   --   1.03107987E+02  8.87570997E+00 -1.38681441E-01  6.92687717E+00
  28   28   28     O    8   --   8.84236202E+01  8.95307599E+00 -3.86924480E+00  6.97849662E+00
  29   29   29     O    8   --   7.83915779E+01  9.11262107E+00  1.81935351E+00  7.13226704E+00
  30   30   30     O    8   --   9.77238100E+01  9.03341021E+00 -9.17124848E-02  6.92563992E+00
  31   31   31     O    8   --   7.38106166E+01  9.20966020E+00  2.60325933E+00  7.20201119E+00
  32   32   32     O    8   --   8.87582457E+01  8.88228287E+00 -3.11150483E+00  6.94079655E+00
  33   33   33     O    8   --   7.22741453E+01  9.18110376E+00  1.99456861E+00  7.18705773E+00
  34   34   34     O    8   --   8.32184815E+01  8.89098700E+00  7.03136675E-01  6.94405859E+00
  35   35   35     O    8   --   9.13202966E+01  8.81523109E+00  8.17844976E-01  6.88408990E+00
  36   36   36     O    8   --   8.53290432E+01  8.87024028E+00  1.57026266E-01  6.90623387E+00
  37   37   37     K    19  --   1.21158433E+02  1.79547541E+01  2.16967649E+00  8.12156068E+00
  38   38   38     K    19  --   1.21320552E+02  1.83088606E+01 -5.46915279E+00  8.12123477E+00
  39   39   39     V    23  --   4.72378040E+01  1.98734176E+01 -3.13155514E-01  1.07175348E+01
  40   40   40     V    23  --   4.58071555E+01  1.97088439E+01 -1.19784520E+00  1.06821296E+01
  41   41   41     V    23  --   4.55500883E+01  1.96035109E+01 -1.08344908E-01  1.07002947E+01
  42   42   42     V    23  --   4.61019332E+01  2.09194721E+01 -6.10459245E-01  1.06937710E+01
  43   43   43     V    23  --   4.55463096E+01  2.05230663E+01  2.52195529E-01  1.06859959E+01
  44   44   44     V    23  --   4.55020659E+01  2.00765372E+01 -4.74504493E-01  1.06830973E+01
  45   45   45     V    23  --   4.54197143E+01  1.95033555E+01  8.42469650E-02  1.07046210E+01
  46   46   46     V    23  --   4.59838806E+01  2.00468949E+01 -1.00849329E+00  1.06829424E+01
  47   47   47     V    23  --   4.59071217E+01  2.29198356E+01 -9.12139670E+00  1.07119257E+01
  48   48   48     V    23  --   4.53676594E+01  1.95317827E+01 -4.37196882E-01  1.06535588E+01
  49   49   49     V    23  --   4.48087499E+01  1.95116785E+01 -1.99582228E-01  1.06933432E+01
  50   50   50     V    23  --   4.56271801E+01  2.37348643E+01 -2.92848556E+00  1.06828156E+01
  51   51   51     Ag   47  --   1.19156031E+02  4.46336902E+01 -3.67513151E-01  1.82082273E+01
  52   52   52     Ag   47  --   1.17616736E+02  5.52058203E+01 -8.11694855E-01  1.82028979E+01
  53   53   53     Ag   47  --   1.16534167E+02  4.46367786E+01 -2.91422048E-01  1.82166495E+01
  54   54   54     Ag   47  --   1.18994162E+02  4.45294890E+01  2.06293409E+00  1.82982681E+01
  55   55   55     Au   79  --   1.60912298E+02  8.04009684E+01  2.45053925E+00  1.83613301E+01
  56   56   56     Au   79  --   1.78023809E+02  8.37368271E+01 -5.47397366E+00  1.85039572E+01
  57   57   57     Au   79  --   1.73075643E+02  7.30225774E+01  3.33596632E+00  1.85025948E+01
  58   58   58     Au   79  --   1.57072034E+02  7.73345004E+01 -1.75326303E+00  1.85215789E+01
  59   59   59     Tl   81  --   1.81765136E+02  9.43116974E+01  5.90802408E+00  1.41185852E+01
  60   60   60     Tl   81  --   1.84500503E+02  7.30885120E+01 -2.07442371E+00  1.41281113E+01
------------------------------------------------------------------------------------------------
  Sum                            5.45123762E+03  1.27784573E+03 -5.31485966E-12  5.71999997E+02
```

The error bar is the root of the sum of the squares of the two changes in each element's mean. It covers the settings and the choice between these two functionals, and not the choice of how to divide space.

| Element | First run (e) | Lighter settings (e) | HSE06 (e) | ± |
| --- | --- | --- | --- | --- |
| K | +0.875 | +0.876 | +0.879 | 0.002 |
| Tl | +0.855 | +0.856 | +0.877 | 0.021 |
| V | +2.255 | +2.243 | +2.309 | 0.067 |
| Ag | +0.784 | +0.785 | +0.768 | 0.017 |
| Au | +0.521 | +0.521 | +0.528 | 0.006 |
| O | -0.993 | -0.989 | -1.011 | 0.022 |

Hirshfeld's rule divides space otherwise. It shares the density at each point among the atoms in proportion to their free, neutral densities, and usually gives smaller charges. Here it was applied to the smooth valence density of the first run.

```
* Integrated atomic properties
# Integrable properties 1 to 4
# Id   cp   ncp   Name  Z   mult     Volume            Pop             Lap          electrons
  1    1    1      O    8   --   5.23462214E+01  8.25637232E+00 -2.26826261E+00  6.29185855E+00
  2    2    2      O    8   --   6.19296266E+01  8.26034971E+00 -1.87916738E+00  6.28827680E+00
  3    3    3      O    8   --   6.42126527E+01  8.26689189E+00 -1.65529010E+00  6.29565463E+00
  4    4    4      O    8   --   6.30816636E+01  8.26732245E+00 -1.73370435E+00  6.29501626E+00
  5    5    5      O    8   --   5.32014425E+01  8.30361213E+00 -2.23171198E+00  6.29100545E+00
  6    6    6      O    8   --   6.85029182E+01  8.25193377E+00 -1.60169693E+00  6.28209817E+00
  7    7    7      O    8   --   4.93634565E+01  8.26371727E+00 -2.43384639E+00  6.27918263E+00
  8    8    8      O    8   --   6.44654730E+01  8.37986108E+00 -1.78644505E+00  6.28176458E+00
  9    9    9      O    8   --   4.77579515E+01  8.27586195E+00 -2.45212566E+00  6.27358524E+00
  10   10   10     O    8   --   5.57164051E+01  8.46580507E+00 -1.78406836E+00  6.28295776E+00
  11   11   11     O    8   --   6.99231120E+01  8.25377750E+00 -1.53017112E+00  6.26309867E+00
  12   12   12     O    8   --   5.96919675E+01  8.25783215E+00 -1.63224677E+00  6.27823305E+00
  13   13   13     O    8   --   5.09876172E+01  8.27342704E+00 -2.22332868E+00  6.29299281E+00
  14   14   14     O    8   --   5.89449417E+01  8.38121156E+00 -1.85887236E+00  6.28808931E+00
  15   15   15     O    8   --   6.78258513E+01  8.27504463E+00 -1.54786055E+00  6.27081048E+00
  16   16   16     O    8   --   5.73977738E+01  8.27038823E+00 -1.77988039E+00  6.29100212E+00
  17   17   17     O    8   --   5.02129068E+01  8.29635594E+00 -2.27362844E+00  6.28416197E+00
  18   18   18     O    8   --   6.50992304E+01  8.28595309E+00 -1.55970560E+00  6.29169351E+00
  19   19   19     O    8   --   4.90723722E+01  8.28163168E+00 -2.41698568E+00  6.28625447E+00
  20   20   20     O    8   --   5.72195936E+01  8.25318524E+00 -1.87916092E+00  6.27375359E+00
  21   21   21     O    8   --   4.72499302E+01  8.24800551E+00 -2.42742682E+00  6.27274253E+00
  22   22   22     O    8   --   5.46910456E+01  8.28901850E+00 -1.77936222E+00  6.27962435E+00
  23   23   23     O    8   --   6.93924183E+01  8.25761273E+00 -1.53505090E+00  6.26040827E+00
  24   24   24     O    8   --   5.87765348E+01  8.26239119E+00 -1.63775591E+00  6.28505384E+00
  25   25   25     O    8   --   5.09353608E+01  8.28402385E+00 -2.27612416E+00  6.29095319E+00
  26   26   26     O    8   --   5.72834592E+01  8.28418295E+00 -1.88231080E+00  6.28670767E+00
  27   27   27     O    8   --   6.60130504E+01  8.26515538E+00 -1.64540694E+00  6.29210521E+00
  28   28   28     O    8   --   5.92822449E+01  8.29000653E+00 -1.73438004E+00  6.29579803E+00
  29   29   29     O    8   --   5.10380782E+01  8.25450517E+00 -2.22459666E+00  6.29062564E+00
  30   30   30     O    8   --   6.39032550E+01  8.34428288E+00 -1.67319994E+00  6.27638956E+00
  31   31   31     O    8   --   4.77539701E+01  8.25910526E+00 -2.45602928E+00  6.27648674E+00
  32   32   32     O    8   --   6.04876943E+01  8.26988666E+00 -1.75973032E+00  6.28595554E+00
  33   33   33     O    8   --   4.72643727E+01  8.26383956E+00 -2.40945069E+00  6.27749796E+00
  34   34   34     O    8   --   5.62947677E+01  8.27416918E+00 -1.72733796E+00  6.27406487E+00
  35   35   35     O    8   --   6.25693330E+01  8.23991499E+00 -1.62445874E+00  6.27794139E+00
  36   36   36     O    8   --   5.79347672E+01  8.43869366E+00 -1.64646418E+00  6.27989925E+00
  37   37   37     K    19  --   1.62631693E+02  1.84561369E+01  2.18031280E+00  8.74392577E+00
  38   38   38     K    19  --   1.64075287E+02  1.81082853E+01  2.19314147E+00  8.74362013E+00
  39   39   39     V    23  --   1.17698236E+02  2.28817702E+01  4.40250882E+00  1.24707204E+01
  40   40   40     V    23  --   1.17051799E+02  2.16597404E+01  4.65009764E+00  1.24910639E+01
  41   41   41     V    23  --   1.14633507E+02  2.16287766E+01  4.50600409E+00  1.24747006E+01
  42   42   42     V    23  --   1.22432288E+02  2.18759237E+01  4.59906134E+00  1.24878216E+01
  43   43   43     V    23  --   1.15152606E+02  2.19011288E+01  4.61076210E+00  1.24804936E+01
  44   44   44     V    23  --   1.17465189E+02  2.25303739E+01  4.69011391E+00  1.25002600E+01
  45   45   45     V    23  --   1.09072009E+02  2.15594834E+01  4.56784028E+00  1.24937781E+01
  46   46   46     V    23  --   1.20745768E+02  2.25293988E+01  4.63987025E+00  1.24886029E+01
  47   47   47     V    23  --   1.14390551E+02  2.16244579E+01  4.54652484E+00  1.24983177E+01
  48   48   48     V    23  --   1.18754966E+02  2.15488022E+01  4.76672875E+00  1.24872805E+01
  49   49   49     V    23  --   1.07175926E+02  2.19123160E+01  4.61991153E+00  1.24934268E+01
  50   50   50     V    23  --   1.14139986E+02  2.16072665E+01  4.65726340E+00  1.24971780E+01
  51   51   51     Ag   47  --   1.44702100E+02  4.50171448E+01  1.22154724E+00  1.86300678E+01
  52   52   52     Ag   47  --   1.42506869E+02  4.51507951E+01  1.23159976E+00  1.86265456E+01
  53   53   53     Ag   47  --   1.38374216E+02  4.70458811E+01  1.20938301E+00  1.86390520E+01
  54   54   54     Ag   47  --   1.36284641E+02  4.60069926E+01  8.08994822E-01  1.86375624E+01
  55   55   55     Au   79  --   1.64006000E+02  8.47903294E+01  5.42663608E-01  1.86073288E+01
  56   56   56     Au   79  --   1.72227153E+02  8.19444910E+01  3.90965691E-01  1.87112687E+01
  57   57   57     Au   79  --   1.68716290E+02  7.25340549E+01  4.25081872E-01  1.87184804E+01
  58   58   58     Au   79  --   1.55789932E+02  7.47001272E+01  3.85741073E-01  1.87275612E+01
  59   59   59     Tl   81  --   2.16696970E+02  7.69521279E+01  1.57536198E+00  1.45836998E+01
  60   60   60     Tl   81  --   2.18690176E+02  7.60388748E+01  1.54576458E+00  1.45835005E+01
------------------------------------------------------------------------------------------------
  Sum                            5.45123762E+03  1.24835001E+03  6.50821619E-11  5.72000001E+02
```

critic2 took 33.4 s, reading the grids included, with 16 threads (AMD EPYC).

| Element | Valence | Mean N | Hirshfeld charge (e) | Bader charge (e) |
| --- | --- | --- | --- | --- |
| K | 9 | 8.744 | +0.256 | +0.875 |
| Tl | 15 | 14.584 | +0.416 | +0.855 |
| V | 13 | 12.489 | +0.511 | +2.255 |
| Ag | 19 | 18.633 | +0.367 | +0.784 |
| Au | 19 | 18.691 | +0.309 | +0.521 |
| O | 6 | 6.283 | -0.283 | -0.993 |

The nominal charges are oxidation states that were assumed with the composition, and not calculated, so they need not be this structure's. Against them the mean Bader charges are K +0.88 for +1 (88%), Tl +0.85 for +1 (85%), V +2.26 for +5 (45%), Ag +0.78 for +1 (78%), Au +0.52 for +1 (52%) and O -0.99 for -2 (50%).

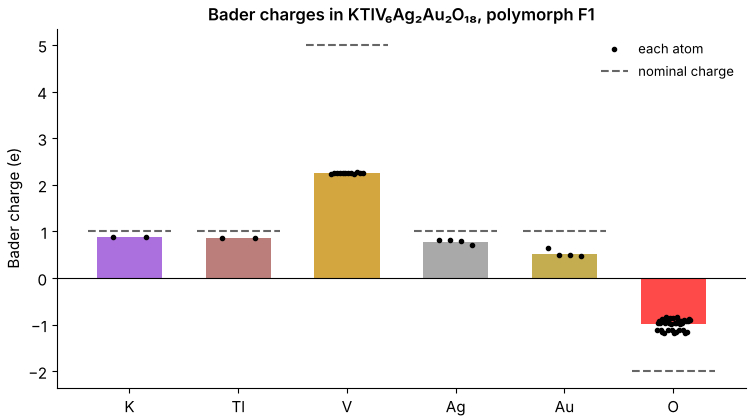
Ordering F1-3 (P1). The Bader charge of each atom (dots) and each element's mean (bars), with the assumed nominal charges (dashed).

Neighbours are pairs with no third atom in the sphere that they span, and within 1.2 times either atom's nearest distance, with each distance scaled by the two covalent radii. A contact with under a fifth of the density of the densest one between the same elements is left out, as is one whose line dips twice. Along each pair's straight line the density of all electrons was interpolated, and its least value found. That lies close to the bond critical point of an unbent bond. It is low where closed shells touch, and higher where electrons are shared. Its place divides the distance into two radii.

| Pair | Distance (Å) | In the cell | Least density (e/Å³) | First radius (Å) | Second radius (Å) |
| --- | --- | --- | --- | --- | --- |
| V8–O23 | 1.613 | 1 | 1.797 | 0.84 | 0.77 |
| V4–O11 | 1.615 | 1 | 1.789 | 0.84 | 0.78 |
| V2–O6 | 1.618 | 1 | 1.776 | 0.84 | 0.78 |
| V5–O15 | 1.623 | 1 | 1.746 | 0.84 | 0.78 |
| V6–O18 | 1.625 | 1 | 1.733 | 0.84 | 0.78 |
| V12–O35 | 1.629 | 1 | 1.719 | 0.85 | 0.78 |
| V1–O8 | 1.641 | 1 | 1.662 | 0.85 | 0.79 |
| V3–O12 | 1.644 | 1 | 1.636 | 0.84 | 0.81 |
| V11–O36 | 1.646 | 1 | 1.628 | 0.84 | 0.81 |
| V9–O27 | 1.647 | 1 | 1.629 | 0.84 | 0.81 |
| V7–O24 | 1.648 | 1 | 1.616 | 0.84 | 0.81 |
| V1–O3 | 1.649 | 1 | 1.624 | 0.84 | 0.81 |
| V9–O32 | 1.654 | 1 | 1.599 | 0.84 | 0.81 |
| V3–O2 | 1.665 | 1 | 1.554 | 0.85 | 0.82 |
| V7–O14 | 1.670 | 1 | 1.537 | 0.85 | 0.82 |
| V10–O30 | 1.688 | 1 | 1.438 | 0.86 | 0.83 |
| V11–O26 | 1.694 | 1 | 1.442 | 0.86 | 0.83 |
| V4–O4 | 1.723 | 1 | 1.305 | 0.88 | 0.84 |
| V10–O34 | 1.726 | 1 | 1.286 | 0.88 | 0.85 |
| V12–O28 | 1.731 | 1 | 1.272 | 0.88 | 0.85 |
| V5–O20 | 1.738 | 1 | 1.279 | 0.89 | 0.85 |
| V6–O22 | 1.748 | 1 | 1.218 | 0.89 | 0.86 |
| V2–O10 | 1.753 | 1 | 1.204 | 0.89 | 0.86 |
| V8–O16 | 1.759 | 1 | 1.180 | 0.90 | 0.86 |
| V10–O5 | 1.838 | 1 | 0.941 | 0.92 | 0.92 |
| V2–O5 | 1.839 | 1 | 0.934 | 0.92 | 0.92 |
| V12–O13 | 1.845 | 1 | 0.933 | 0.92 | 0.92 |
| V8–O1 | 1.846 | 1 | 0.928 | 0.92 | 0.92 |
| V6–O29 | 1.849 | 1 | 0.912 | 0.92 | 0.92 |
| V12–O25 | 1.855 | 1 | 0.907 | 0.93 | 0.93 |
| V4–O1 | 1.858 | 1 | 0.895 | 0.93 | 0.93 |
| V10–O29 | 1.858 | 1 | 0.901 | 0.93 | 0.93 |
| V2–O17 | 1.862 | 1 | 0.896 | 0.93 | 0.93 |
| V7–O33 | 1.863 | 1 | 0.884 | 0.93 | 0.93 |
| V8–O13 | 1.864 | 1 | 0.886 | 0.93 | 0.93 |
| V1–O7 | 1.865 | 1 | 0.883 | 0.93 | 0.93 |
| V6–O17 | 1.867 | 1 | 0.881 | 0.93 | 0.93 |
| V4–O25 | 1.868 | 1 | 0.876 | 0.93 | 0.93 |
| V3–O9 | 1.871 | 1 | 0.868 | 0.94 | 0.94 |
| V11–O33 | 1.872 | 1 | 0.865 | 0.94 | 0.94 |
| V3–O21 | 1.874 | 1 | 0.866 | 0.94 | 0.94 |
| V11–O9 | 1.874 | 1 | 0.861 | 0.94 | 0.94 |
| V5–O7 | 1.880 | 1 | 0.852 | 0.94 | 0.94 |
| V7–O21 | 1.880 | 1 | 0.849 | 0.94 | 0.94 |
| V9–O19 | 1.881 | 1 | 0.843 | 0.94 | 0.94 |
| V1–O31 | 1.887 | 1 | 0.845 | 0.94 | 0.94 |
| V5–O19 | 1.890 | 1 | 0.830 | 0.94 | 0.94 |
| V9–O31 | 1.915 | 1 | 0.783 | 0.96 | 0.96 |
| V8–O21 | 2.072 | 1 | 0.526 | 1.02 | 1.06 |
| V5–O17 | 2.078 | 1 | 0.515 | 1.02 | 1.06 |
| V11–O25 | 2.110 | 1 | 0.473 | 1.03 | 1.08 |
| V7–O13 | 2.113 | 1 | 0.469 | 1.04 | 1.08 |
| V12–O33 | 2.118 | 1 | 0.466 | 1.04 | 1.08 |
| V10–O31 | 2.120 | 1 | 0.467 | 1.04 | 1.08 |
| V9–O29 | 2.127 | 1 | 0.448 | 1.04 | 1.08 |
| V4–O9 | 2.136 | 1 | 0.443 | 1.05 | 1.09 |
| V6–O19 | 2.180 | 1 | 0.396 | 1.07 | 1.11 |
| V3–O1 | 2.202 | 1 | 0.372 | 1.08 | 1.12 |
| Au2–O4 | 1.984 | 1 | 0.882 | 1.05 | 0.93 |
| Au4–O28 | 1.995 | 1 | 0.860 | 1.06 | 0.94 |
| Au3–O34 | 1.996 | 1 | 0.853 | 1.06 | 0.94 |
| Au3–O16 | 2.001 | 1 | 0.852 | 1.06 | 0.94 |
| Au4–O10 | 2.004 | 1 | 0.845 | 1.06 | 0.94 |
| Au2–O22 | 2.009 | 1 | 0.833 | 1.06 | 0.94 |
| Au1–O30 | 2.039 | 1 | 0.765 | 1.08 | 0.96 |
| Au1–O20 | 2.050 | 1 | 0.762 | 1.09 | 0.96 |
| Ag4–O26 | 2.236 | 1 | 0.426 | 1.16 | 1.07 |
| Ag4–O16 | 2.269 | 1 | 0.393 | 1.18 | 1.09 |
| Ag1–O27 | 2.286 | 1 | 0.370 | 1.21 | 1.07 |
| Ag1–O24 | 2.295 | 1 | 0.363 | 1.22 | 1.08 |
| Ag2–O15 | 2.301 | 1 | 0.355 | 1.22 | 1.08 |
| Ag3–O3 | 2.304 | 1 | 0.355 | 1.20 | 1.11 |
| Ag2–O12 | 2.334 | 1 | 0.332 | 1.24 | 1.10 |
| Ag2–O36 | 2.342 | 1 | 0.327 | 1.24 | 1.10 |
| Ag3–O36 | 2.342 | 1 | 0.327 | 1.24 | 1.10 |
| Ag1–O12 | 2.372 | 1 | 0.305 | 1.26 | 1.11 |
| Ag3–O24 | 2.400 | 1 | 0.287 | 1.27 | 1.13 |
| Ag1–O22 | 2.450 | 1 | 0.265 | 1.27 | 1.18 |
| Ag2–O22 | 2.477 | 1 | 0.249 | 1.29 | 1.19 |
| Ag3–O10 | 2.530 | 1 | 0.221 | 1.32 | 1.21 |
| Ag3–O34 | 2.533 | 1 | 0.221 | 1.32 | 1.22 |
| Ag2–O11 | 2.534 | 1 | 0.209 | 1.34 | 1.19 |
| Ag3–O35 | 2.557 | 1 | 0.201 | 1.36 | 1.20 |
| Ag1–O23 | 2.562 | 1 | 0.197 | 1.36 | 1.20 |
| Ag2–O10 | 2.568 | 1 | 0.206 | 1.34 | 1.23 |
| Ag1–O34 | 2.650 | 1 | 0.172 | 1.40 | 1.25 |
| Tl2–O27 | 2.609 | 1 | 0.220 | 1.38 | 1.23 |
| Tl2–O23 | 2.638 | 1 | 0.203 | 1.42 | 1.21 |
| Tl1–O11 | 2.662 | 1 | 0.195 | 1.44 | 1.22 |
| Tl1–O18 | 2.685 | 1 | 0.188 | 1.45 | 1.24 |
| Tl1–O15 | 2.800 | 1 | 0.145 | 1.51 | 1.29 |
| Tl1–O35 | 2.826 | 1 | 0.142 | 1.53 | 1.30 |
| Ag4–Au1 | 2.814 | 1 | 0.266 | 1.35 | 1.46 |
| Ag3–Au3 | 3.029 | 1 | 0.162 | 1.45 | 1.58 |
| Ag1–Au2 | 3.059 | 1 | 0.152 | 1.47 | 1.59 |
| Ag2–Au4 | 3.067 | 1 | 0.150 | 1.47 | 1.59 |
| Ag2–Au2 | 3.140 | 1 | 0.132 | 1.51 | 1.63 |
| Ag4–Au4 | 3.149 | 1 | 0.132 | 1.51 | 1.64 |
| Ag1–Au3 | 3.279 | 1 | 0.102 | 1.57 | 1.71 |
| Tl1–Au2 | 3.235 | 1 | 0.143 | 1.59 | 1.65 |
| Tl2–Au3 | 3.347 | 1 | 0.116 | 1.64 | 1.71 |
| Tl2–Au4 | 3.475 | 1 | 0.093 | 1.70 | 1.77 |
| Tl1–Au4 | 3.521 | 1 | 0.085 | 1.73 | 1.80 |
| K2–O14 | 2.637 | 1 | 0.132 | 1.34 | 1.29 |
| K1–O32 | 2.646 | 1 | 0.130 | 1.35 | 1.30 |
| K1–O2 | 2.667 | 1 | 0.125 | 1.36 | 1.31 |
| K1–O28 | 2.695 | 1 | 0.119 | 1.37 | 1.32 |
| K2–O8 | 2.701 | 1 | 0.114 | 1.38 | 1.32 |
| K2–O18 | 2.718 | 1 | 0.110 | 1.39 | 1.33 |
| K2–O4 | 2.751 | 1 | 0.106 | 1.40 | 1.35 |
| K1–O26 | 2.775 | 1 | 0.096 | 1.42 | 1.36 |
| K1–O8 | 2.793 | 1 | 0.091 | 1.42 | 1.37 |
| K2–O20 | 2.817 | 1 | 0.087 | 1.44 | 1.38 |
| K2–O2 | 2.837 | 1 | 0.084 | 1.45 | 1.39 |
| K2–O16 | 2.842 | 1 | 0.086 | 1.45 | 1.39 |
| K1–O4 | 2.868 | 1 | 0.080 | 1.46 | 1.41 |
| Ag3–Ag4 | 3.741 | 1 | 0.046 | 1.87 | 1.87 |
| Tl1–Tl2 | 3.882 | 1 | 0.039 | 1.94 | 1.94 |
| K1–K2 | 3.611 | 1 | 0.020 | 1.81 | 1.81 |
| K1–Tl2 | 3.913 | 1 | 0.020 | 1.80 | 2.11 |

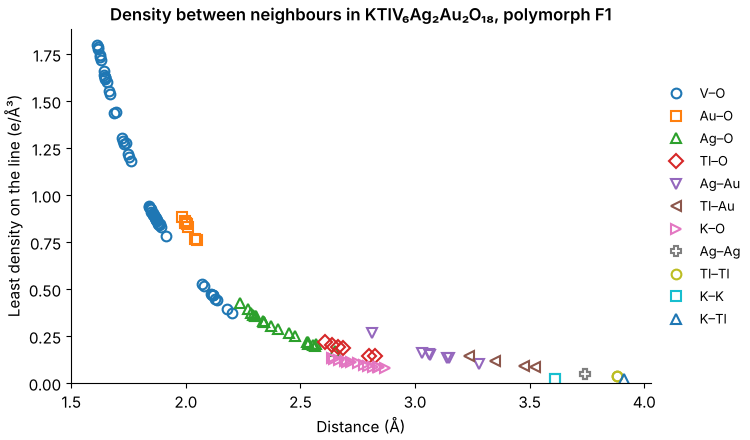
Ordering F1-3 (P1). The least electron density on the straight line between each pair of neighbours, against their distance.

This is the density in e/Å³ along the densest contact of each pair of elements, against the share of the way from the first atom to the second.

| Share | V–O, 1.61 Å | Au–O, 1.98 Å | Ag–O, 2.24 Å | Tl–O, 2.61 Å | Ag–Au, 2.81 Å | Tl–Au, 3.24 Å | K–O, 2.64 Å | Ag–Ag, 3.74 Å | Tl–Tl, 3.88 Å | K–K, 3.61 Å | K–Tl, 3.91 Å |
| --- | --- | --- | --- | --- | --- | --- | --- | --- | --- | --- | --- |
| 0.15 | 25.7 | 85 | 22.5 | 27.1 | 15.4 | 14.8 | 5.05 | 8.01 | 8.25 | 3.43 | 2.97 |
| 0.20 | 13.3 | 25.4 | 14.3 | 12 | 7.86 | 5.53 | 3.57 | 2.55 | 2.5 | 1.72 | 1.3 |
| 0.25 | 10.2 | 12.6 | 8.11 | 5.36 | 3.34 | 2.07 | 2.25 | 0.846 | 0.86 | 0.71 | 0.48 |
| 0.30 | 7.02 | 6.76 | 4.03 | 2.39 | 1.44 | 0.867 | 1.24 | 0.325 | 0.349 | 0.274 | 0.17 |
| 0.35 | 4.52 | 3.58 | 1.97 | 1.13 | 0.685 | 0.418 | 0.638 | 0.149 | 0.158 | 0.107 | 0.0627 |
| 0.40 | 2.95 | 1.97 | 1.01 | 0.587 | 0.386 | 0.233 | 0.328 | 0.0806 | 0.0802 | 0.0457 | 0.0283 |
| 0.45 | 2.13 | 1.22 | 0.594 | 0.34 | 0.28 | 0.159 | 0.184 | 0.0538 | 0.048 | 0.025 | 0.0202 |
| 0.50 | 1.82 | 0.927 | 0.441 | 0.238 | 0.272 | 0.144 | 0.134 | 0.0463 | 0.0393 | 0.0201 | 0.0241 |
| 0.55 | 1.86 | 0.893 | 0.441 | 0.223 | 0.342 | 0.177 | 0.148 | 0.053 | 0.0477 | 0.025 | 0.0392 |
| 0.60 | 2.18 | 1.05 | 0.563 | 0.284 | 0.525 | 0.27 | 0.223 | 0.0798 | 0.0795 | 0.0458 | 0.0751 |
| 0.65 | 2.76 | 1.43 | 0.839 | 0.443 | 0.924 | 0.481 | 0.387 | 0.15 | 0.157 | 0.107 | 0.154 |
| 0.70 | 3.64 | 2.05 | 1.35 | 0.78 | 1.81 | 0.971 | 0.721 | 0.329 | 0.346 | 0.274 | 0.342 |
| 0.75 | 4.81 | 3.03 | 2.23 | 1.45 | 3.87 | 2.18 | 1.39 | 0.854 | 0.859 | 0.71 | 0.838 |
| 0.80 | 6.2 | 4.42 | 3.64 | 2.69 | 8.61 | 5.35 | 2.62 | 2.54 | 2.5 | 1.72 | 2.42 |
| 0.85 | 8.52 | 6.19 | 5.58 | 4.74 | 20.3 | 13.5 | 4.68 | 7.93 | 8.25 | 3.43 | 8.02 |

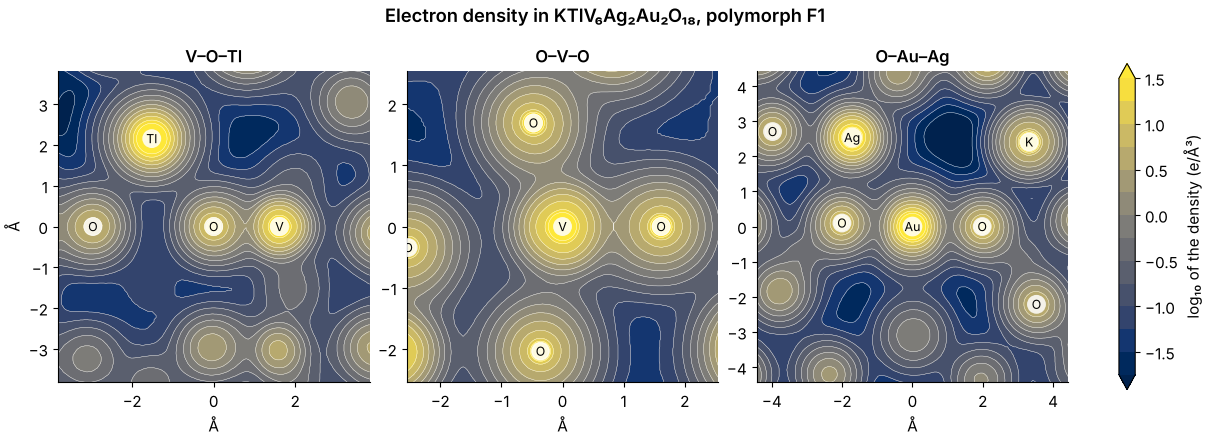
Ordering F1-3 (P1). The density of all electrons in planes through V–O–Tl, O–V–O and O–Au–Ag, with contours a quarter of a decade apart. Atoms within 0.35 Å of a plane are labelled.

The electron localisation function, ELF, is near 1 where electrons pair, 0.5 in a uniform gas, and near 0 between closed shells. It was found from the smooth valence orbitals on a grid of 54×60×64 points, so it is only qualitative near a nucleus, and means nothing inside the cores. These are its values along the same lines.

| Share | V–O | Au–O | Ag–O | Tl–O | Ag–Au | Tl–Au | K–O | Ag–Ag | Tl–Tl | K–K | K–Tl |
| --- | --- | --- | --- | --- | --- | --- | --- | --- | --- | --- | --- |
| 0.25 | 0.72 | 0.60 | 0.61 | 0.15 | 0.55 | 0.28 | 0.87 | 0.36 | 0.40 | 0.82 | 0.78 |
| 0.30 | 0.71 | 0.53 | 0.55 | 0.24 | 0.42 | 0.40 | 0.85 | 0.23 | 0.39 | 0.63 | 0.51 |
| 0.35 | 0.61 | 0.42 | 0.43 | 0.34 | 0.28 | 0.37 | 0.75 | 0.15 | 0.32 | 0.26 | 0.13 |
| 0.40 | 0.47 | 0.29 | 0.27 | 0.33 | 0.18 | 0.26 | 0.43 | 0.09 | 0.17 | 0.04 | 0.01 |
| 0.45 | 0.35 | 0.20 | 0.14 | 0.21 | 0.14 | 0.15 | 0.11 | 0.05 | 0.05 | 0.01 | 0.01 |
| 0.50 | 0.34 | 0.18 | 0.10 | 0.10 | 0.17 | 0.13 | 0.04 | 0.04 | 0.03 | 0.00 | 0.01 |
| 0.55 | 0.47 | 0.29 | 0.18 | 0.11 | 0.26 | 0.21 | 0.07 | 0.05 | 0.05 | 0.01 | 0.12 |
| 0.60 | 0.65 | 0.55 | 0.41 | 0.26 | 0.35 | 0.32 | 0.31 | 0.09 | 0.17 | 0.04 | 0.30 |
| 0.65 | 0.76 | 0.76 | 0.68 | 0.57 | 0.42 | 0.39 | 0.65 | 0.15 | 0.31 | 0.26 | 0.38 |
| 0.70 | 0.78 | 0.82 | 0.81 | 0.78 | 0.48 | 0.44 | 0.81 | 0.24 | 0.39 | 0.64 | 0.42 |
| 0.75 | 0.74 | 0.81 | 0.83 | 0.85 | 0.55 | 0.50 | 0.86 | 0.37 | 0.40 | 0.82 | 0.42 |

| Pair | Mean ELF where the density is least |
| --- | --- |
| V–O | 0.27 |
| Au–O | 0.22 |
| Ag–O | 0.09 |
| Tl–O | 0.08 |
| Ag–Au | 0.08 |
| Tl–Au | 0.10 |
| K–O | 0.03 |
| Ag–Ag | 0.04 |
| Tl–Tl | 0.03 |
| K–K | 0.00 |
| K–Tl | 0.01 |

Its maxima above 0.6 that lie over 0.45 Å from every nucleus mark bonding pairs, lone pairs, or the closed outer shell of an anion or a cation. One this close to a heavy atom can lie inside its core. In a void with almost no density the function is unreliable. Those over 0.5 Å beyond the nearest atom's covalent radius aren't listed. This is the highest beside each site.

| Nearest site | ELF | Fractional position | Distance (Å) | Next nearest | Its distance (Å) |
| --- | --- | --- | --- | --- | --- |
| O4 | 0.88 | 0.981 0.683 0.719 | 0.59 | V4 | 2.08 |
| O28 | 0.88 | 0.981 0.683 0.406 | 0.59 | V12 | 2.09 |
| K1 | 0.88 | 0.074 0.567 0.516 | 0.68 | O26 | 2.37 |
| K2 | 0.88 | 0.056 0.583 0.875 | 0.70 | O14 | 2.37 |
| O18 | 0.88 | 0.000 0.300 0.891 | 0.60 | V6 | 2.20 |
| O6 | 0.87 | 0.981 0.283 0.594 | 0.60 | V2 | 2.21 |
| O20 | 0.87 | 0.796 0.500 0.969 | 0.56 | V8 | 2.09 |
| O16 | 0.87 | 0.981 0.683 0.047 | 0.58 | V8 | 2.07 |
| O2 | 0.87 | 0.185 0.533 0.703 | 0.62 | V3 | 2.17 |
| O8 | 0.87 | 0.833 0.450 0.609 | 0.63 | V1 | 2.20 |
| O32 | 0.87 | 0.815 0.450 0.312 | 0.59 | K1 | 2.12 |
| O11 | 0.87 | 0.704 0.950 0.781 | 0.61 | V4 | 2.19 |
| O15 | 0.87 | 0.648 0.133 0.812 | 0.59 | V5 | 2.15 |
| O10 | 0.87 | 0.333 0.083 0.547 | 0.59 | Ag3 | 2.04 |
| O23 | 0.87 | 0.667 0.933 0.078 | 0.58 | Ag1 | 2.13 |
| O14 | 0.87 | 0.185 0.533 0.016 | 0.63 | K2 | 2.10 |
| O35 | 0.87 | 0.704 0.950 0.422 | 0.58 | V12 | 2.19 |
| O22 | 0.87 | 0.352 0.083 0.906 | 0.60 | V6 | 2.06 |
| O3 | 0.87 | 0.648 0.150 0.469 | 0.55 | V1 | 2.10 |
| O34 | 0.87 | 0.333 0.100 0.250 | 0.58 | V10 | 1.96 |
| O1 | 0.86 | 0.704 0.600 0.812 | 0.58 | V4 | 2.06 |
| O13 | 0.86 | 0.704 0.600 0.141 | 0.60 | V8 | 1.99 |
| O31 | 0.86 | 0.481 0.450 0.391 | 0.61 | V11 | 1.75 |
| O26 | 0.86 | 0.222 0.483 0.359 | 0.56 | V10 | 1.84 |
| O27 | 0.86 | 0.648 0.150 0.188 | 0.55 | V9 | 2.08 |
| O21 | 0.86 | 0.519 0.533 0.922 | 0.63 | V5 | 1.83 |
| O25 | 0.86 | 0.722 0.617 0.484 | 0.59 | V12 | 1.95 |
| O7 | 0.86 | 0.500 0.450 0.719 | 0.63 | V3 | 1.72 |
| O30 | 0.86 | 0.000 0.250 0.234 | 0.57 | V10 | 2.04 |
| O19 | 0.86 | 0.444 0.350 0.016 | 0.58 | V6 | 1.60 |
| O9 | 0.86 | 0.537 0.550 0.594 | 0.61 | V1 | 1.83 |
| O17 | 0.86 | 0.389 0.333 0.828 | 0.57 | V5 | 1.52 |
| O33 | 0.86 | 0.519 0.550 0.266 | 0.57 | V9 | 1.92 |
| O36 | 0.86 | 0.444 0.867 0.516 | 0.58 | Ag3 | 2.01 |
| O24 | 0.86 | 0.352 0.833 0.156 | 0.59 | V7 | 2.12 |
| O12 | 0.86 | 0.389 0.850 0.844 | 0.56 | Ag1 | 2.02 |
| O29 | 0.86 | 0.370 0.350 0.172 | 0.57 | V9 | 1.63 |
| O5 | 0.86 | 0.352 0.350 0.500 | 0.57 | V1 | 1.87 |
| V8 | 0.83 | 0.759 0.667 0.016 | 0.49 | O16 | 1.65 |
| V1 | 0.83 | 0.519 0.333 0.531 | 0.52 | O3 | 1.63 |
| V5 | 0.83 | 0.556 0.400 0.891 | 0.52 | O20 | 1.76 |
| V12 | 0.83 | 0.759 0.667 0.344 | 0.52 | O28 | 1.62 |
| V4 | 0.83 | 0.759 0.667 0.688 | 0.53 | O4 | 1.64 |
| V9 | 0.83 | 0.556 0.400 0.219 | 0.47 | O32 | 1.60 |
| V6 | 0.82 | 0.259 0.333 0.969 | 0.50 | O18 | 1.65 |
| V7 | 0.82 | 0.463 0.583 0.094 | 0.47 | O14 | 1.71 |
| V3 | 0.82 | 0.444 0.567 0.750 | 0.52 | O2 | 1.57 |
| V2 | 0.82 | 0.241 0.333 0.641 | 0.48 | O6 | 1.60 |
| V11 | 0.82 | 0.463 0.583 0.422 | 0.52 | O33 | 1.73 |
| V10 | 0.81 | 0.296 0.283 0.312 | 0.45 | O34 | 1.65 |
| Au3 | 0.65 | 0.167 0.933 0.172 | 0.51 | O34 | 1.66 |
| Au4 | 0.65 | 0.111 0.867 0.484 | 0.50 | O28 | 1.69 |
| Au2 | 0.65 | 0.111 0.867 0.812 | 0.49 | O4 | 1.68 |
| Au1 | 0.64 | 0.907 0.317 0.094 | 0.50 | O30 | 1.75 |
| Ag1 | 0.63 | 0.463 0.017 0.078 | 0.53 | O27 | 1.75 |
| Ag4 | 0.63 | 0.056 0.617 0.188 | 0.51 | O16 | 1.97 |
| Ag3 | 0.62 | 0.463 0.017 0.391 | 0.52 | O3 | 1.81 |
| Ag2 | 0.62 | 0.481 0.983 0.734 | 0.53 | O15 | 1.92 |

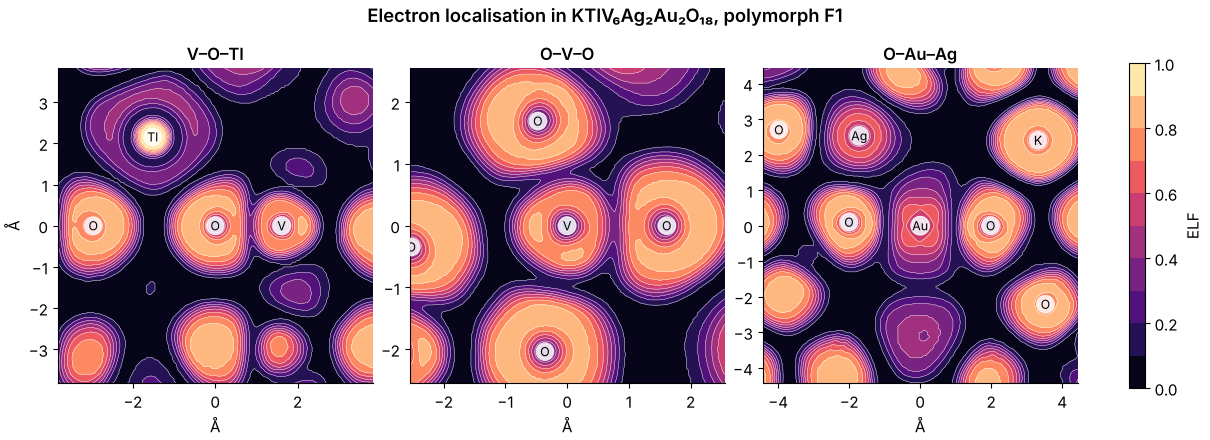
Ordering F1-3 (P1). The electron localisation function of the valence electrons in planes through V–O–Tl, O–V–O and O–Au–Ag. Atoms within 0.35 Å of a plane are labelled, and values inside their cores mean nothing. Any specks or ragged edges where the density is low are numerical noise.

VASP averages an electron's electrostatic energy in the smooth density over a small sphere round each nucleus. Between atoms of one element, a lower energy tends to bind the core electrons more tightly. It isn't a core level, which also feels exchange and correlation, and the true shape of the atom's own shells inside its sphere. So calculated core levels can split by more or less. These are VASP's values in eV, with the atoms in order of atomic number.

```
 average (electrostatic) potential at core
       1-120.0586       2-119.9927       3-120.1354       4-120.5096       5-120.0612
       6-120.3909       7-120.1360       8-119.9371       9-120.3532      10-120.5430
      11-120.4140      12-120.3526      13-120.0631      14-120.0358      15-120.5124
      16-120.7517      17-120.1183      18-120.3182      19-120.0688      20-120.2859
      21-120.3968      22-120.6372      23-120.5359      24-120.4204      25-120.0077
      26-120.1669      27-120.1677      28-120.6129      29-120.0861      30-120.7139
      31-120.1971      32-119.8683      33-120.3425      34-120.7790      35-120.4246
      36-120.4923      37 -80.7435      38 -80.7244      39-103.8731      40-104.1850
      41-103.9781      42-104.1272      43-104.1878      44-104.0690      45-103.9910
      46-104.2480      47-103.7919      48-104.4326      49-104.1005      50-104.1918
      51 -93.6984      52 -93.7265      53 -93.7383      54 -94.1527      55 -94.5434
      56 -94.9650      57 -95.1162      58 -95.1113      59 -54.0128      60 -54.0567
```

| Site | Energy at the core (eV) | Below the element's mean (eV) | Madelung potential of the Bader charges (V) | Of the nominal charges (V) |
| --- | --- | --- | --- | --- |
| K1 | -80.743 | +0.01 | -9.04 | -14.14 |
| K2 | -80.724 | -0.01 | -9.21 | -14.50 |
| Tl1 | -54.013 | -0.02 | -7.59 | -15.55 |
| Tl2 | -54.057 | +0.02 | -7.46 | -15.09 |
| V1 | -103.873 | -0.22 | -25.12 | -48.26 |
| V2 | -104.185 | +0.09 | -24.97 | -51.35 |
| V3 | -103.978 | -0.12 | -25.11 | -47.22 |
| V4 | -104.127 | +0.03 | -25.05 | -51.28 |
| V5 | -104.188 | +0.09 | -25.45 | -48.53 |
| V6 | -104.069 | -0.03 | -25.24 | -51.13 |
| V7 | -103.991 | -0.11 | -24.83 | -46.90 |
| V8 | -104.248 | +0.15 | -25.16 | -50.83 |
| V9 | -103.792 | -0.31 | -25.24 | -48.12 |
| V10 | -104.433 | +0.33 | -25.51 | -51.01 |
| V11 | -104.100 | 0.00 | -24.90 | -46.89 |
| V12 | -104.192 | +0.09 | -24.99 | -50.77 |
| Ag1 | -93.698 | -0.13 | -9.87 | -18.92 |
| Ag2 | -93.727 | -0.10 | -9.72 | -18.81 |
| Ag3 | -93.738 | -0.09 | -9.24 | -18.09 |
| Ag4 | -94.153 | +0.32 | -7.47 | -12.76 |
| Au1 | -94.543 | -0.39 | -8.36 | -16.02 |
| Au2 | -94.965 | +0.03 | -6.16 | -16.35 |
| Au3 | -95.116 | +0.18 | -5.78 | -15.52 |
| Au4 | -95.111 | +0.18 | -5.21 | -15.11 |
| O1 | -120.059 | -0.24 | +15.44 | +35.45 |
| O2 | -119.993 | -0.31 | +12.68 | +30.25 |
| O3 | -120.135 | -0.17 | +11.23 | +22.95 |
| O4 | -120.510 | +0.21 | +11.48 | +22.96 |
| O5 | -120.061 | -0.24 | +15.32 | +34.78 |
| O6 | -120.391 | +0.09 | +11.66 | +23.39 |
| O7 | -120.136 | -0.17 | +16.13 | +39.06 |
| O8 | -119.937 | -0.37 | +11.57 | +27.80 |
| O9 | -120.353 | +0.05 | +16.77 | +40.56 |
| O10 | -120.543 | +0.24 | +11.81 | +23.04 |
| O11 | -120.414 | +0.11 | +10.63 | +22.77 |
| O12 | -120.353 | +0.05 | +11.43 | +24.69 |
| O13 | -120.063 | -0.24 | +15.59 | +36.27 |
| O14 | -120.036 | -0.27 | +12.55 | +30.26 |
| O15 | -120.512 | +0.21 | +10.60 | +22.96 |
| O16 | -120.752 | +0.45 | +11.89 | +23.68 |
| O17 | -120.118 | -0.18 | +15.63 | +35.98 |
| O18 | -120.318 | +0.02 | +11.18 | +23.38 |
| O19 | -120.069 | -0.23 | +16.09 | +39.10 |
| O20 | -120.286 | -0.02 | +11.39 | +26.69 |
| O21 | -120.397 | +0.09 | +16.64 | +40.64 |
| O22 | -120.637 | +0.33 | +11.66 | +22.88 |
| O23 | -120.536 | +0.23 | +10.70 | +23.23 |
| O24 | -120.420 | +0.12 | +11.94 | +25.22 |
| O25 | -120.008 | -0.29 | +15.70 | +35.68 |
| O26 | -120.167 | -0.14 | +12.74 | +29.95 |
| O27 | -120.168 | -0.13 | +10.97 | +23.03 |
| O28 | -120.613 | +0.31 | +11.95 | +23.90 |
| O29 | -120.086 | -0.22 | +15.38 | +36.01 |
| O30 | -120.714 | +0.41 | +11.18 | +22.99 |
| O31 | -120.197 | -0.11 | +16.34 | +39.83 |
| O32 | -119.868 | -0.43 | +11.42 | +28.49 |
| O33 | -120.343 | +0.04 | +16.82 | +40.67 |
| O34 | -120.779 | +0.48 | +11.55 | +23.41 |
| O35 | -120.425 | +0.12 | +11.60 | +23.50 |
| O36 | -120.492 | +0.19 | +11.96 | +25.23 |

The Madelung potentials are Ewald sums over point charges at the other nuclei. A higher one binds electrons more tightly, but it leaves out the atom's own charge and the shapes of its neighbours, so it need not follow small shifts. Their energy, E = ½ Σ qV, is -10.22 eV per atom with the Bader charges and -43.78 with the nominal ones.

### Ordering F1-2 (P1)

The cell has 60 atoms, and these vectors in Å, which fix the axes x, y and z and all fractional coordinates: a₁ = (8.5938, 0.0286, 0.0502); a₂ = (-0.4016, 9.8379, 0.0057); a₃ = (-2.6612, -3.9017, 9.5336). The density is that of r²SCAN+rVV10 in VASP at 600 eV, on a 2×2×2 mesh of k-points, and is tabulated on a grid of 128×144×160 points.

```
       N       E                     dE             d eps       ncg     rms          rms(c)
DAV:   1    -0.911934334923E+03   -0.91193E+03   -0.13752E+01  9640   0.259E+01    0.106E+01
DAV:   2    -0.912335990044E+03   -0.40166E+00   -0.44881E+00 10136   0.290E+01    0.107E+01
DAV:   3    -0.911292715419E+03    0.10433E+01   -0.15254E+00 10088   0.198E+01    0.425E+00
DAV:   4    -0.911327025572E+03   -0.34310E-01   -0.37807E-01 10200   0.547E+00    0.154E+00
DAV:   5    -0.911309513797E+03    0.17512E-01   -0.13052E-01 10208   0.450E+00    0.778E-01
DAV:   6    -0.911306318088E+03    0.31957E-02   -0.29126E-02 10480   0.173E+00    0.414E-01
DAV:   7    -0.911306896786E+03   -0.57870E-03   -0.94320E-03 10584   0.757E-01    0.242E-01
DAV:   8    -0.911306973126E+03   -0.76341E-04   -0.32088E-03  9824   0.621E-01    0.139E-01
DAV:   9    -0.911306928727E+03    0.44400E-04   -0.89648E-04  9200   0.294E-01    0.679E-02
DAV:  10    -0.911306964521E+03   -0.35795E-04   -0.36849E-04  8456   0.143E-01    0.254E-02
DAV:  11    -0.911306967986E+03   -0.34646E-05   -0.10530E-04  5632   0.108E-01
   1 F= -.91130697E+03 E0= -.91130697E+03  d E =-.238191E-70
```

This is critic2's table, with the atoms in order of atomic number. Volumes are in bohr³, each of 0.14818 Å³. The last column has the valence electrons in each basin, and the columns cp, ncp and mult, which label the sites, aren't used. Nor are Pop and Lap, the sums of the whole density and its Laplacian, which the cusps spoil.

```
* Integrated atomic properties
# Integrable properties 1 to 4
# Id   cp   ncp   Name  Z   mult     Volume            Pop             Lap          electrons
  1    1    1      O    8   --   7.65271442E+01  9.11923141E+00 -2.54979251E+00  7.11591729E+00
  2    2    2      O    8   --   8.46003169E+01  8.98207322E+00  2.37226303E+00  6.97198196E+00
  3    3    3      O    8   --   1.04488569E+02  8.94416784E+00 -4.50080626E-01  6.91526060E+00
  4    4    4      O    8   --   8.59738239E+01  8.91136101E+00 -2.51053359E+00  6.93899571E+00
  5    5    5      O    8   --   7.90669962E+01  9.06947715E+00  6.33789614E-01  7.10227206E+00
  6    6    6      O    8   --   1.01073831E+02  8.88852260E+00 -2.03171453E+00  6.91047409E+00
  7    7    7      O    8   --   7.47133334E+01  9.18783305E+00 -4.51650158E+00  7.17021026E+00
  8    8    8      O    8   --   9.07454921E+01  8.91348333E+00  1.82098649E+00  6.94454140E+00
  9    9    9      O    8   --   7.23663236E+01  9.15226859E+00 -4.16955945E+00  7.15476644E+00
  10   10   10     O    8   --   8.32801272E+01  8.90841890E+00 -4.62270109E-01  6.93699160E+00
  11   11   11     O    8   --   9.00330348E+01  8.86815097E+00 -3.50940023E-01  6.88627276E+00
  12   12   12     O    8   --   8.41221745E+01  8.86701955E+00  1.47209514E-01  6.87504254E+00
  13   13   13     O    8   --   8.28329034E+01  9.11207596E+00 -7.47101237E-02  7.10806909E+00
  14   14   14     O    8   --   9.66199868E+01  8.93436784E+00 -6.43497515E-02  6.95244301E+00
  15   15   15     O    8   --   9.90569647E+01  8.88357766E+00 -2.11253687E+00  6.91754877E+00
  16   16   16     O    8   --   9.45559634E+01  9.01324721E+00  2.91264045E+00  6.94695212E+00
  17   17   17     O    8   --   8.19152857E+01  9.08079674E+00  1.89191537E+00  7.12215232E+00
  18   18   18     O    8   --   1.02539662E+02  8.86625646E+00 -3.60315942E-01  6.88427043E+00
  19   19   19     O    8   --   7.63040403E+01  9.22490477E+00 -7.96822953E+00  7.17795131E+00
  20   20   20     O    8   --   9.80724425E+01  8.95400103E+00 -4.23832047E-02  6.95149201E+00
  21   21   21     O    8   --   7.60941177E+01  9.17809865E+00 -8.98792841E-01  7.16389279E+00
  22   22   22     O    8   --   8.19535481E+01  9.04547423E+00  7.30338026E-02  6.94765752E+00
  23   23   23     O    8   --   1.07099151E+02  8.81430802E+00  8.85833490E-01  6.83685862E+00
  24   24   24     O    8   --   8.95261338E+01  9.02492535E+00  2.62989921E+00  6.90248918E+00
  25   25   25     O    8   --   7.79417414E+01  9.08867209E+00  8.36872316E-01  7.11331508E+00
  26   26   26     O    8   --   8.59374835E+01  9.00447338E+00  1.32433650E+00  6.95462379E+00
  27   27   27     O    8   --   1.04334300E+02  8.92585277E+00 -1.24364462E-01  6.89056214E+00
  28   28   28     O    8   --   8.14066600E+01  8.97239568E+00 -1.53079712E+00  6.97350125E+00
  29   29   29     O    8   --   7.88382930E+01  9.23802346E+00  3.44231254E-01  7.11379284E+00
  30   30   30     O    8   --   9.95750700E+01  8.89121829E+00  1.11963163E+00  6.89078798E+00
  31   31   31     O    8   --   7.75601427E+01  9.13421896E+00 -5.98636245E-01  7.16915864E+00
  32   32   32     O    8   --   8.68137555E+01  8.97797694E+00  6.24876734E-01  6.97731656E+00
  33   33   33     O    8   --   7.18334349E+01  9.14408077E+00 -2.52634272E+00  7.15508540E+00
  34   34   34     O    8   --   8.12754009E+01  8.94256726E+00 -1.89535316E-01  6.95487258E+00
  35   35   35     O    8   --   1.05771889E+02  8.79114118E+00 -8.46876011E-01  6.81326270E+00
  36   36   36     O    8   --   8.87802364E+01  8.98993672E+00  1.22973414E-01  6.90575050E+00
  37   37   37     K    19  --   1.20141954E+02  1.80800654E+01  2.55410979E-01  8.12529149E+00
  38   38   38     K    19  --   1.21899710E+02  1.80396711E+01 -5.65035994E+00  8.12433534E+00
  39   39   39     V    23  --   4.62780410E+01  2.03505295E+01  2.23432698E-01  1.07600877E+01
  40   40   40     V    23  --   4.65521740E+01  2.04368025E+01  1.65439458E-01  1.07362708E+01
  41   41   41     V    23  --   4.48490699E+01  2.03674605E+01  4.06613539E-01  1.07361752E+01
  42   42   42     V    23  --   4.58663523E+01  2.12100441E+01  3.59827199E+00  1.07474219E+01
  43   43   43     V    23  --   4.64947974E+01  2.60723785E+01  1.51475650E+01  1.07585082E+01
  44   44   44     V    23  --   4.59102921E+01  2.04082110E+01 -2.20164655E-01  1.07397607E+01
  45   45   45     V    23  --   4.59502954E+01  2.10121361E+01  2.16798488E+00  1.07597708E+01
  46   46   46     V    23  --   4.57842573E+01  1.99223732E+01  7.81504195E-03  1.07430325E+01
  47   47   47     V    23  --   4.56807805E+01  2.02773215E+01 -1.09663742E+00  1.07509234E+01
  48   48   48     V    23  --   4.52898026E+01  2.00454171E+01 -7.25443721E-02  1.07239339E+01
  49   49   49     V    23  --   4.52978075E+01  2.01357992E+01  1.32555078E+00  1.07596555E+01
  50   50   50     V    23  --   4.54342606E+01  2.03653241E+01  1.91445641E+00  1.07273655E+01
  51   51   51     Ag   47  --   1.18313891E+02  4.47002706E+01  4.90221854E+00  1.81886097E+01
  52   52   52     Ag   47  --   1.15501361E+02  4.46677185E+01  5.08133373E-01  1.81930729E+01
  53   53   53     Ag   47  --   1.20326131E+02  4.47262249E+01  4.85137102E-01  1.81867451E+01
  54   54   54     Ag   47  --   1.38115630E+02  4.46149793E+01  1.75033480E+00  1.82368573E+01
  55   55   55     Au   79  --   1.39714197E+02  7.94564244E+01  4.46778102E+00  1.84298752E+01
  56   56   56     Au   79  --   1.55095406E+02  7.31032150E+01  1.56810239E+00  1.85169214E+01
  57   57   57     Au   79  --   1.78317299E+02  8.82627674E+01 -7.62990483E+00  1.85071523E+01
  58   58   58     Au   79  --   1.74557901E+02  7.64640297E+01 -5.67025866E+00  1.85115976E+01
  59   59   59     Tl   81  --   1.82560976E+02  7.54214053E+01 -7.16370647E-01  1.41456173E+01
  60   60   60     Tl   81  --   1.83141046E+02  7.89904416E+01 -1.19923773E+00  1.41444913E+01
------------------------------------------------------------------------------------------------
  Sum                            5.45070321E+03  1.26117561E+03 -1.92792449E-11  5.72000006E+02
```

critic2 took 11.3 s, reading the grids included, with 16 threads (AMD EPYC).

The basins hold 572.001 of the cell's 572 valence electrons, and fill 807.71 of its 807.71 Å³. An atom's charge is the valence count that the calculation gives it, less the electrons N in its basin. Its radius is that of a sphere of the basin's volume.

| Site | Atoms | Fractional position | Valence | N | Charge (e) | Volume (Å³) | Radius (Å) |
| --- | --- | --- | --- | --- | --- | --- | --- |
| K1 | 1 | 0.008 0.512 0.829 | 9 | 8.125 | +0.875 | 17.80 | 1.62 |
| K2 | 1 | 0.003 0.515 0.169 | 9 | 8.124 | +0.876 | 18.06 | 1.63 |
| Tl1 | 1 | 0.838 0.087 0.014 | 15 | 14.146 | +0.854 | 27.05 | 1.86 |
| Tl2 | 1 | 0.844 0.093 0.652 | 15 | 14.145 | +0.855 | 27.14 | 1.86 |
| V1 | 1 | 0.569 0.351 0.543 | 13 | 10.760 | +2.240 | 6.86 | 1.18 |
| V2 | 1 | 0.248 0.280 0.621 | 13 | 10.736 | +2.264 | 6.90 | 1.18 |
| V3 | 1 | 0.437 0.636 0.776 | 13 | 10.736 | +2.264 | 6.65 | 1.17 |
| V4 | 1 | 0.734 0.723 0.696 | 13 | 10.747 | +2.253 | 6.80 | 1.18 |
| V5 | 1 | 0.571 0.361 0.876 | 13 | 10.758 | +2.242 | 6.89 | 1.18 |
| V6 | 1 | 0.249 0.281 0.955 | 13 | 10.740 | +2.260 | 6.80 | 1.18 |
| V7 | 1 | 0.436 0.623 0.106 | 13 | 10.760 | +2.240 | 6.81 | 1.18 |
| V8 | 1 | 0.744 0.718 0.029 | 13 | 10.743 | +2.257 | 6.78 | 1.17 |
| V9 | 1 | 0.572 0.350 0.206 | 13 | 10.751 | +2.249 | 6.77 | 1.17 |
| V10 | 1 | 0.251 0.282 0.290 | 13 | 10.724 | +2.276 | 6.71 | 1.17 |
| V11 | 1 | 0.444 0.628 0.439 | 13 | 10.760 | +2.240 | 6.71 | 1.17 |
| V12 | 1 | 0.744 0.709 0.359 | 13 | 10.727 | +2.273 | 6.73 | 1.17 |
| Ag1 | 1 | 0.422 0.969 0.058 | 19 | 18.189 | +0.811 | 17.53 | 1.61 |
| Ag2 | 1 | 0.423 0.974 0.717 | 19 | 18.193 | +0.807 | 17.12 | 1.60 |
| Ag3 | 1 | 0.422 0.969 0.382 | 19 | 18.187 | +0.813 | 17.83 | 1.62 |
| Ag4 | 1 | 0.900 0.365 0.431 | 19 | 18.237 | +0.763 | 20.47 | 1.70 |
| Au1 | 1 | 0.103 0.634 0.562 | 19 | 18.430 | +0.570 | 20.70 | 1.70 |
| Au2 | 1 | 0.106 0.922 0.828 | 19 | 18.517 | +0.483 | 22.98 | 1.76 |
| Au3 | 1 | 0.110 0.918 0.144 | 19 | 18.507 | +0.493 | 26.42 | 1.85 |
| Au4 | 1 | 0.109 0.914 0.497 | 19 | 18.512 | +0.488 | 25.87 | 1.83 |
| O1 | 1 | 0.687 0.671 0.836 | 6 | 7.116 | -1.116 | 11.34 | 1.39 |
| O2 | 1 | 0.240 0.547 0.694 | 6 | 6.972 | -0.972 | 12.54 | 1.44 |
| O3 | 1 | 0.600 0.179 0.505 | 6 | 6.915 | -0.915 | 15.48 | 1.55 |
| O4 | 1 | 0.941 0.745 0.758 | 6 | 6.939 | -0.939 | 12.74 | 1.45 |
| O5 | 1 | 0.307 0.316 0.478 | 6 | 7.102 | -1.102 | 11.72 | 1.41 |
| O6 | 1 | 0.051 0.283 0.582 | 6 | 6.910 | -0.910 | 14.98 | 1.53 |
| O7 | 1 | 0.495 0.390 0.706 | 6 | 7.170 | -1.170 | 11.07 | 1.38 |
| O8 | 1 | 0.752 0.447 0.611 | 6 | 6.944 | -0.944 | 13.45 | 1.48 |
| O9 | 1 | 0.498 0.608 0.611 | 6 | 7.155 | -1.155 | 10.72 | 1.37 |
| O10 | 1 | 0.268 0.096 0.565 | 6 | 6.937 | -0.937 | 12.34 | 1.43 |
| O11 | 1 | 0.690 0.890 0.736 | 6 | 6.886 | -0.886 | 13.34 | 1.47 |
| O12 | 1 | 0.415 0.809 0.831 | 6 | 6.875 | -0.875 | 12.47 | 1.44 |
| O13 | 1 | 0.716 0.665 0.173 | 6 | 7.108 | -1.108 | 12.27 | 1.43 |
| O14 | 1 | 0.251 0.532 0.047 | 6 | 6.952 | -0.952 | 14.32 | 1.51 |
| O15 | 1 | 0.606 0.190 0.824 | 6 | 6.918 | -0.918 | 14.68 | 1.52 |
| O16 | 1 | 0.951 0.737 0.062 | 6 | 6.947 | -0.947 | 14.01 | 1.50 |
| O17 | 1 | 0.300 0.322 0.811 | 6 | 7.122 | -1.122 | 12.14 | 1.43 |
| O18 | 1 | 0.054 0.281 0.923 | 6 | 6.884 | -0.884 | 15.19 | 1.54 |
| O19 | 1 | 0.508 0.389 0.039 | 6 | 7.178 | -1.178 | 11.31 | 1.39 |
| O20 | 1 | 0.753 0.460 0.938 | 6 | 6.952 | -0.952 | 14.53 | 1.51 |
| O21 | 1 | 0.494 0.606 0.944 | 6 | 7.164 | -1.164 | 11.28 | 1.39 |
| O22 | 1 | 0.275 0.097 0.894 | 6 | 6.948 | -0.948 | 12.14 | 1.43 |
| O23 | 1 | 0.698 0.883 0.078 | 6 | 6.837 | -0.837 | 15.87 | 1.56 |
| O24 | 1 | 0.413 0.798 0.162 | 6 | 6.902 | -0.902 | 13.27 | 1.47 |
| O25 | 1 | 0.698 0.664 0.505 | 6 | 7.113 | -1.113 | 11.55 | 1.40 |
| O26 | 1 | 0.265 0.522 0.363 | 6 | 6.955 | -0.955 | 12.73 | 1.45 |
| O27 | 1 | 0.603 0.179 0.144 | 6 | 6.891 | -0.891 | 15.46 | 1.55 |
| O28 | 1 | 0.962 0.722 0.428 | 6 | 6.973 | -0.973 | 12.06 | 1.42 |
| O29 | 1 | 0.314 0.313 0.144 | 6 | 7.114 | -1.114 | 11.68 | 1.41 |
| O30 | 1 | 0.055 0.281 0.252 | 6 | 6.891 | -0.891 | 14.76 | 1.52 |
| O31 | 1 | 0.513 0.373 0.370 | 6 | 7.169 | -1.169 | 11.49 | 1.40 |
| O32 | 1 | 0.760 0.447 0.277 | 6 | 6.977 | -0.977 | 12.86 | 1.45 |
| O33 | 1 | 0.514 0.602 0.278 | 6 | 7.155 | -1.155 | 10.64 | 1.36 |
| O34 | 1 | 0.277 0.097 0.232 | 6 | 6.955 | -0.955 | 12.04 | 1.42 |
| O35 | 1 | 0.708 0.877 0.407 | 6 | 6.813 | -0.813 | 15.67 | 1.55 |
| O36 | 1 | 0.405 0.799 0.482 | 6 | 6.906 | -0.906 | 13.16 | 1.46 |

For an error bar the charges were found again in r²SCAN with lighter settings: 500 eV, a 1×1×1 mesh, a grid of 108×120×128 points and no rVV10.

```
* Integrated atomic properties
# Integrable properties 1 to 4
# Id   cp   ncp   Name  Z   mult     Volume            Pop             Lap          electrons
  1    1    1      O    8   --   7.63767827E+01  9.07720924E+00  2.50502111E+00  7.11341162E+00
  2    2    2      O    8   --   8.46179198E+01  9.01688422E+00 -1.05441966E+01  6.96833310E+00
  3    3    3      O    8   --   1.04708930E+02  8.85518153E+00 -6.88392846E-01  6.91083453E+00
  4    4    4      O    8   --   8.60179776E+01  8.87866867E+00  5.71676960E-01  6.93410612E+00
  5    5    5      O    8   --   7.88837193E+01  9.18515242E+00  4.01246407E+00  7.09821524E+00
  6    6    6      O    8   --   1.01230916E+02  8.85052769E+00  9.00146455E+00  6.90857707E+00
  7    7    7      O    8   --   7.45447249E+01  9.10400227E+00 -4.05948074E-02  7.16955005E+00
  8    8    8      O    8   --   9.06366819E+01  8.89153443E+00 -4.32586606E+00  6.93841334E+00
  9    9    9      O    8   --   7.22654492E+01  9.19164138E+00 -7.66292870E+00  7.15146118E+00
  10   10   10     O    8   --   8.31074252E+01  8.89977364E+00  4.02381368E-01  6.93254806E+00
  11   11   11     O    8   --   9.00191621E+01  8.83913200E+00 -5.84446113E-01  6.88145088E+00
  12   12   12     O    8   --   8.40171975E+01  8.90056484E+00 -2.52744531E+00  6.87233222E+00
  13   13   13     O    8   --   8.25836817E+01  9.07187634E+00  1.50735211E+00  7.10343208E+00
  14   14   14     O    8   --   9.66676994E+01  9.22422554E+00 -1.29171585E+00  6.94751558E+00
  15   15   15     O    8   --   9.90232148E+01  8.84542859E+00 -1.32839735E-01  6.91382353E+00
  16   16   16     O    8   --   9.46206249E+01  8.91341044E+00  1.76032030E-01  6.94392944E+00
  17   17   17     O    8   --   8.17163289E+01  9.06983438E+00  4.53606605E-01  7.11851569E+00
  18   18   18     O    8   --   1.02556257E+02  8.86390273E+00 -3.10607884E-01  6.87928291E+00
  19   19   19     O    8   --   7.61118740E+01  9.20812569E+00  2.64882257E-01  7.17662978E+00
  20   20   20     O    8   --   9.80099055E+01  9.00354159E+00 -1.26285783E-01  6.94611375E+00
  21   21   21     O    8   --   7.58598898E+01  9.12929003E+00  5.93593530E+00  7.16134063E+00
  22   22   22     O    8   --   8.18067986E+01  8.87230616E+00  5.09827706E-01  6.94274264E+00
  23   23   23     O    8   --   1.07277169E+02  8.84704714E+00 -7.93281943E-02  6.83202275E+00
  24   24   24     O    8   --   8.94173753E+01  8.88547098E+00  1.85595223E-01  6.89920549E+00
  25   25   25     O    8   --   7.78279466E+01  9.04909319E+00  1.04808843E+01  7.10991788E+00
  26   26   26     O    8   --   8.58701797E+01  8.88134432E+00 -1.77537365E+00  6.94987635E+00
  27   27   27     O    8   --   1.04370531E+02  8.83967706E+00 -4.26974335E-01  6.88718835E+00
  28   28   28     O    8   --   8.14283393E+01  8.99633152E+00 -8.89265699E+00  6.97169164E+00
  29   29   29     O    8   --   7.86392822E+01  9.05808037E+00  1.32992969E+01  7.10959501E+00
  30   30   30     O    8   --   9.93763296E+01  8.85882030E+00  9.53923217E-01  6.88456723E+00
  31   31   31     O    8   --   7.73657917E+01  9.10157315E+00  4.05997753E-01  7.16736479E+00
  32   32   32     O    8   --   8.67666847E+01  8.92771886E+00 -2.79753543E-01  6.97336770E+00
  33   33   33     O    8   --   7.16440484E+01  9.07782444E+00 -5.69439196E-01  7.15331960E+00
  34   34   34     O    8   --   8.11429654E+01  8.97253065E+00  3.16494490E-01  6.95074613E+00
  35   35   35     O    8   --   1.05397881E+02  8.80072817E+00 -1.21895571E+00  6.80670877E+00
  36   36   36     O    8   --   8.87213477E+01  8.98849057E+00 -4.17748813E+00  6.90081550E+00
  37   37   37     K    19  --   1.20100858E+02  1.77335094E+01  8.16950791E+00  8.12421968E+00
  38   38   38     K    19  --   1.21867244E+02  1.73335142E+01  1.09905512E+00  8.12335281E+00
  39   39   39     V    23  --   4.65542501E+01  1.97226935E+01  5.54390222E-01  1.07718045E+01
  40   40   40     V    23  --   4.68262321E+01  1.96997736E+01 -4.28374849E+00  1.07475648E+01
  41   41   41     V    23  --   4.51079146E+01  2.09914792E+01 -2.24847890E+00  1.07501845E+01
  42   42   42     V    23  --   4.61621610E+01  2.09309342E+01 -4.22231762E+00  1.07614664E+01
  43   43   43     V    23  --   4.67676202E+01  1.99313814E+01 -9.33380824E-01  1.07706974E+01
  44   44   44     V    23  --   4.61864762E+01  2.00764676E+01 -2.27315805E+00  1.07527734E+01
  45   45   45     V    23  --   4.62251119E+01  2.00094064E+01 -8.88133551E-01  1.07733330E+01
  46   46   46     V    23  --   4.60746941E+01  1.96713338E+01 -1.15260694E+00  1.07559763E+01
  47   47   47     V    23  --   4.59371009E+01  2.00410249E+01 -9.54618571E-01  1.07646382E+01
  48   48   48     V    23  --   4.55329612E+01  2.51958997E+01 -1.14988460E+01  1.07354003E+01
  49   49   49     V    23  --   4.55580456E+01  2.08441849E+01 -2.94068312E+00  1.07730987E+01
  50   50   50     V    23  --   4.56495961E+01  2.11811106E+01 -1.30453618E+00  1.07379085E+01
  51   51   51     Ag   47  --   1.18302796E+02  4.41456830E+01 -4.18043578E-01  1.81860588E+01
  52   52   52     Ag   47  --   1.15584479E+02  4.77652649E+01  2.66225483E+00  1.81912458E+01
  53   53   53     Ag   47  --   1.20232326E+02  4.44545293E+01  2.39349971E+00  1.81852304E+01
  54   54   54     Ag   47  --   1.37767128E+02  4.46265800E+01 -4.30396300E+00  1.82314762E+01
  55   55   55     Au   79  --   1.39635939E+02  1.11297879E+02  2.74368376E+01  1.84285367E+01
  56   56   56     Au   79  --   1.55029834E+02  7.21690053E+01 -6.79148489E+00  1.85165072E+01
  57   57   57     Au   79  --   1.78281215E+02  7.34408248E+01 -3.70836077E+00  1.85076485E+01
  58   58   58     Au   79  --   1.74643792E+02  7.79877142E+01 -4.67509994E+00  1.85135763E+01
  59   59   59     Tl   81  --   1.82736828E+02  7.28697647E+01  1.52104858E+00  1.41445173E+01
  60   60   60     Tl   81  --   1.83309575E+02  7.58063856E+01  3.43331991E+00  1.41438417E+01
------------------------------------------------------------------------------------------------
  Sum                            5.45070321E+03  1.27110329E+03 -1.85469418E-11  5.72000004E+02
```

critic2 took 7.7 s, reading the grids included, with 16 threads (AMD EPYC).

Then they were found with those settings in the hybrid HSE06.

```
       N       E                     dE             d eps       ncg     rms          rms(c)
DAV:   1    -0.528377455168E+03   -0.52838E+03   -0.11213E+01  1216   0.323E+01    0.104E+01
DAV:   2    -0.527645527692E+03    0.73193E+00   -0.19139E+00  1264   0.144E+01    0.800E+00
DAV:   3    -0.527800175645E+03   -0.15465E+00   -0.87316E-01  1344   0.693E+00    0.657E+00
DAV:   4    -0.527733348950E+03    0.66827E-01   -0.18325E-01  1264   0.395E+00    0.481E+00
DAV:   5    -0.527745243226E+03   -0.11894E-01   -0.13294E-01  1152   0.183E+00    0.364E+00
DAV:   6    -0.527742772344E+03    0.24709E-02   -0.20691E-02   944   0.149E+00    0.282E+00
DAV:   7    -0.527741764518E+03    0.10078E-02   -0.67973E-03   704   0.802E-01    0.220E+00
DAV:   8    -0.527741546337E+03    0.21818E-03   -0.19744E-03   528   0.515E-01    0.176E+00
DAV:   9    -0.527741080215E+03    0.46612E-03   -0.16568E-03   480   0.335E-01    0.135E+00
DAV:  10    -0.527741047607E+03    0.32608E-04   -0.12756E-03   480   0.355E-01    0.103E+00
DAV:  11    -0.527741023837E+03    0.23770E-04   -0.10540E-03   432   0.230E-01    0.782E-01
DAV:  12    -0.527741047740E+03   -0.23903E-04   -0.82472E-04   432   0.306E-01    0.589E-01
DAV:  13    -0.527741089642E+03   -0.41902E-04   -0.73330E-04   432   0.198E-01    0.446E-01
DAV:  14    -0.527741139048E+03   -0.49405E-04   -0.59191E-04   432   0.251E-01
   1 F= -.52774114E+03 E0= -.52774114E+03  d E =-.190855E-74
```

```
* Integrated atomic properties
# Integrable properties 1 to 4
# Id   cp   ncp   Name  Z   mult     Volume            Pop             Lap          electrons
  1    1    1      O    8   --   7.64623855E+01  9.10976316E+00  2.47679413E+00  7.14561686E+00
  2    2    2      O    8   --   8.49055346E+01  9.04069795E+00 -1.13861504E+01  6.99166102E+00
  3    3    3      O    8   --   1.05185837E+02  8.87101350E+00 -6.41450277E-01  6.92617821E+00
  4    4    4      O    8   --   8.64269217E+01  8.90212021E+00  8.20815571E-01  6.95705628E+00
  5    5    5      O    8   --   7.90449654E+01  9.21755496E+00  3.56617071E+00  7.13037532E+00
  6    6    6      O    8   --   1.01491947E+02  8.86360901E+00  8.59898194E+00  6.92160669E+00
  7    7    7      O    8   --   7.46376147E+01  9.13681725E+00  4.36913504E-02  7.20195303E+00
  8    8    8      O    8   --   9.08079005E+01  8.91003992E+00 -4.25101575E+00  6.95641669E+00
  9    9    9      O    8   --   7.23938446E+01  9.22333598E+00 -8.10646194E+00  7.18275370E+00
  10   10   10     O    8   --   8.34682181E+01  8.91956790E+00  3.51175615E-01  6.95201294E+00
  11   11   11     O    8   --   9.02861655E+01  8.85508049E+00 -3.83060357E-01  6.89706745E+00
  12   12   12     O    8   --   8.41510519E+01  8.90841488E+00 -1.65713055E+00  6.87961487E+00
  13   13   13     O    8   --   8.26722677E+01  9.10510145E+00  1.02888518E+00  7.13638366E+00
  14   14   14     O    8   --   9.67462233E+01  9.24263011E+00 -1.33014527E+00  6.96563059E+00
  15   15   15     O    8   --   9.93620923E+01  8.86152691E+00 -1.54114114E-01  6.93051600E+00
  16   16   16     O    8   --   9.50125264E+01  8.93700031E+00  2.18206666E-01  6.96706171E+00
  17   17   17     O    8   --   8.18317345E+01  9.10235259E+00  4.18466140E-01  7.15058977E+00
  18   18   18     O    8   --   1.02776384E+02  8.88075252E+00 -2.94317583E-01  6.89527617E+00
  19   19   19     O    8   --   7.61985113E+01  9.24109239E+00  3.12784049E-01  7.20919390E+00
  20   20   20     O    8   --   9.81116209E+01  9.02190992E+00 -3.53720899E-01  6.96522343E+00
  21   21   21     O    8   --   7.59367510E+01  9.16136267E+00  5.80717036E+00  7.19301191E+00
  22   22   22     O    8   --   8.21756312E+01  8.89412637E+00  5.02640638E-01  6.96388360E+00
  23   23   23     O    8   --   1.07781064E+02  8.86117505E+00 -1.48642438E-01  6.84591709E+00
  24   24   24     O    8   --   8.95990447E+01  8.89673285E+00  4.53346018E-01  6.90991105E+00
  25   25   25     O    8   --   7.79996177E+01  9.08181435E+00  8.89208718E+00  7.14223254E+00
  26   26   26     O    8   --   8.60504759E+01  8.90377569E+00 -1.48450555E+00  6.97178987E+00
  27   27   27     O    8   --   1.04731164E+02  8.85208395E+00 -3.98131554E-01  6.89955029E+00
  28   28   28     O    8   --   8.19321989E+01  9.02381348E+00 -8.54482196E+00  6.99883268E+00
  29   29   29     O    8   --   7.87637321E+01  9.09149821E+00  1.25634351E+01  7.14259652E+00
  30   30   30     O    8   --   9.96138137E+01  8.87206153E+00  1.24451458E+00  6.89815162E+00
  31   31   31     O    8   --   7.74931178E+01  9.13390549E+00  4.39145872E-01  7.19916096E+00
  32   32   32     O    8   --   8.69139056E+01  8.94541481E+00 -3.05709253E-01  6.99085146E+00
  33   33   33     O    8   --   7.17224348E+01  9.10978745E+00 -6.63487834E-01  7.18478646E+00
  34   34   34     O    8   --   8.14952897E+01  8.99360866E+00  1.68612209E-01  6.97164990E+00
  35   35   35     O    8   --   1.05733866E+02  8.80972301E+00 -1.14155075E+00  6.81624495E+00
  36   36   36     O    8   --   8.89612344E+01  8.99997696E+00 -4.39034671E+00  6.91191945E+00
  37   37   37     K    19  --   1.20199176E+02  1.77310295E+01  8.34852630E+00  8.12205520E+00
  38   38   38     K    19  --   1.21977950E+02  1.73310050E+01  9.63677193E-01  8.12121358E+00
  39   39   39     V    23  --   4.62996997E+01  1.96586056E+01  5.72085654E-01  1.07089144E+01
  40   40   40     V    23  --   4.65040129E+01  1.96298428E+01 -4.30079482E+00  1.06777763E+01
  41   41   41     V    23  --   4.48082413E+01  2.09207660E+01 -2.08488171E+00  1.06807511E+01
  42   42   42     V    23  --   4.58751272E+01  2.08639468E+01 -4.07036425E+00  1.06952816E+01
  43   43   43     V    23  --   4.65227425E+01  1.98713495E+01 -1.01891887E+00  1.07088778E+01
  44   44   44     V    23  --   4.58855164E+01  2.00066342E+01 -2.18941371E+00  1.06851039E+01
  45   45   45     V    23  --   4.59441465E+01  1.99427879E+01 -8.30897943E-01  1.07078740E+01
  46   46   46     V    23  --   4.58072924E+01  1.96053568E+01 -9.49845360E-01  1.06911607E+01
  47   47   47     V    23  --   4.56786037E+01  1.99758811E+01 -9.64379014E-01  1.06996316E+01
  48   48   48     V    23  --   4.52499663E+01  2.51285450E+01 -1.02980188E+01  1.06668421E+01
  49   49   49     V    23  --   4.52889160E+01  2.07783698E+01 -2.59131185E+00  1.07079376E+01
  50   50   50     V    23  --   4.53419802E+01  2.11135243E+01 -8.12723416E-01  1.06694944E+01
  51   51   51     Ag   47  --   1.18013477E+02  4.41667582E+01 -6.59427569E-01  1.82066448E+01
  52   52   52     Ag   47  --   1.15347413E+02  4.77846100E+01  1.68003148E+00  1.82102601E+01
  53   53   53     Ag   47  --   1.19945145E+02  4.44759634E+01  2.61652701E+00  1.82062792E+01
  54   54   54     Ag   47  --   1.37267697E+02  4.46444295E+01 -4.09148794E+00  1.82493327E+01
  55   55   55     Au   79  --   1.38960702E+02  1.11289834E+02  2.64829900E+01  1.84216651E+01
  56   56   56     Au   79  --   1.54522510E+02  7.21622208E+01 -6.86746822E+00  1.85100039E+01
  57   57   57     Au   79  --   1.77578083E+02  7.34323329E+01 -3.67644627E+00  1.85000013E+01
  58   58   58     Au   79  --   1.73886197E+02  7.79764468E+01 -2.59960242E+00  1.85035227E+01
  59   59   59     Tl   81  --   1.82173539E+02  7.28474510E+01  1.66888930E+00  1.41237181E+01
  60   60   60     Tl   81  --   1.82747986E+02  7.57839936E+01  3.40109505E+00  1.41229833E+01
------------------------------------------------------------------------------------------------
  Sum                            5.45070321E+03  1.27110293E+03  3.54782870E-11  5.72000004E+02
```

The error bar is the root of the sum of the squares of the two changes in each element's mean. It covers the settings and the choice between these two functionals, and not the choice of how to divide space.

| Element | First run (e) | Lighter settings (e) | HSE06 (e) | ± |
| --- | --- | --- | --- | --- |
| K | +0.875 | +0.876 | +0.878 | 0.002 |
| Tl | +0.855 | +0.856 | +0.877 | 0.021 |
| V | +2.255 | +2.242 | +2.308 | 0.067 |
| Ag | +0.799 | +0.802 | +0.782 | 0.020 |
| Au | +0.509 | +0.508 | +0.516 | 0.008 |
| O | -0.993 | -0.989 | -1.011 | 0.022 |

Hirshfeld's rule divides space otherwise. It shares the density at each point among the atoms in proportion to their free, neutral densities, and usually gives smaller charges. Here it was applied to the smooth valence density of the first run.

```
* Integrated atomic properties
# Integrable properties 1 to 4
# Id   cp   ncp   Name  Z   mult     Volume            Pop             Lap          electrons
  1    1    1      O    8   --   5.02519452E+01  8.28770862E+00 -2.26594778E+00  6.28787911E+00
  2    2    2      O    8   --   5.64630337E+01  8.27844949E+00 -1.89556071E+00  6.26920586E+00
  3    3    3      O    8   --   6.64187732E+01  8.31963303E+00 -1.64572568E+00  6.29187444E+00
  4    4    4      O    8   --   5.89588404E+01  8.26565946E+00 -1.68124992E+00  6.29339129E+00
  5    5    5      O    8   --   5.13053285E+01  8.25391400E+00 -2.21660706E+00  6.29005404E+00
  6    6    6      O    8   --   6.54698384E+01  8.27020462E+00 -1.61937988E+00  6.29380497E+00
  7    7    7      O    8   --   4.80655812E+01  8.29322952E+00 -2.44228487E+00  6.27909295E+00
  8    8    8      O    8   --   6.08633791E+01  8.25744466E+00 -1.77074162E+00  6.29064881E+00
  9    9    9      O    8   --   4.74606922E+01  8.27283065E+00 -2.39300943E+00  6.27890315E+00
  10   10   10     O    8   --   5.60487312E+01  8.24463403E+00 -1.73367227E+00  6.27341536E+00
  11   11   11     O    8   --   6.16611379E+01  8.26135455E+00 -1.63927954E+00  6.28073008E+00
  12   12   12     O    8   --   5.78970898E+01  8.26058610E+00 -1.59440706E+00  6.27048627E+00
  13   13   13     O    8   --   5.30038433E+01  8.29077671E+00 -2.23230185E+00  6.29003343E+00
  14   14   14     O    8   --   6.27958075E+01  8.26400499E+00 -1.82403749E+00  6.28452712E+00
  15   15   15     O    8   --   6.44359089E+01  8.25666534E+00 -1.62699770E+00  6.29212444E+00
  16   16   16     O    8   --   6.29220091E+01  8.35563578E+00 -1.73131728E+00  6.28952025E+00
  17   17   17     O    8   --   5.22194841E+01  8.24623434E+00 -2.27060414E+00  6.29086594E+00
  18   18   18     O    8   --   6.88819602E+01  8.26976497E+00 -1.61115510E+00  6.28942745E+00
  19   19   19     O    8   --   4.85071308E+01  8.32293588E+00 -2.46059384E+00  6.27945583E+00
  20   20   20     O    8   --   6.37077126E+01  8.28584726E+00 -1.80336736E+00  6.28570132E+00
  21   21   21     O    8   --   4.82439336E+01  8.28344049E+00 -2.43631419E+00  6.27280825E+00
  22   22   22     O    8   --   5.56039808E+01  8.37728956E+00 -1.76549912E+00  6.27967183E+00
  23   23   23     O    8   --   6.99202927E+01  8.24250759E+00 -1.53841870E+00  6.26630746E+00
  24   24   24     O    8   --   5.92031505E+01  8.40139406E+00 -1.64192249E+00  6.28082114E+00
  25   25   25     O    8   --   5.10374625E+01  8.26541544E+00 -2.23112695E+00  6.29343224E+00
  26   26   26     O    8   --   5.84757724E+01  8.33454704E+00 -1.84041190E+00  6.28711961E+00
  27   27   27     O    8   --   6.70995132E+01  8.31687522E+00 -1.60943334E+00  6.28290695E+00
  28   28   28     O    8   --   5.53498321E+01  8.27045417E+00 -1.84032402E+00  6.27062774E+00
  29   29   29     O    8   --   5.09218353E+01  8.40770277E+00 -2.28624483E+00  6.28685752E+00
  30   30   30     O    8   --   6.60467748E+01  8.29217023E+00 -1.61003670E+00  6.29315185E+00
  31   31   31     O    8   --   4.94208897E+01  8.24846821E+00 -2.40964172E+00  6.28678859E+00
  32   32   32     O    8   --   5.81111052E+01  8.28706722E+00 -1.84856051E+00  6.28855735E+00
  33   33   33     O    8   --   4.68420323E+01  8.25420754E+00 -2.42774312E+00  6.26891369E+00
  34   34   34     O    8   --   5.50428131E+01  8.26868015E+00 -1.77016381E+00  6.28113797E+00
  35   35   35     O    8   --   7.02716203E+01  8.23277633E+00 -1.51112278E+00  6.25608199E+00
  36   36   36     O    8   --   5.92047264E+01  8.36881918E+00 -1.63596084E+00  6.28649480E+00
  37   37   37     K    19  --   1.61428857E+02  1.87064674E+01  2.20348980E+00  8.74796869E+00
  38   38   38     K    19  --   1.65148383E+02  1.86588860E+01  2.17365301E+00  8.74016858E+00
  39   39   39     V    23  --   1.15816910E+02  2.20882461E+01  4.52543742E+00  1.24898922E+01
  40   40   40     V    23  --   1.20783742E+02  2.21967154E+01  4.65996357E+00  1.24878220E+01
  41   41   41     V    23  --   1.07611732E+02  2.21264167E+01  4.64204074E+00  1.24867630E+01
  42   42   42     V    23  --   1.13628003E+02  2.29732745E+01  4.60271829E+00  1.25014899E+01
  43   43   43     V    23  --   1.16462781E+02  2.77974964E+01  4.34887771E+00  1.24759348E+01
  44   44   44     V    23  --   1.16576109E+02  2.21688777E+01  4.62962386E+00  1.24918753E+01
  45   45   45     V    23  --   1.15225449E+02  2.27328779E+01  4.47151187E+00  1.24731677E+01
  46   46   46     V    23  --   1.22069195E+02  2.16775856E+01  4.63663319E+00  1.24895778E+01
  47   47   47     V    23  --   1.14656379E+02  2.20213410E+01  4.58154887E+00  1.24869908E+01
  48   48   48     V    23  --   1.18120605E+02  2.18246384E+01  4.73406921E+00  1.24946023E+01
  49   49   49     V    23  --   1.09036363E+02  2.18819095E+01  4.56732238E+00  1.24978776E+01
  50   50   50     V    23  --   1.19575496E+02  2.21333359E+01  4.70192738E+00  1.24865914E+01
  51   51   51     Ag   47  --   1.42694469E+02  4.51411242E+01  1.22434188E+00  1.86288956E+01
  52   52   52     Ag   47  --   1.37380636E+02  4.51135764E+01  1.22667082E+00  1.86382251E+01
  53   53   53     Ag   47  --   1.45910892E+02  4.51682722E+01  1.22688424E+00  1.86283571E+01
  54   54   54     Ag   47  --   1.57252341E+02  4.49648842E+01  8.21504417E-01  1.85868791E+01
  55   55   55     Au   79  --   1.44001100E+02  7.96744797E+01  4.98955689E-01  1.86543402E+01
  56   56   56     Au   79  --   1.54446344E+02  7.33096570E+01  4.14078562E-01  1.87284995E+01
  57   57   57     Au   79  --   1.71874544E+02  8.84604872E+01  4.01872994E-01  1.87103043E+01
  58   58   58     Au   79  --   1.68772442E+02  7.66708164E+01  4.44429504E-01  1.87233327E+01
  59   59   59     Tl   81  --   2.16296055E+02  7.58525033E+01  1.55908063E+00  1.45840355E+01
  60   60   60     Tl   81  --   2.17800420E+02  7.94224114E+01  1.56452953E+00  1.45835939E+01
------------------------------------------------------------------------------------------------
  Sum                            5.45070321E+03  1.26117561E+03  9.15975518E-10  5.72000006E+02
```

critic2 took 25.0 s, reading the grids included, with 16 threads (AMD EPYC).

| Element | Valence | Mean N | Hirshfeld charge (e) | Bader charge (e) |
| --- | --- | --- | --- | --- |
| K | 9 | 8.744 | +0.256 | +0.875 |
| Tl | 15 | 14.584 | +0.416 | +0.855 |
| V | 13 | 12.489 | +0.511 | +2.255 |
| Ag | 19 | 18.621 | +0.379 | +0.799 |
| Au | 19 | 18.704 | +0.296 | +0.509 |
| O | 6 | 6.283 | -0.283 | -0.993 |

The nominal charges are oxidation states that were assumed with the composition, and not calculated, so they need not be this structure's. Against them the mean Bader charges are K +0.88 for +1 (88%), Tl +0.85 for +1 (85%), V +2.25 for +5 (45%), Ag +0.80 for +1 (80%), Au +0.51 for +1 (51%) and O -0.99 for -2 (50%).

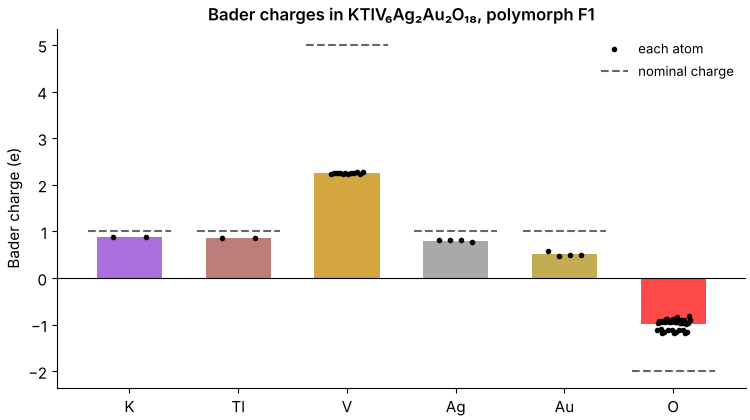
Ordering F1-2 (P1). The Bader charge of each atom (dots) and each element's mean (bars), with the assumed nominal charges (dashed).

Neighbours are pairs with no third atom in the sphere that they span, and within 1.2 times either atom's nearest distance, with each distance scaled by the two covalent radii. A contact with under a fifth of the density of the densest one between the same elements is left out, as is one whose line dips twice. Along each pair's straight line the density of all electrons was interpolated, and its least value found. That lies close to the bond critical point of an unbent bond. It is low where closed shells touch, and higher where electrons are shared. Its place divides the distance into two radii.

| Pair | Distance (Å) | In the cell | Least density (e/Å³) | First radius (Å) | Second radius (Å) |
| --- | --- | --- | --- | --- | --- |
| V12–O35 | 1.611 | 1 | 1.810 | 0.84 | 0.77 |
| V8–O23 | 1.619 | 1 | 1.766 | 0.84 | 0.78 |
| V6–O18 | 1.624 | 1 | 1.747 | 0.84 | 0.78 |
| V4–O11 | 1.632 | 1 | 1.704 | 0.85 | 0.78 |
| V10–O30 | 1.635 | 1 | 1.689 | 0.85 | 0.78 |
| V9–O27 | 1.636 | 1 | 1.682 | 0.83 | 0.80 |
| V3–O12 | 1.637 | 1 | 1.671 | 0.85 | 0.79 |
| V5–O15 | 1.645 | 1 | 1.643 | 0.84 | 0.81 |
| V11–O36 | 1.646 | 1 | 1.628 | 0.84 | 0.81 |
| V1–O3 | 1.647 | 1 | 1.629 | 0.84 | 0.81 |
| V2–O6 | 1.649 | 1 | 1.620 | 0.84 | 0.81 |
| V7–O24 | 1.649 | 1 | 1.611 | 0.84 | 0.81 |
| V7–O14 | 1.650 | 1 | 1.626 | 0.84 | 0.81 |
| V5–O20 | 1.654 | 1 | 1.602 | 0.84 | 0.81 |
| V1–O8 | 1.659 | 1 | 1.583 | 0.85 | 0.81 |
| V11–O26 | 1.668 | 1 | 1.539 | 0.85 | 0.82 |
| V9–O32 | 1.691 | 1 | 1.450 | 0.86 | 0.83 |
| V4–O4 | 1.714 | 1 | 1.329 | 0.87 | 0.84 |
| V8–O16 | 1.717 | 1 | 1.327 | 0.88 | 0.84 |
| V2–O10 | 1.725 | 1 | 1.293 | 0.88 | 0.85 |
| V3–O2 | 1.735 | 1 | 1.287 | 0.88 | 0.85 |
| V6–O22 | 1.743 | 1 | 1.240 | 0.89 | 0.85 |
| V10–O34 | 1.750 | 1 | 1.209 | 0.89 | 0.86 |
| V12–O28 | 1.818 | 1 | 1.004 | 0.93 | 0.89 |
| V12–O13 | 1.820 | 1 | 0.989 | 0.93 | 0.89 |
| V10–O5 | 1.842 | 1 | 0.937 | 0.92 | 0.92 |
| V4–O25 | 1.844 | 1 | 0.933 | 0.92 | 0.92 |
| V6–O29 | 1.848 | 1 | 0.926 | 0.92 | 0.92 |
| V2–O17 | 1.851 | 1 | 0.918 | 0.93 | 0.93 |
| V2–O5 | 1.853 | 1 | 0.909 | 0.93 | 0.93 |
| V8–O13 | 1.854 | 1 | 0.897 | 0.93 | 0.93 |
| V4–O1 | 1.859 | 1 | 0.898 | 0.93 | 0.93 |
| V11–O9 | 1.860 | 1 | 0.889 | 0.93 | 0.93 |
| V7–O21 | 1.862 | 1 | 0.882 | 0.93 | 0.93 |
| V3–O21 | 1.863 | 1 | 0.885 | 0.93 | 0.93 |
| V6–O17 | 1.864 | 1 | 0.883 | 0.93 | 0.93 |
| V8–O1 | 1.868 | 1 | 0.879 | 0.93 | 0.93 |
| V1–O31 | 1.872 | 1 | 0.864 | 0.94 | 0.94 |
| V10–O29 | 1.875 | 1 | 0.859 | 0.94 | 0.94 |
| V3–O9 | 1.880 | 1 | 0.849 | 0.94 | 0.94 |
| V7–O33 | 1.881 | 1 | 0.850 | 0.94 | 0.94 |
| V12–O25 | 1.881 | 1 | 0.849 | 0.94 | 0.94 |
| V9–O31 | 1.882 | 1 | 0.843 | 0.94 | 0.94 |
| V5–O19 | 1.883 | 1 | 0.848 | 0.94 | 0.94 |
| V5–O7 | 1.889 | 1 | 0.842 | 0.94 | 0.94 |
| V11–O33 | 1.889 | 1 | 0.830 | 0.94 | 0.94 |
| V9–O19 | 1.899 | 1 | 0.814 | 0.95 | 0.95 |
| V1–O7 | 1.906 | 1 | 0.803 | 0.95 | 0.95 |
| V12–O33 | 2.029 | 1 | 0.592 | 0.99 | 1.03 |
| V3–O1 | 2.062 | 1 | 0.542 | 1.01 | 1.05 |
| V11–O25 | 2.095 | 1 | 0.492 | 1.03 | 1.07 |
| V4–O9 | 2.098 | 1 | 0.489 | 1.03 | 1.07 |
| V9–O29 | 2.129 | 1 | 0.448 | 1.04 | 1.09 |
| V1–O5 | 2.154 | 1 | 0.418 | 1.06 | 1.10 |
| V2–O7 | 2.156 | 1 | 0.425 | 1.06 | 1.10 |
| V8–O21 | 2.192 | 1 | 0.381 | 1.07 | 1.12 |
| Au3–O16 | 1.984 | 1 | 0.880 | 1.05 | 0.93 |
| Au2–O4 | 1.993 | 1 | 0.863 | 1.06 | 0.94 |
| Au3–O34 | 2.002 | 1 | 0.845 | 1.06 | 0.94 |
| Au4–O10 | 2.002 | 1 | 0.843 | 1.06 | 0.94 |
| Au2–O22 | 2.005 | 1 | 0.841 | 1.06 | 0.94 |
| Au4–O28 | 2.024 | 1 | 0.810 | 1.07 | 0.95 |
| Au1–O2 | 2.055 | 1 | 0.752 | 1.09 | 0.97 |
| Au1–O28 | 2.085 | 1 | 0.695 | 1.11 | 0.98 |
| Ag4–O6 | 2.201 | 1 | 0.452 | 1.17 | 1.03 |
| Ag4–O32 | 2.205 | 1 | 0.458 | 1.17 | 1.04 |
| Ag3–O3 | 2.274 | 1 | 0.380 | 1.21 | 1.07 |
| Ag1–O27 | 2.292 | 1 | 0.364 | 1.21 | 1.08 |
| Ag3–O36 | 2.302 | 1 | 0.357 | 1.22 | 1.08 |
| Ag3–O24 | 2.322 | 1 | 0.342 | 1.23 | 1.09 |
| Ag2–O15 | 2.323 | 1 | 0.341 | 1.23 | 1.09 |
| Ag1–O24 | 2.332 | 1 | 0.334 | 1.24 | 1.10 |
| Ag2–O12 | 2.347 | 1 | 0.322 | 1.24 | 1.10 |
| Ag1–O12 | 2.352 | 1 | 0.320 | 1.25 | 1.11 |
| Ag2–O36 | 2.446 | 1 | 0.260 | 1.30 | 1.15 |
| Ag2–O11 | 2.449 | 1 | 0.255 | 1.30 | 1.15 |
| Ag4–O8 | 2.471 | 1 | 0.254 | 1.31 | 1.16 |
| Ag1–O34 | 2.487 | 1 | 0.244 | 1.29 | 1.19 |
| Ag3–O34 | 2.498 | 1 | 0.239 | 1.30 | 1.20 |
| Ag2–O10 | 2.504 | 1 | 0.236 | 1.30 | 1.20 |
| Ag2–O22 | 2.506 | 1 | 0.232 | 1.30 | 1.20 |
| Ag4–O30 | 2.510 | 1 | 0.228 | 1.33 | 1.18 |
| Ag1–O23 | 2.533 | 1 | 0.210 | 1.34 | 1.19 |
| Ag3–O10 | 2.605 | 1 | 0.188 | 1.38 | 1.22 |
| Ag1–O22 | 2.615 | 1 | 0.187 | 1.36 | 1.26 |
| Ag3–O35 | 2.629 | 1 | 0.170 | 1.39 | 1.24 |
| Tl2–O3 | 2.656 | 1 | 0.199 | 1.43 | 1.22 |
| Tl2–O35 | 2.656 | 1 | 0.195 | 1.43 | 1.22 |
| Tl1–O23 | 2.668 | 1 | 0.192 | 1.44 | 1.23 |
| Tl1–O27 | 2.728 | 1 | 0.170 | 1.47 | 1.25 |
| Tl1–O30 | 2.738 | 1 | 0.169 | 1.48 | 1.26 |
| Tl1–O11 | 2.827 | 1 | 0.142 | 1.53 | 1.30 |
| Ag4–Au1 | 2.797 | 1 | 0.275 | 1.34 | 1.45 |
| Ag2–Au4 | 2.987 | 1 | 0.175 | 1.43 | 1.55 |
| Ag1–Au2 | 3.067 | 1 | 0.150 | 1.47 | 1.59 |
| Ag3–Au3 | 3.082 | 1 | 0.146 | 1.48 | 1.60 |
| Ag1–Au3 | 3.120 | 1 | 0.137 | 1.50 | 1.62 |
| Au1–Au2 | 3.212 | 1 | 0.141 | 1.61 | 1.61 |
| Tl1–Au3 | 3.240 | 1 | 0.141 | 1.59 | 1.65 |
| Tl2–Au4 | 3.324 | 1 | 0.121 | 1.63 | 1.70 |
| Tl2–Au2 | 3.437 | 1 | 0.100 | 1.68 | 1.75 |
| Tl1–Au2 | 3.476 | 1 | 0.093 | 1.70 | 1.77 |
| K1–O8 | 2.629 | 1 | 0.134 | 1.34 | 1.29 |
| K2–O26 | 2.633 | 1 | 0.134 | 1.34 | 1.29 |
| K1–O14 | 2.653 | 1 | 0.128 | 1.35 | 1.30 |
| K1–O4 | 2.693 | 1 | 0.119 | 1.37 | 1.32 |
| K2–O20 | 2.703 | 1 | 0.114 | 1.38 | 1.32 |
| K2–O30 | 2.763 | 1 | 0.100 | 1.41 | 1.35 |
| K2–O14 | 2.778 | 1 | 0.095 | 1.42 | 1.36 |
| K2–O32 | 2.790 | 1 | 0.093 | 1.42 | 1.37 |
| K2–O16 | 2.800 | 1 | 0.095 | 1.43 | 1.37 |
| K1–O2 | 2.803 | 1 | 0.091 | 1.43 | 1.37 |
| K1–O18 | 2.804 | 1 | 0.092 | 1.43 | 1.37 |
| K1–O20 | 2.835 | 1 | 0.084 | 1.45 | 1.39 |
| K1–O16 | 2.841 | 1 | 0.085 | 1.45 | 1.39 |
| Tl1–Tl2 | 3.880 | 1 | 0.040 | 1.94 | 1.94 |
| K1–Tl2 | 3.911 | 1 | 0.021 | 1.80 | 2.11 |
| K1–K2 | 3.619 | 1 | 0.020 | 1.81 | 1.81 |

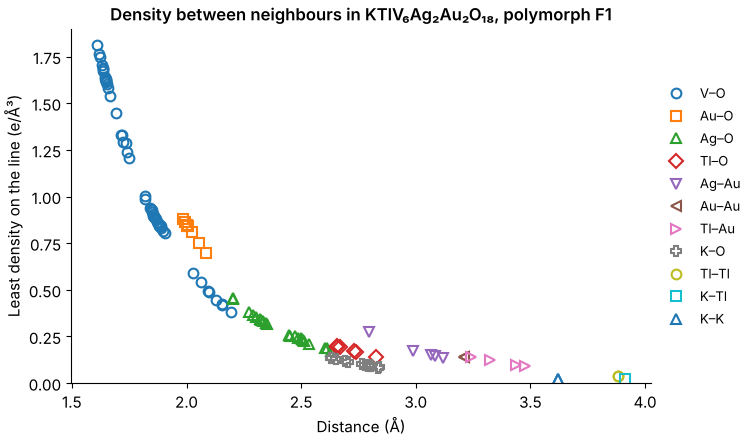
Ordering F1-2 (P1). The least electron density on the straight line between each pair of neighbours, against their distance.

This is the density in e/Å³ along the densest contact of each pair of elements, against the share of the way from the first atom to the second.

| Share | V–O, 1.61 Å | Au–O, 1.98 Å | Ag–O, 2.20 Å | Tl–O, 2.66 Å | Ag–Au, 2.80 Å | Au–Au, 3.21 Å | Tl–Au, 3.24 Å | K–O, 2.63 Å | Tl–Tl, 3.88 Å | K–Tl, 3.91 Å | K–K, 3.62 Å |
| --- | --- | --- | --- | --- | --- | --- | --- | --- | --- | --- | --- |
| 0.15 | 25.7 | 84.9 | 23.3 | 25.6 | 15.5 | 13.9 | 14.7 | 5.08 | 8.26 | 2.98 | 3.42 |
| 0.20 | 13.4 | 25.3 | 14.6 | 11.3 | 8 | 5.56 | 5.49 | 3.58 | 2.5 | 1.3 | 1.71 |
| 0.25 | 10.2 | 12.6 | 8.45 | 4.98 | 3.43 | 2.25 | 2.05 | 2.27 | 0.863 | 0.481 | 0.702 |
| 0.30 | 7.05 | 6.76 | 4.26 | 2.2 | 1.49 | 0.98 | 0.861 | 1.25 | 0.35 | 0.171 | 0.27 |
| 0.35 | 4.54 | 3.58 | 2.1 | 1.04 | 0.715 | 0.471 | 0.416 | 0.647 | 0.16 | 0.0634 | 0.105 |
| 0.40 | 2.97 | 1.97 | 1.09 | 0.538 | 0.403 | 0.257 | 0.232 | 0.333 | 0.0811 | 0.0291 | 0.0452 |
| 0.45 | 2.14 | 1.22 | 0.639 | 0.312 | 0.291 | 0.167 | 0.157 | 0.187 | 0.0485 | 0.021 | 0.0249 |
| 0.50 | 1.83 | 0.925 | 0.475 | 0.217 | 0.28 | 0.141 | 0.142 | 0.136 | 0.0396 | 0.0247 | 0.0202 |
| 0.55 | 1.88 | 0.891 | 0.473 | 0.202 | 0.35 | 0.165 | 0.175 | 0.15 | 0.0479 | 0.0391 | 0.0249 |
| 0.60 | 2.2 | 1.05 | 0.599 | 0.258 | 0.534 | 0.25 | 0.268 | 0.226 | 0.0798 | 0.074 | 0.0451 |
| 0.65 | 2.78 | 1.43 | 0.885 | 0.406 | 0.942 | 0.457 | 0.478 | 0.392 | 0.158 | 0.152 | 0.105 |
| 0.70 | 3.66 | 2.06 | 1.41 | 0.723 | 1.85 | 0.961 | 0.965 | 0.729 | 0.348 | 0.338 | 0.27 |
| 0.75 | 4.83 | 3.04 | 2.31 | 1.37 | 3.95 | 2.25 | 2.17 | 1.4 | 0.861 | 0.836 | 0.702 |
| 0.80 | 6.22 | 4.44 | 3.71 | 2.57 | 8.77 | 5.65 | 5.32 | 2.63 | 2.5 | 2.42 | 1.71 |
| 0.85 | 8.52 | 6.21 | 5.62 | 4.61 | 20.7 | 14.2 | 13.4 | 4.69 | 8.27 | 8.04 | 3.42 |

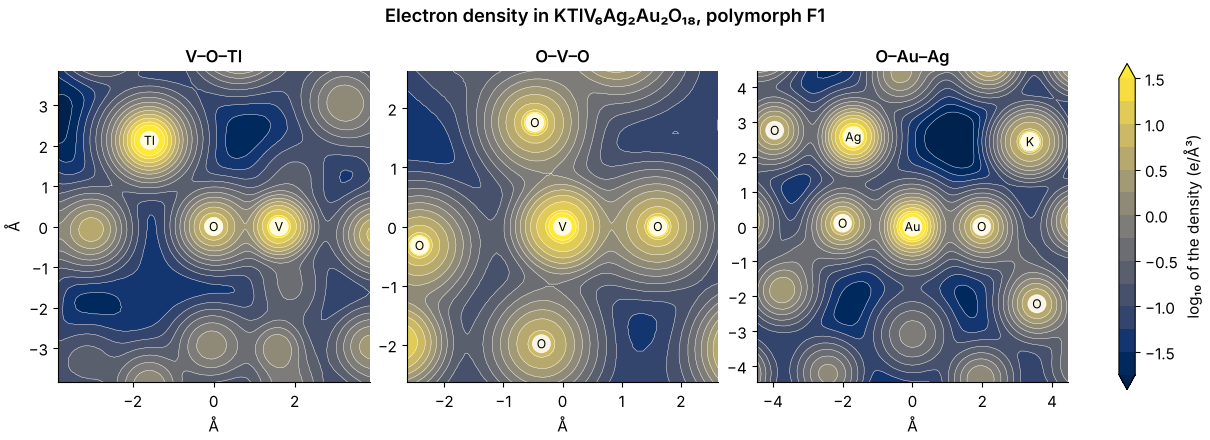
Ordering F1-2 (P1). The density of all electrons in planes through V–O–Tl, O–V–O and O–Au–Ag, with contours a quarter of a decade apart. Atoms within 0.35 Å of a plane are labelled.

The electron localisation function, ELF, is near 1 where electrons pair, 0.5 in a uniform gas, and near 0 between closed shells. It was found from the smooth valence orbitals on a grid of 54×60×64 points, so it is only qualitative near a nucleus, and means nothing inside the cores. These are its values along the same lines.

| Share | V–O | Au–O | Ag–O | Tl–O | Ag–Au | Au–Au | Tl–Au | K–O | Tl–Tl | K–Tl | K–K |
| --- | --- | --- | --- | --- | --- | --- | --- | --- | --- | --- | --- |
| 0.25 | 0.72 | 0.60 | 0.61 | 0.16 | 0.55 | 0.51 | 0.28 | 0.87 | 0.40 | 0.77 | 0.82 |
| 0.30 | 0.71 | 0.53 | 0.56 | 0.26 | 0.43 | 0.43 | 0.40 | 0.85 | 0.39 | 0.50 | 0.62 |
| 0.35 | 0.62 | 0.42 | 0.43 | 0.35 | 0.29 | 0.34 | 0.37 | 0.75 | 0.32 | 0.12 | 0.25 |
| 0.40 | 0.47 | 0.29 | 0.28 | 0.33 | 0.19 | 0.24 | 0.26 | 0.44 | 0.18 | 0.01 | 0.04 |
| 0.45 | 0.35 | 0.20 | 0.15 | 0.20 | 0.14 | 0.14 | 0.15 | 0.11 | 0.05 | 0.01 | 0.01 |
| 0.50 | 0.35 | 0.18 | 0.11 | 0.10 | 0.17 | 0.09 | 0.13 | 0.04 | 0.03 | 0.01 | 0.00 |
| 0.55 | 0.46 | 0.29 | 0.18 | 0.10 | 0.26 | 0.12 | 0.21 | 0.07 | 0.05 | 0.10 | 0.01 |
| 0.60 | 0.63 | 0.54 | 0.41 | 0.24 | 0.34 | 0.21 | 0.32 | 0.31 | 0.17 | 0.24 | 0.04 |
| 0.65 | 0.76 | 0.76 | 0.68 | 0.55 | 0.41 | 0.31 | 0.39 | 0.65 | 0.31 | 0.35 | 0.24 |
| 0.70 | 0.79 | 0.83 | 0.81 | 0.78 | 0.48 | 0.42 | 0.44 | 0.81 | 0.39 | 0.40 | 0.63 |
| 0.75 | 0.74 | 0.81 | 0.82 | 0.85 | 0.55 | 0.53 | 0.50 | 0.86 | 0.40 | 0.41 | 0.82 |

| Pair | Mean ELF where the density is least |
| --- | --- |
| V–O | 0.27 |
| Au–O | 0.22 |
| Ag–O | 0.09 |
| Tl–O | 0.08 |
| Ag–Au | 0.09 |
| Au–Au | 0.09 |
| Tl–Au | 0.10 |
| K–O | 0.03 |
| Tl–Tl | 0.03 |
| K–Tl | 0.01 |
| K–K | 0.00 |

Its maxima above 0.6 that lie over 0.45 Å from every nucleus mark bonding pairs, lone pairs, or the closed outer shell of an anion or a cation. One this close to a heavy atom can lie inside its core. In a void with almost no density the function is unreliable. Those over 0.5 Å beyond the nearest atom's covalent radius aren't listed. This is the highest beside each site.

| Nearest site | ELF | Fractional position | Distance (Å) | Next nearest | Its distance (Å) |
| --- | --- | --- | --- | --- | --- |
| O4 | 0.88 | 0.981 0.700 0.766 | 0.59 | V4 | 2.12 |
| O16 | 0.88 | 0.981 0.683 0.047 | 0.58 | V8 | 2.05 |
| O2 | 0.88 | 0.222 0.483 0.672 | 0.58 | V2 | 1.92 |
| K1 | 0.88 | 0.074 0.567 0.859 | 0.69 | O14 | 2.33 |
| K2 | 0.88 | 0.056 0.467 0.156 | 0.67 | O26 | 2.35 |
| O14 | 0.88 | 0.185 0.550 0.047 | 0.59 | V7 | 2.11 |
| O18 | 0.87 | 0.000 0.317 0.922 | 0.59 | V6 | 2.14 |
| O28 | 0.87 | 0.981 0.683 0.375 | 0.63 | V12 | 2.04 |
| O35 | 0.87 | 0.685 0.933 0.422 | 0.58 | V12 | 2.18 |
| O23 | 0.87 | 0.667 0.933 0.094 | 0.56 | Ag1 | 2.11 |
| O26 | 0.87 | 0.204 0.533 0.328 | 0.60 | K2 | 2.05 |
| O8 | 0.87 | 0.815 0.483 0.641 | 0.58 | K1 | 2.18 |
| O30 | 0.87 | 0.000 0.317 0.250 | 0.60 | V10 | 2.16 |
| O27 | 0.87 | 0.648 0.133 0.141 | 0.60 | V9 | 2.18 |
| O32 | 0.87 | 0.778 0.517 0.297 | 0.64 | V12 | 1.83 |
| O10 | 0.87 | 0.333 0.083 0.562 | 0.58 | V2 | 2.03 |
| O15 | 0.87 | 0.648 0.150 0.812 | 0.55 | V5 | 2.13 |
| O20 | 0.87 | 0.815 0.450 0.938 | 0.55 | V5 | 2.09 |
| O22 | 0.87 | 0.333 0.083 0.875 | 0.59 | Ag2 | 2.00 |
| O13 | 0.87 | 0.722 0.600 0.156 | 0.61 | V12 | 2.00 |
| O11 | 0.87 | 0.685 0.950 0.750 | 0.56 | V4 | 2.18 |
| O25 | 0.87 | 0.704 0.600 0.484 | 0.60 | V12 | 2.07 |
| O3 | 0.87 | 0.648 0.133 0.500 | 0.62 | Tl2 | 2.19 |
| O34 | 0.86 | 0.333 0.083 0.219 | 0.54 | Ag1 | 2.03 |
| O7 | 0.86 | 0.481 0.450 0.719 | 0.58 | V3 | 1.80 |
| O6 | 0.86 | 0.000 0.300 0.609 | 0.58 | V2 | 2.13 |
| O17 | 0.86 | 0.370 0.350 0.828 | 0.61 | V5 | 1.66 |
| O21 | 0.86 | 0.519 0.550 0.922 | 0.59 | V5 | 1.85 |
| O33 | 0.86 | 0.519 0.533 0.250 | 0.64 | V9 | 1.80 |
| O19 | 0.86 | 0.500 0.450 0.062 | 0.57 | V7 | 1.75 |
| O31 | 0.86 | 0.444 0.350 0.344 | 0.58 | V10 | 1.64 |
| O1 | 0.86 | 0.722 0.617 0.828 | 0.61 | V8 | 1.97 |
| O9 | 0.86 | 0.519 0.550 0.594 | 0.58 | V1 | 1.93 |
| O5 | 0.86 | 0.370 0.350 0.500 | 0.57 | V1 | 1.65 |
| O12 | 0.86 | 0.407 0.867 0.859 | 0.55 | Ag1 | 1.96 |
| O36 | 0.86 | 0.352 0.833 0.484 | 0.58 | V11 | 2.13 |
| O29 | 0.86 | 0.389 0.317 0.156 | 0.62 | V9 | 1.51 |
| O24 | 0.85 | 0.463 0.850 0.188 | 0.59 | V7 | 2.07 |
| V8 | 0.83 | 0.759 0.667 0.016 | 0.51 | O16 | 1.65 |
| V9 | 0.83 | 0.556 0.400 0.219 | 0.49 | O32 | 1.70 |
| V5 | 0.83 | 0.556 0.417 0.891 | 0.54 | O20 | 1.64 |
| V1 | 0.83 | 0.556 0.400 0.547 | 0.49 | O8 | 1.64 |
| V6 | 0.83 | 0.315 0.283 0.969 | 0.55 | O22 | 1.70 |
| V4 | 0.82 | 0.741 0.667 0.688 | 0.54 | O4 | 1.73 |
| V10 | 0.82 | 0.315 0.283 0.297 | 0.53 | O34 | 1.70 |
| V3 | 0.82 | 0.444 0.583 0.766 | 0.50 | O2 | 1.70 |
| V2 | 0.82 | 0.259 0.333 0.641 | 0.49 | O6 | 1.73 |
| V11 | 0.82 | 0.463 0.583 0.438 | 0.47 | O26 | 1.68 |
| V7 | 0.82 | 0.444 0.567 0.094 | 0.53 | O14 | 1.60 |
| V12 | 0.82 | 0.741 0.650 0.344 | 0.55 | O25 | 1.80 |
| Au2 | 0.65 | 0.111 0.867 0.812 | 0.52 | O4 | 1.69 |
| Au3 | 0.65 | 0.111 0.867 0.141 | 0.50 | O16 | 1.66 |
| Au1 | 0.65 | 0.056 0.617 0.516 | 0.52 | O28 | 1.72 |
| Au4 | 0.64 | 0.074 0.883 0.453 | 0.47 | O28 | 1.73 |
| Ag3 | 0.63 | 0.463 0.017 0.406 | 0.52 | O3 | 1.76 |
| Ag1 | 0.63 | 0.463 0.017 0.078 | 0.52 | O27 | 1.77 |
| Ag4 | 0.62 | 0.907 0.400 0.406 | 0.52 | O32 | 1.83 |
| Ag2 | 0.62 | 0.481 0.000 0.734 | 0.51 | O15 | 1.90 |

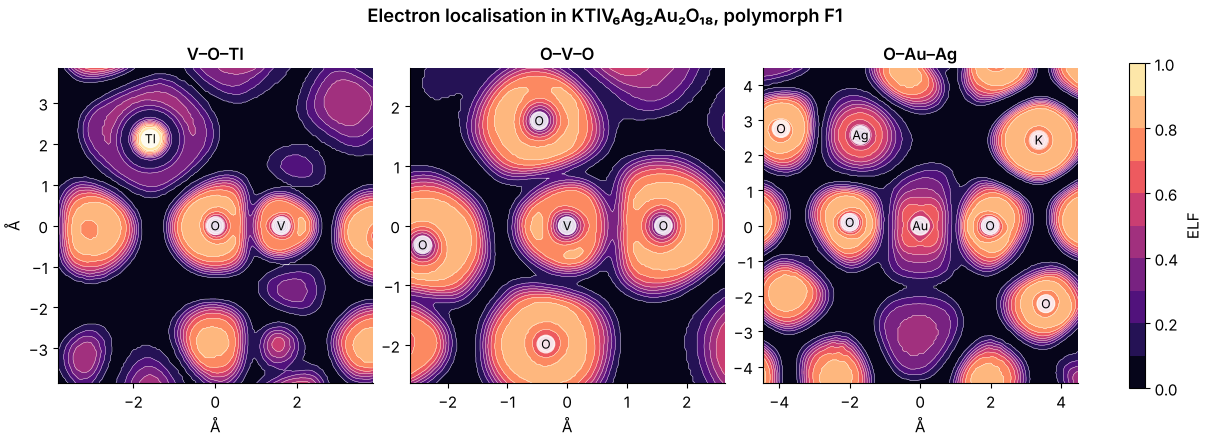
Ordering F1-2 (P1). The electron localisation function of the valence electrons in planes through V–O–Tl, O–V–O and O–Au–Ag. Atoms within 0.35 Å of a plane are labelled, and values inside their cores mean nothing. Any specks or ragged edges where the density is low are numerical noise.

VASP averages an electron's electrostatic energy in the smooth density over a small sphere round each nucleus. Between atoms of one element, a lower energy tends to bind the core electrons more tightly. It isn't a core level, which also feels exchange and correlation, and the true shape of the atom's own shells inside its sphere. So calculated core levels can split by more or less. These are VASP's values in eV, with the atoms in order of atomic number.

```
 average (electrostatic) potential at core
       1-120.0576       2-120.4482       3-120.2114       4-120.5783       5-120.1132
       6-120.4541       7-120.1217       8-119.9074       9-120.3168      10-120.8146
      11-120.4146      12-120.6544      13-120.1103      14-120.0532      15-120.1508
      16-120.5498      17-120.0379      18-120.3015      19-120.0959      20-119.8310
      21-120.3866      22-120.6019      23-120.3636      24-120.3177      25-120.0639
      26-119.9935      27-120.3317      28-121.0489      29-120.0541      30-120.3748
      31-120.0484      32-120.0303      33-120.4848      34-120.5832      35-120.6041
      36-120.3566      37 -80.6845      38 -80.7460      39-103.8666      40-104.2571
      41-104.2686      42-104.0849      43-103.8552      44-104.1640      45-103.9668
      46-104.1373      47-104.0093      48-104.1978      49-103.9181      50-104.4070
      51 -93.7181      52 -93.7174      53 -93.6990      54 -94.0632      55 -94.6378
      56 -95.0670      57 -94.9638      58 -95.0455      59 -54.0179      60 -54.0472
```

| Site | Energy at the core (eV) | Below the element's mean (eV) | Madelung potential of the Bader charges (V) | Of the nominal charges (V) |
| --- | --- | --- | --- | --- |
| K1 | -80.684 | -0.03 | -9.18 | -14.48 |
| K2 | -80.746 | +0.03 | -9.14 | -14.21 |
| Tl1 | -54.018 | -0.01 | -7.51 | -15.36 |
| Tl2 | -54.047 | +0.01 | -7.47 | -15.18 |
| V1 | -103.867 | -0.23 | -25.28 | -48.28 |
| V2 | -104.257 | +0.16 | -25.23 | -50.80 |
| V3 | -104.269 | +0.17 | -25.05 | -47.24 |
| V4 | -104.085 | -0.01 | -24.88 | -50.73 |
| V5 | -103.855 | -0.24 | -25.29 | -48.02 |
| V6 | -104.164 | +0.07 | -24.90 | -50.79 |
| V7 | -103.967 | -0.13 | -24.95 | -47.31 |
| V8 | -104.137 | +0.04 | -25.13 | -51.69 |
| V9 | -104.009 | -0.09 | -25.31 | -48.18 |
| V10 | -104.198 | +0.10 | -25.40 | -51.22 |
| V11 | -103.918 | -0.18 | -24.82 | -46.86 |
| V12 | -104.407 | +0.31 | -25.20 | -50.90 |
| Ag1 | -93.718 | -0.08 | -9.65 | -18.75 |
| Ag2 | -93.717 | -0.08 | -9.36 | -18.15 |
| Ag3 | -93.699 | -0.10 | -9.90 | -19.05 |
| Ag4 | -94.063 | +0.26 | -8.75 | -15.12 |
| Au1 | -94.638 | -0.29 | -7.12 | -13.80 |
| Au2 | -95.067 | +0.14 | -5.37 | -15.18 |
| Au3 | -94.964 | +0.04 | -6.18 | -16.46 |
| Au4 | -95.046 | +0.12 | -5.87 | -15.53 |
| O1 | -120.058 | -0.24 | +15.67 | +35.86 |
| O2 | -120.448 | +0.15 | +11.94 | +28.40 |
| O3 | -120.211 | -0.09 | +11.08 | +23.03 |
| O4 | -120.578 | +0.28 | +11.66 | +23.89 |
| O5 | -120.113 | -0.19 | +15.34 | +35.95 |
| O6 | -120.454 | +0.15 | +11.66 | +23.63 |
| O7 | -120.122 | -0.18 | +16.16 | +39.63 |
| O8 | -119.907 | -0.39 | +11.63 | +27.96 |
| O9 | -120.317 | +0.01 | +16.65 | +40.48 |
| O10 | -120.815 | +0.51 | +11.66 | +23.48 |
| O11 | -120.415 | +0.11 | +11.75 | +23.48 |
| O12 | -120.654 | +0.35 | +11.73 | +25.13 |
| O13 | -120.110 | -0.19 | +15.26 | +34.72 |
| O14 | -120.053 | -0.25 | +12.39 | +29.73 |
| O15 | -120.151 | -0.15 | +11.23 | +23.26 |
| O16 | -120.550 | +0.25 | +11.33 | +22.67 |
| O17 | -120.038 | -0.26 | +15.57 | +35.71 |
| O18 | -120.302 | 0.00 | +11.77 | +23.67 |
| O19 | -120.096 | -0.21 | +16.34 | +39.68 |
| O20 | -119.831 | -0.47 | +11.77 | +28.30 |
| O21 | -120.387 | +0.08 | +16.67 | +40.16 |
| O22 | -120.602 | +0.30 | +11.87 | +23.41 |
| O23 | -120.364 | +0.06 | +10.62 | +22.52 |
| O24 | -120.318 | +0.02 | +11.46 | +24.44 |
| O25 | -120.064 | -0.24 | +15.67 | +36.30 |
| O26 | -119.993 | -0.31 | +12.46 | +30.99 |
| O27 | -120.332 | +0.03 | +10.89 | +23.02 |
| O28 | -121.049 | +0.75 | +11.36 | +22.92 |
| O29 | -120.054 | -0.25 | +15.61 | +35.82 |
| O30 | -120.375 | +0.07 | +11.55 | +23.50 |
| O31 | -120.048 | -0.25 | +16.14 | +38.95 |
| O32 | -120.030 | -0.27 | +12.01 | +28.09 |
| O33 | -120.485 | +0.18 | +16.79 | +40.86 |
| O34 | -120.583 | +0.28 | +11.64 | +22.94 |
| O35 | -120.604 | +0.30 | +10.64 | +23.21 |
| O36 | -120.357 | +0.05 | +11.77 | +25.15 |

The Madelung potentials are Ewald sums over point charges at the other nuclei. A higher one binds electrons more tightly, but it leaves out the atom's own charge and the shapes of its neighbours, so it need not follow small shifts. Their energy, E = ½ Σ qV, is -10.21 eV per atom with the Bader charges and -43.78 with the nominal ones.

### Means over the orderings

The weights are scaled to add to one: 0.681 and 0.319. The spread is the weighted standard deviation.

| Element | Bader charge (e) | Spread between orderings (e) | Volume (Å³) |
| --- | --- | --- | --- |
| K | +0.875 | 0.000 | 17.95 |
| Tl | +0.855 | 0.000 | 27.17 |
| V | +2.255 | 0.000 | 6.78 |
| Ag | +0.789 | 0.007 | 17.76 |
| Au | +0.517 | 0.006 | 24.61 |
| O | -0.993 | 0.000 | 12.96 |

| Pair | Distance (Å) | Least density (e/Å³) | Orderings that have it |
| --- | --- | --- | --- |
| V–O | 1.827 | 1.083 | F1-3 (P1) and F1-2 (P1) |
| Au–O | 2.013 | 0.827 | F1-3 (P1) and F1-2 (P1) |
| Ag–O | 2.417 | 0.289 | F1-3 (P1) and F1-2 (P1) |
| Tl–O | 2.706 | 0.181 | F1-3 (P1) and F1-2 (P1) |
| Ag–Au | 3.056 | 0.163 | F1-3 (P1) and F1-2 (P1) |
| Tl–Au | 3.386 | 0.111 | F1-3 (P1) and F1-2 (P1) |
| K–O | 2.749 | 0.105 | F1-3 (P1) and F1-2 (P1) |
| Ag–Ag | 3.741 | 0.046 | F1-3 (P1) |
| Tl–Tl | 3.882 | 0.039 | F1-3 (P1) and F1-2 (P1) |
| K–K | 3.613 | 0.020 | F1-3 (P1) and F1-2 (P1) |
| K–Tl | 3.912 | 0.020 | F1-3 (P1) and F1-2 (P1) |
| Au–Au | 3.212 | 0.141 | F1-2 (P1) |

## Elastic constants of KTlV6Ag2Au2O18, polymorph F1

The elastic tensor says how hard the crystal is to deform in each way, and so whether it is mechanically stable, how stiff a polycrystal or a film of it would be, and how fast sound travels in it. It is found here by straining the cell a little, relaxing the atoms and reading the stress.

This polymorph has several orderings, and the values are for one of them: F1-3, 60 atoms in P1, standing for 68% of the weight at 300 K.

### The set-up

The calculations are in VASP, with the projector augmented-wave method, plane waves up to 600 eV and r²SCAN+rVV10. The cell has 60 atoms, and its k-mesh is 3×2×2, centred on Γ. There is no spin polarisation or spin–orbit coupling. Every distorted cell keeps that mesh and the same Fourier grids, of which the finer is 128×144×160, so that the errors of the grids cancel between cells. VASP calculates one fixed geometry at a time, which is called a point, and a quasi-Newton optimiser outside it moves the atoms between points, with a first guess at the curvatures that it corrects as it goes. The first point of a run starts from rough orbitals in PBE.

These settings move the minimum a little, so the cell was relaxed again, from where an earlier relaxation had ended, and then the atoms alone. The points' volumes were 807.79, 793.97, 807.73, 807.73, 807.73, 807.73, 807.73, 807.73, 807.73, 807.73, 807.73, 807.73, 807.73, 807.73, 807.73, 807.73, 807.73, 807.73, 807.73, 807.73, 807.73, 807.73, 807.73 and 807.73 Å³. A soft crystal's stress depends strongly on where its atoms sit, so the limit on forces is 3 meV/Å, or 6 after eight points. A relaxation that never meets its limits ends by calculating its best geometry again. VASP's input for the last of these points was:

```
ENCUT = 600
PREC = Normal
LASPH = True
GGA_COMPAT = False
LMAXMIX = 6
LREAL = False
ISIF = 2
ALGO = Normal
EDIFF = 3e-06
NELM = 100
NELMIN = 14
NBANDS = 340
ISMEAR = 0
SIGMA = 0.03
NGXF = 128
NGYF = 144
NGZF = 160
NGX = 54
NGY = 64
NGZ = 72
AMIX = 0.4
AMIX_MAG = 0.6
BMIX_MAG = 0.3
AMIN = 0.1
METAGGA = R2SCAN
LUSE_VDW = True
IVDW_NL = 2
BPARAM = 11.95
CPARAM = 0.0093
```

At the first point the electrons settled in these cycles, whose columns are the step, the energy in eV, its change, the change of the band energy, the number of evaluations, and the residuals of the orbitals and of the density:

```
DAV:   1    -0.912068953549E+03   -0.91207E+03   -0.13981E+01  9780   0.266E+01    0.108E+01
DAV:   2    -0.912545040854E+03   -0.47609E+00   -0.53117E+00 10110   0.312E+01    0.116E+01
DAV:   3    -0.911301975246E+03    0.12431E+01   -0.17670E+00 10090   0.208E+01    0.441E+00
DAV:   4    -0.911365832795E+03   -0.63858E-01   -0.46618E-01 10170   0.586E+00    0.198E+00
DAV:   5    -0.911330002248E+03    0.35831E-01   -0.16267E-01 10250   0.515E+00    0.799E-01
DAV:   6    -0.911326487276E+03    0.35150E-02   -0.34299E-02 10390   0.173E+00    0.387E-01
DAV:   7    -0.911327021959E+03   -0.53468E-03   -0.90596E-03 10590   0.838E-01    0.257E-01
DAV:   8    -0.911326909143E+03    0.11282E-03   -0.33261E-03 10200   0.642E-01    0.138E-01
DAV:   9    -0.911326917564E+03   -0.84211E-05   -0.90577E-04 10370   0.268E-01    0.596E-02
DAV:  10    -0.911326944974E+03   -0.27410E-04   -0.33798E-04 10030   0.151E-01    0.313E-02
DAV:  11    -0.911326947030E+03   -0.20562E-05   -0.12818E-04  9040   0.107E-01    0.142E-02
DAV:  12    -0.911326952215E+03   -0.51847E-05   -0.40784E-05  7230   0.461E-02    0.713E-03
DAV:  13    -0.911326954271E+03   -0.20563E-05   -0.11630E-05  4890   0.265E-02
```

For each point the next listing has VASP's last cycle, its energy in eV and its stress, and then the largest force. The stress is in kbar, in the order xx, yy, zz, xy, yz, zx, and is positive in compression. Below, stresses are multiplied by −0.1, to be in GPa and positive in tension, and are put in the order xx, yy, zz, yz, xz, xy.

```
point 1
DAV:  13    -0.911326954271E+03   -0.20563E-05   -0.11630E-05  4890   0.265E-02
   1 F= -.91132695E+03 E0= -.91132695E+03  d E =-.284532E-61
  in kB      -7.68296    -7.70665    -7.74574     0.02256     0.07970     0.07955
  largest force 17.1 meV/Å
point 2
DAV:  14    -0.911267123961E+03   -0.25328E-05   -0.17635E-05  5260   0.336E-02
   1 F= -.91126712E+03 E0= -.91126712E+03  d E =-.550465E-31
  in kB       4.56080     5.19249     4.47118     0.06055     0.21776     0.38922
  largest force 65.8 meV/Å
point 3
DAV:  15    -0.911326025798E+03   -0.81054E-07   -0.68899E-06  4540   0.251E-02
   1 F= -.91132603E+03 E0= -.91132603E+03  d E =-.893563E-28
  in kB      -7.84820    -7.89584    -7.84978     0.01158    -0.04394    -0.01028
  largest force 21.9 meV/Å
point 4
DAV:  12    -0.911327163656E+03    0.70597E-06   -0.44753E-06  4250   0.225E-02
   1 F= -.91132716E+03 E0= -.91132716E+03  d E =-.667633E-23
  in kB      -7.79351    -7.81564    -7.82529    -0.01335    -0.00283    -0.00876
  largest force 6.7 meV/Å
point 5
DAV:   5    -0.911327163987E+03   -0.80152E-07   -0.18145E-06  3470   0.123E-02
   1 F= -.91132716E+03 E0= -.91132716E+03  d E =-.127479E-21
  in kB      -7.80975    -7.83740    -7.84150    -0.00970    -0.00376    -0.00774
  largest force 14.5 meV/Å
point 6
DAV:  13    -0.911326471622E+03    0.11643E-05   -0.63123E-06  4730   0.252E-02
   1 F= -.91132647E+03 E0= -.91132647E+03  d E =-.953792E-19
  in kB      -7.68675    -7.71635    -7.70492     0.02683    -0.08852     0.04177
  largest force 37.4 meV/Å
point 7
DAV:  12    -0.911327089977E+03   -0.23670E-05   -0.25138E-05  6500   0.330E-02
   1 F= -.91132709E+03 E0= -.91132709E+03  d E =-.154459E-17
  in kB      -7.80605    -7.78564    -7.78970    -0.01267    -0.06115     0.01687
  largest force 23.7 meV/Å
point 8
DAV:   9    -0.911326759953E+03   -0.11131E-06   -0.80494E-06  4800   0.386E-02
   1 F= -.91132676E+03 E0= -.91132676E+03  d E =-.106440E-16
  in kB      -7.71584    -7.71144    -7.68237    -0.04651    -0.14084     0.01268
  largest force 29.8 meV/Å
point 9
DAV:  14    -0.911327086787E+03   -0.54250E-07   -0.13189E-06  3190   0.116E-02
   1 F= -.91132709E+03 E0= -.91132709E+03  d E =-.380180E-16
  in kB      -7.76295    -7.79691    -7.76168    -0.01453    -0.07809     0.00600
  largest force 13.7 meV/Å
point 10
DAV:  14    -0.911327034952E+03   -0.15525E-06   -0.15706E-06  3190   0.118E-02
   1 F= -.91132703E+03 E0= -.91132703E+03  d E =-.142821E-15
  in kB      -7.77570    -7.86537    -7.80179    -0.04107    -0.11504    -0.01685
  largest force 50.2 meV/Å
point 11
DAV:  14    -0.911327082475E+03   -0.58470E-07   -0.88117E-07  3200   0.966E-03
   1 F= -.91132708E+03 E0= -.91132708E+03  d E =-.486351E-15
  in kB      -7.74178    -7.84333    -7.78572    -0.05633    -0.07931    -0.00444
  largest force 17.5 meV/Å
point 12
DAV:  14    -0.911327040247E+03   -0.11404E-06   -0.16995E-06  3430   0.136E-02
   1 F= -.91132704E+03 E0= -.91132704E+03  d E =-.659065E-15
  in kB      -7.83055    -7.67006    -7.77951     0.07558     0.00385    -0.03814
  largest force 23.9 meV/Å
point 13
DAV:  14    -0.911327121338E+03    0.13653E-06   -0.14697E-06  3320   0.140E-02
   1 F= -.91132712E+03 E0= -.91132712E+03  d E =-.105865E-14
  in kB      -7.77850    -7.77398    -7.76212    -0.01943    -0.07500     0.02400
  largest force 18.9 meV/Å
point 14
DAV:  14    -0.911327008020E+03    0.38807E-06   -0.16028E-06  3430   0.132E-02
   1 F= -.91132701E+03 E0= -.91132701E+03  d E =-.886984E-39
  in kB      -7.71624    -7.90011    -7.80068    -0.05338    -0.05285     0.00979
  largest force 12.2 meV/Å
point 15
DAV:  14    -0.911327113492E+03   -0.12433E-06   -0.11226E-06  3370   0.106E-02
   1 F= -.91132711E+03 E0= -.91132711E+03  d E =-.205182E-39
  in kB      -7.79104    -7.77245    -7.80079     0.00218    -0.04775    -0.02152
  largest force 11.6 meV/Å
point 16
DAV:  14    -0.911327107400E+03   -0.94849E-07   -0.11769E-06  3220   0.107E-02
   1 F= -.91132711E+03 E0= -.91132711E+03  d E =-.110346E-38
  in kB      -7.80215    -7.75941    -7.80287     0.02191    -0.03400     0.04118
  largest force 7.5 meV/Å
point 17
DAV:  14    -0.911327132628E+03   -0.65906E-07   -0.94074E-07  3240   0.864E-03
   1 F= -.91132713E+03 E0= -.91132713E+03  d E =-.993365E-39
  in kB      -7.74686    -7.78382    -7.75092    -0.01785    -0.00872     0.02209
  largest force 9.7 meV/Å
point 18
DAV:  14    -0.911327089383E+03   -0.72207E-07   -0.13598E-06  3320   0.122E-02
   1 F= -.91132709E+03 E0= -.91132709E+03  d E =-.106814E-38
  in kB      -7.77652    -7.81124    -7.86884    -0.02947    -0.07168    -0.04587
  largest force 8.6 meV/Å
point 19
DAV:  14    -0.911327143263E+03   -0.11774E-06   -0.13394E-06  3230   0.110E-02
   1 F= -.91132714E+03 E0= -.91132714E+03  d E =-.112564E-38
  in kB      -7.80448    -7.80436    -7.80024    -0.00020    -0.03917     0.01200
  largest force 11.8 meV/Å
point 20
DAV:  14    -0.911327074607E+03    0.13030E-06   -0.14070E-06  3200   0.141E-02
   1 F= -.91132707E+03 E0= -.91132707E+03  d E =-.213063E-38
  in kB      -7.75414    -7.78724    -7.77290     0.01347    -0.05110     0.03338
  largest force 24.5 meV/Å
point 21
DAV:  14    -0.911327156978E+03    0.96348E-07   -0.11168E-06  3210   0.119E-02
   1 F= -.91132716E+03 E0= -.91132716E+03  d E =-.208708E-38
  in kB      -7.77895    -7.79623    -7.77396    -0.02320    -0.03543    -0.02017
  largest force 11.9 meV/Å
point 22
DAV:  14    -0.911327000088E+03   -0.48603E-07   -0.13201E-06  3410   0.114E-02
   1 F= -.91132700E+03 E0= -.91132700E+03  d E =-.163861E-38
  in kB      -7.74891    -7.79759    -7.81895     0.00280    -0.01294     0.00923
  largest force 10.8 meV/Å
point 23
DAV:  14    -0.911327107631E+03    0.86089E-07   -0.12834E-06  3300   0.131E-02
   1 F= -.91132711E+03 E0= -.91132711E+03  d E =-.553582E-38
  in kB      -7.79359    -7.75075    -7.79476     0.02026    -0.03256     0.04001
  largest force 11.5 meV/Å
point 24
DAV:  14    -0.911327107964E+03   -0.12369E-07   -0.13888E-07  2960   0.358E-03
   1 F= -.91132711E+03 E0= -.91132711E+03  d E =-.638546E-38
  in kB      -7.79447    -7.75074    -7.79537     0.02064    -0.03429     0.04155
  largest force 5.4 meV/Å
```

The last point's cell, and its atoms' positions in Å and forces in eV/Å, follow. The atoms are in the order 36 O, 2 K, 12 V, 4 Ag, 4 Au and 2 Tl.

```
  volume of cell :      807.73
      direct lattice vectors                 reciprocal lattice vectors
     8.611743879  0.000044593  0.000031568     0.116120354  0.004440021  0.033388606
    -0.375111586  9.810369469 -0.000004600    -0.000000679  0.101932953  0.041148149
    -2.601447181 -3.859449624  9.560656874    -0.000000383  0.000000034  0.104595233

 POSITION                                       TOTAL-FORCE (eV/Angst)
 -----------------------------------------------------------------------------------
      3.65270      3.27705      8.00178         0.001110      0.000513     -0.000191
      0.16210      2.40414      6.78762         0.000163     -0.000818      0.000058
      3.86791     -0.07511      4.67337         0.001164      0.001423     -0.001725
      5.99072      4.39642      7.01227         0.000012     -0.001546     -0.000940
      1.10815      1.30737      4.54974         0.000758      0.001020      0.000283
     -1.22075      0.42273      5.70910         0.000723     -0.000302     -0.001224
      2.46688      1.06018      6.75301         0.001024     -0.001142     -0.000931
      4.80025      2.11397      5.74939         0.001220     -0.001450      0.000465
      2.50455      3.56427      5.83924        -0.000109      0.000349      0.000863
      0.85340     -1.22170      5.37745         0.000731      0.000603     -0.001450
      3.73032      5.81410      7.11198         0.003388      0.002556      0.003406
      1.07509      4.61279      7.88602         0.001036      0.001459     -0.002491
      5.31647      5.86084      1.61460         0.000012     -0.001008      0.000024
      1.92962      5.03520      0.37070         0.001291     -0.001157     -0.002185
      2.99816     -1.40563      7.77557         0.001787     -0.000703      0.000258
      7.73406      6.87678      0.75755        -0.000419     -0.000881      0.002423
      0.53949     -0.05103      7.75825        -0.000643     -0.000920     -0.000474
     -1.90512     -0.76728      8.63866         0.000512     -0.001034     -0.000465
      4.16887      3.53600      0.35701        -0.000002     -0.000244     -0.001293
      3.96438      0.66856      9.10068        -0.000583     -0.000472      0.000610
      1.71318      2.24220      9.02845        -0.000206     -0.000585      0.000801
      0.05318     -2.56283      8.59901         0.000243      0.000587     -0.000581
      5.49541      8.36455      0.71229         0.000739     -0.000681     -0.000552
      2.81597      7.26457      1.46476        -0.002282     -0.000573     -0.001099
      4.41834      4.64995      4.80937        -0.001809      0.000229      0.001697
      0.98308      3.86434      3.53939        -0.004067      0.003069      0.001733
      4.64754      1.09642      1.63885        -0.003816     -0.000892      0.002931
      6.83646      5.64284      3.88290        -0.000982      0.001017     -0.001652
      2.16499      2.55255      1.37498         0.000859      0.000318     -0.000967
     -0.31444      1.97145      2.21923         0.000779     -0.000435     -0.000065
      3.12076      2.33506      3.56705        -0.000030      0.000981      0.001315
      5.51106      3.32298      2.73295         0.001254     -0.000431      0.000926
      3.35621      4.88296      2.65424        -0.000124     -0.000005     -0.000497
      1.62632      0.10289      2.24719        -0.002795     -0.003507      0.001054
      4.63500      7.14580      3.84313         0.002065      0.002083     -0.001444
      1.97432      6.00304      4.72198         0.003685      0.000558      0.000560
     -1.40258      3.11931      4.75057        -0.001106      0.002355      0.002023
     -2.33667      1.84192      7.99764        -0.000961     -0.003007     -0.002754
      3.41912      1.42438      5.19174        -0.001701      0.003645      0.002299
      0.37865      0.36497      5.95060        -0.000344     -0.000637     -0.000111
      1.54312      3.12023      7.38091         0.000040     -0.000591      0.001869
      4.30562      4.37594      6.65365        -0.002020     -0.000044     -0.001066
      2.53353      0.04539      8.33598        -0.001450     -0.000778     -0.000577
     -0.36475     -0.94820      9.12272        -0.000230      0.000739     -0.000600
      3.29486      5.75459      1.00902        -0.002114      0.000745      0.001105
      6.04632      6.91677      0.26196         0.000184     -0.000059      0.001167
      4.19254      2.63534      2.00858         0.002047      0.003653     -0.001044
      1.26143      1.71023      2.76336        -0.000842      0.000689      0.000685
      2.40195      4.49615      4.21691        -0.001410      0.000012      0.000581
      5.16245      5.65727      3.44099        -0.003294     -0.000933      0.000652
      3.11786      9.30887      0.47401         0.002494      0.001875     -0.001619
      1.37001      6.69790      6.87683        -0.002624      0.000161     -0.002058
      2.26380      8.07080      3.65982         0.000309      0.000910     -0.000604
      0.13384      5.38906      2.14042         0.000857     -0.000003      0.000517
      7.40671      3.24732      0.90184        -0.000634     -0.004158     -0.001082
     -1.51292      5.85069      7.78345        -0.000135     -0.001199      0.001156
      0.14704      8.41987      1.51533         0.002584     -0.002666     -0.000388
     -0.68007      7.13229      4.63390         0.000963     -0.000961     -0.001175
      5.45564     -1.78738      6.49218        -0.000077      0.002440      0.001416
      6.36328     -0.28970      3.02957         0.002772     -0.000172      0.000425
 -----------------------------------------------------------------------------------
    total drift:                               -0.004359     -0.000583      0.002329
```

This is the unstrained structure of polymorph F1. Reduced by its symmetry, with the conventional cell in Å and degrees and one atom of each site, it is:

```
P1; a 8.612, b 9.818, c 10.633, α 110.7, β 104.2, γ 92.2
K 0.010 0.513 0.497
K 0.004 0.517 0.837
Tl 0.842 0.085 0.679
Tl 0.839 0.095 0.317
V 0.577 0.359 0.543
V 0.244 0.282 0.622
V 0.439 0.622 0.772
V 0.742 0.720 0.696
V 0.573 0.348 0.872
V 0.258 0.279 0.954
V 0.442 0.628 0.106
V 0.742 0.716 0.027
V 0.566 0.351 0.210
V 0.246 0.288 0.289
V 0.440 0.632 0.441
V 0.739 0.718 0.360
Ag 0.419 0.968 0.050
Ag 0.418 0.966 0.719
Ag 0.421 0.973 0.383
Ag 0.111 0.637 0.224
Au 0.905 0.368 0.094
Au 0.110 0.917 0.814
Au 0.105 0.921 0.158
Au 0.107 0.918 0.485
O 0.706 0.663 0.837
O 0.256 0.524 0.710
O 0.605 0.185 0.489
O 0.949 0.737 0.733
O 0.286 0.320 0.476
O 0.051 0.278 0.597
O 0.517 0.386 0.706
O 0.759 0.452 0.601
O 0.502 0.604 0.611
O 0.273 0.097 0.562
O 0.696 0.885 0.744
O 0.409 0.795 0.825
O 0.697 0.664 0.169
O 0.259 0.529 0.039
O 0.602 0.177 0.813
O 0.954 0.732 0.079
O 0.321 0.314 0.811
O 0.064 0.277 0.904
O 0.512 0.375 0.037
O 0.767 0.443 0.952
O 0.510 0.600 0.944
O 0.282 0.093 0.899
O 0.699 0.882 0.075
O 0.408 0.801 0.153
O 0.694 0.672 0.503
O 0.249 0.540 0.370
O 0.599 0.179 0.171
O 0.949 0.735 0.406
O 0.309 0.317 0.144
O 0.046 0.292 0.232
O 0.492 0.385 0.373
O 0.746 0.451 0.286
O 0.500 0.607 0.278
O 0.264 0.103 0.235
O 0.698 0.887 0.402
O 0.414 0.806 0.494
K has 9 O at 2.64–3.10 Å; Tl has 6 O at 2.61–3.08 Å; V has 4 or 5 O at 1.61–2.18 Å, not counting any longer bonds; Ag has 4 or 6 O at 2.24–2.64 Å; Au has 2 O at 1.98–2.05 Å.
```

Tensors and directions refer to the frame that has x along a and y in the plane of a and b. In it the conventional cell's vectors, in Å, are:

```
a = 8.6117 0.0000 0.0000
b = -0.3751 9.8104 0.0000
c = -2.6014 -3.8594 9.5607
```

### The strained cells

Hooke's law in Voigt's notation is σ = C ε, where the indices 1 to 6 stand for xx, yy, zz, yz, xz and xy, and a shear is the engineering strain, twice the tensor's entry. The symmetry of this cell leaves 21 independent constants. Each strain gives six stresses, and 6 strains fix them all. Each is taken with both signs, and half the difference of the two stresses is used, which cancels the stress at rest and the term of second order. In each run the first point has the atoms carried along by the strain, and the later ones relax them at a fixed cell. The last geometry is calculated again, from its own orbitals, since the stress settles later than the energy. The forces' change between such repeats is their noise, and can take them a little over the limit.

Strain 1 is ε₁ = 1%.

```
point 1
DAV:  14    -0.911258040477E+03   -0.14331E-05   -0.81604E-06  4632   0.258E-02
   1 F= -.91125804E+03 E0= -.91125804E+03  d E =-.105461E-50
  in kB     -34.54728   -18.27981   -18.05050    -2.39568    -0.75454    -2.87195
  largest force 632.4 meV/Å
point 2
DAV:  14    -0.911302060381E+03   -0.11748E-05   -0.12830E-05  5096   0.292E-02
   1 F= -.91130206E+03 E0= -.91130206E+03  d E =-.344683E-65
  in kB     -15.53802   -13.65513   -14.31189    -0.93149     0.15548    -0.44330
  largest force 84.5 meV/Å
point 3
DAV:  14    -0.911300341454E+03    0.90580E-06   -0.28761E-05  6160   0.392E-02
   1 F= -.91130034E+03 E0= -.91130034E+03  d E =-.398329E-66
  in kB     -13.78649   -12.24725   -14.15879    -0.31198     0.89755    -0.18790
  largest force 90.9 meV/Å
point 4
DAV:  15    -0.911305892712E+03   -0.78621E-06   -0.87667E-06  4888   0.234E-02
   1 F= -.91130589E+03 E0= -.91130589E+03  d E =-.197769E-57
  in kB     -15.39287   -13.24642   -14.49805    -0.93413     0.40062    -0.11553
  largest force 17.2 meV/Å
point 5
DAV:  14    -0.911305968409E+03   -0.17467E-06   -0.16449E-06  4104   0.139E-02
   1 F= -.91130597E+03 E0= -.91130597E+03  d E =-.529246E-54
  in kB     -15.77043   -13.32593   -14.61930    -0.81402     0.47918    -0.27543
  largest force 21.9 meV/Å
point 6
DAV:  14    -0.911306307255E+03   -0.72512E-07   -0.16474E-06  3808   0.131E-02
   1 F= -.91130631E+03 E0= -.91130631E+03  d E =-.219443E-51
  in kB     -15.72615   -13.30107   -14.60246    -0.77582     0.45721    -0.29194
  largest force 10.2 meV/Å
point 7
DAV:  14    -0.911306280172E+03    0.38039E-07   -0.13057E-06  3416   0.129E-02
   1 F= -.91130628E+03 E0= -.91130628E+03  d E =-.775326E-49
  in kB     -15.73041   -13.29085   -14.61816    -0.75228     0.50480    -0.23951
  largest force 9.1 meV/Å
point 8
DAV:  14    -0.911306342135E+03   -0.91008E-07   -0.11045E-06  3200   0.991E-03
   1 F= -.91130634E+03 E0= -.91130634E+03  d E =-.112165E-46
  in kB     -15.71050   -13.31345   -14.67050    -0.75741     0.49802    -0.23561
  largest force 7.7 meV/Å
point 9
DAV:  14    -0.911306341268E+03   -0.11890E-06   -0.11481E-06  3264   0.105E-02
   1 F= -.91130634E+03 E0= -.91130634E+03  d E =-.288710E-44
  in kB     -15.71903   -13.34677   -14.59580    -0.79446     0.44645    -0.27383
  largest force 25.5 meV/Å
point 10
DAV:  14    -0.911306327256E+03    0.11598E-07   -0.13893E-06  3200   0.113E-02
   1 F= -.91130633E+03 E0= -.91130633E+03  d E =-.901279E-42
  in kB     -15.76279   -13.32309   -14.61416    -0.75166     0.50243    -0.28440
  largest force 22.1 meV/Å
point 11
DAV:  14    -0.911306339013E+03    0.42011E-07   -0.14752E-06  3328   0.129E-02
   1 F= -.91130634E+03 E0= -.91130634E+03  d E =-.205992E-39
  in kB     -15.71035   -13.33907   -14.69320    -0.74834     0.47762    -0.22684
  largest force 12.5 meV/Å
point 12
DAV:  14    -0.911306153291E+03   -0.13442E-06   -0.19117E-06  3360   0.132E-02
   1 F= -.91130615E+03 E0= -.91130615E+03  d E =-.138406E-37
  in kB     -15.61504   -13.25400   -14.57743    -0.75783     0.40711    -0.25295
  largest force 24.0 meV/Å
point 13
DAV:  13    -0.911306150460E+03   -0.29567E-05   -0.19589E-05  5352   0.358E-02
   1 F= -.91130615E+03 E0= -.91130615E+03  d E =-.549837-103
  in kB     -15.60717   -13.24899   -14.57238    -0.75151     0.41611    -0.25230
  largest force 13.0 meV/Å
point 14
DAV:  14    -0.911306133053E+03    0.15551E-05   -0.18318E-05  5816   0.221E-02
   1 F= -.91130613E+03 E0= -.91130613E+03  d E =-.105433E-61
  in kB     -15.72798   -13.43433   -14.65815    -0.84839     0.40307    -0.21320
  largest force 19.9 meV/Å
point 15
DAV:  16    -0.911303860477E+03   -0.13830E-05   -0.15690E-05  5304   0.222E-02
   1 F= -.91130386E+03 E0= -.91130386E+03  d E =-.632890E-38
  in kB     -15.84822   -13.50082   -14.58779    -0.84721     0.65885    -0.26726
  largest force 24.7 meV/Å
point 16
DAV:  14    -0.911306071821E+03   -0.15938E-05   -0.29642E-05  5896   0.327E-02
   1 F= -.91130607E+03 E0= -.91130607E+03  d E =-.452429E-32
  in kB     -15.71508   -13.33398   -14.59695    -0.77800     0.57082    -0.26057
  largest force 54.1 meV/Å
point 17
DAV:  14    -0.911305872500E+03   -0.13974E-06   -0.32676E-06  4336   0.186E-02
   1 F= -.91130587E+03 E0= -.91130587E+03  d E =-.280202E-29
  in kB     -15.76658   -13.24525   -14.57337    -0.64547     0.64339    -0.30653
  largest force 34.5 meV/Å
point 18
DAV:  14    -0.911306209692E+03    0.54002E-06   -0.23226E-06  3976   0.138E-02
   1 F= -.91130621E+03 E0= -.91130621E+03  d E =-.192481E-27
  in kB     -15.68935   -13.32479   -14.59534    -0.79176     0.54525    -0.27039
  largest force 5.7 meV/Å
point 19
DAV:  14    -0.911306207323E+03    0.76689E-08   -0.11563E-06  3320   0.115E-02
   1 F= -.91130621E+03 E0= -.91130621E+03  d E =-.734078E-26
  in kB     -15.76629   -13.31338   -14.58013    -0.75607     0.51935    -0.30051
  largest force 12.8 meV/Å
point 20
DAV:  14    -0.911306215200E+03    0.35245E-07   -0.10359E-06  3224   0.111E-02
   1 F= -.91130622E+03 E0= -.91130622E+03  d E =-.250952E-24
  in kB     -15.73194   -13.35899   -14.60288    -0.76614     0.49412    -0.26160
  largest force 12.4 meV/Å
point 21
DAV:  14    -0.911306247284E+03   -0.81767E-07   -0.11937E-06  3232   0.988E-03
   1 F= -.91130625E+03 E0= -.91130625E+03  d E =-.260666E-23
  in kB     -15.72394   -13.34172   -14.59732    -0.80148     0.47181    -0.29401
  largest force 21.1 meV/Å
point 22
DAV:  14    -0.911305900827E+03    0.11627E-07   -0.20573E-06  3536   0.139E-02
   1 F= -.91130590E+03 E0= -.91130590E+03  d E =-.105392E-22
  in kB     -15.81617   -13.31358   -14.67762    -0.77369     0.52346    -0.35244
  largest force 19.0 meV/Å
point 23
DAV:  14    -0.911306266613E+03    0.30323E-06   -0.29768E-06  3616   0.180E-02
   1 F= -.91130627E+03 E0= -.91130627E+03  d E =-.112231E-21
  in kB     -15.77207   -13.34551   -14.66473    -0.76655     0.50338    -0.27784
  largest force 22.8 meV/Å
point 24
DAV:  14    -0.911306267302E+03   -0.11605E-06   -0.14961E-06  3216   0.121E-02
   1 F= -.91130627E+03 E0= -.91130627E+03  d E =-.293926E-21
  in kB     -15.70172   -13.28796   -14.61509    -0.74803     0.50933    -0.26625
  largest force 16.1 meV/Å
point 25
DAV:  14    -0.911306271016E+03    0.34054E-06   -0.11316E-06  3208   0.110E-02
   1 F= -.91130627E+03 E0= -.91130627E+03  d E =-.661708E-21
  in kB     -15.72262   -13.31032   -14.60178    -0.75699     0.49763    -0.27115
  largest force 25.9 meV/Å
point 26
DAV:  14    -0.911306271443E+03   -0.79410E-07   -0.15578E-06  3352   0.134E-02
   1 F= -.91130627E+03 E0= -.91130627E+03  d E =-.288614E-20
  in kB     -15.75066   -13.30004   -14.64193    -0.76637     0.50104    -0.28398
  largest force 19.2 meV/Å
point 27
DAV:  14    -0.911306248510E+03   -0.27649E-08   -0.11736E-06  3576   0.122E-02
   1 F= -.91130625E+03 E0= -.91130625E+03  d E =-.241200E-20
  in kB     -15.68953   -13.33372   -14.58745    -0.79504     0.44970    -0.27240
  largest force 7.7 meV/Å
point 28
DAV:  14    -0.911306287048E+03   -0.13570E-06   -0.15409E-06  3456   0.120E-02
   1 F= -.91130629E+03 E0= -.91130629E+03  d E =-.122378E-19
  in kB     -15.74561   -13.30565   -14.61080    -0.73443     0.50600    -0.28362
  largest force 8.2 meV/Å
point 29
DAV:  14    -0.911306298197E+03   -0.78435E-07   -0.13075E-06  3200   0.109E-02
   1 F= -.91130630E+03 E0= -.91130630E+03  d E =-.199958E-19
  in kB     -15.71069   -13.25393   -14.59171    -0.73467     0.50870    -0.28046
  largest force 11.8 meV/Å
point 30
DAV:  14    -0.911306295700E+03   -0.43030E-07   -0.14714E-06  3240   0.112E-02
   1 F= -.91130630E+03 E0= -.91130630E+03  d E =-.452337E-19
  in kB     -15.70471   -13.38164   -14.64797    -0.81545     0.44946    -0.22810
  largest force 11.5 meV/Å
point 31
DAV:  14    -0.911306210428E+03    0.49053E-06   -0.13544E-06  3304   0.125E-02
   1 F= -.91130621E+03 E0= -.91130621E+03  d E =-.819768E-19
  in kB     -15.72238   -13.36432   -14.63368    -0.79162     0.54447    -0.27144
  largest force 22.5 meV/Å
point 32
DAV:  14    -0.911306210399E+03   -0.95170E-08   -0.10036E-07  3008   0.283E-03
   1 F= -.91130621E+03 E0= -.91130621E+03  d E =-.138884E-18
  in kB     -15.71852   -13.35870   -14.62786    -0.79234     0.54655    -0.27111
  largest force 9.2 meV/Å
```

The last point's cell, positions and forces are:

```
  volume of cell :      815.80
      direct lattice vectors                 reciprocal lattice vectors
     8.697861300  0.000044600  0.000031600     0.114970648  0.004440021  0.033388606
    -0.378862700  9.810369500 -0.000004600    -0.000000672  0.101932953  0.041148148
    -2.627461700 -3.859449600  9.560656900    -0.000000380  0.000000034  0.104595233

 POSITION                                       TOTAL-FORCE (eV/Angst)
 -----------------------------------------------------------------------------------
      3.69414      3.27608      8.00973        -0.000436      0.000326     -0.000027
      0.18516      2.41068      6.78540         0.000530     -0.000944     -0.000429
      3.88723     -0.07690      4.67470         0.001145     -0.000246     -0.001332
      6.03392      4.40181      7.01929         0.000177     -0.000353      0.000193
      1.11478      1.30800      4.54180         0.001426     -0.000289     -0.000292
     -1.21161      0.43014      5.71033        -0.000973     -0.000122     -0.000643
      2.49183      1.06179      6.75343         0.000233     -0.000656     -0.000014
      4.84033      2.10317      5.75045        -0.000924      0.001208      0.000026
      2.54115      3.56520      5.84142        -0.000061      0.000271      0.000075
      0.85031     -1.22582      5.36131         0.000112      0.000155      0.000205
      3.77115      5.81449      7.11908         0.000061     -0.000092      0.000183
      1.10424      4.61512      7.88207        -0.001529     -0.000138     -0.000438
      5.36273      5.85780      1.61959         0.000691      0.000282     -0.001130
      1.97590      5.04213      0.36591        -0.000525      0.000838     -0.000775
      3.00628     -1.41196      7.76829         0.001434      0.000454      0.001000
      7.79375      6.86888      0.77585         0.000581      0.000444     -0.001385
      0.55567     -0.05523      7.75145         0.000248     -0.000113     -0.000789
     -1.89585     -0.75610      8.63552        -0.000072     -0.000443      0.000177
      4.20970      3.52593      0.35426        -0.000848      0.000681     -0.000667
      3.98762      0.64910      9.10425        -0.000005     -0.000524     -0.000195
      1.74066      2.24443      9.03041         0.000050      0.000195     -0.000513
      0.04512     -2.56811      8.58896         0.000610      0.000856     -0.000183
      5.55880      8.36082      0.71891        -0.001122      0.000223     -0.000008
      2.85750      7.26994      1.46323         0.001118      0.000100      0.001433
      4.45961      4.65296      4.81474         0.000142      0.000048      0.000017
      1.01256      3.87910      3.54032        -0.000120     -0.000013      0.000706
      4.66981      1.08602      1.64510        -0.001447     -0.001667     -0.002178
      6.88525      5.64623      3.88880        -0.000110     -0.000291      0.000443
      2.19555      2.55160      1.37120        -0.000718      0.000323     -0.000308
     -0.29307      1.99125      2.21066         0.000114     -0.000574      0.000265
      3.14490      2.33252      3.56850         0.000708      0.000229     -0.000201
      5.54865      3.30466      2.73793        -0.001027      0.000261     -0.000806
      3.39729      4.88576      2.65665        -0.000684      0.000463      0.000235
      1.62537      0.10096      2.23607         0.000713      0.000022      0.000364
      4.68772      7.15046      3.84893        -0.000523      0.000076     -0.000205
      2.01365      6.01033      4.72221        -0.000320     -0.000500      0.001290
     -1.41189      3.12247      4.74850        -0.000380      0.000455     -0.000893
     -2.35882      1.84436      8.00551        -0.000118      0.000106      0.000491
      3.45186      1.42643      5.19530         0.000014      0.000518     -0.000853
      0.38805      0.36315      5.94242         0.000170     -0.000084     -0.000096
      1.56894      3.11936      7.37952         0.001169      0.000121     -0.000321
      4.34675      4.37745      6.66121         0.000970     -0.000447      0.000217
      2.55094      0.03958      8.33444         0.000376      0.001956      0.000743
     -0.35749     -0.94892      9.11720         0.000688      0.000644     -0.000389
      3.33885      5.75913      1.01014         0.000978      0.000470      0.000188
      6.10610      6.91220      0.26918         0.000273      0.001808     -0.000200
      4.22639      2.63041      2.01056         0.001395     -0.000915      0.000297
      1.27961      1.71113      2.75683         0.000407      0.001033      0.000016
      2.43617      4.50129      4.21744         0.000503     -0.000921     -0.000937
      5.21034      5.66013      3.44891         0.000763     -0.000674     -0.000242
      3.15560      9.30692      0.46011        -0.009113     -0.000308      0.001526
      1.36335      6.69555      6.86265         0.004558     -0.001256      0.002334
      2.28348      8.07408      3.64892        -0.004425     -0.000168      0.002822
      0.14224      5.38737      2.14144         0.002394      0.002638      0.001483
      7.48562      3.24876      0.90062         0.000941     -0.000024      0.001231
     -1.53627      5.84840      7.78234        -0.000096     -0.000738     -0.001217
      0.13669      8.41080      1.52315         0.001456     -0.002074      0.000235
     -0.69458      7.12875      4.62437         0.000588     -0.001523      0.000731
      5.48595     -1.77995      6.51003        -0.001464     -0.000575     -0.000520
      6.40250     -0.27963      3.03419        -0.000698     -0.000533     -0.000744
 -----------------------------------------------------------------------------------
    total drift:                                0.009262     -0.003870      0.003295
```

Strain 1 reversed is ε₁ = −1%.

```
point 1
DAV:  13    -0.911254815100E+03   -0.23840E-05   -0.14610E-05  5064   0.307E-02
   1 F= -.91125482E+03 E0= -.91125482E+03  d E =-.121670E-92
  in kB      21.08474     3.49658     3.13754     2.72025     0.78735     3.37724
  largest force 688.4 meV/Å
point 2
DAV:  14    -0.911299781558E+03    0.21290E-05   -0.26515E-05  5376   0.346E-02
   1 F= -.91129978E+03 E0= -.91129978E+03  d E =-.142079E-43
  in kB       1.23400    -2.15717    -0.75799     0.83350    -0.37498     0.58852
  largest force 125.8 meV/Å
point 3
DAV:  15    -0.911283721129E+03   -0.12305E-05   -0.16298E-05  5480   0.342E-02
   1 F= -.91128372E+03 E0= -.91128372E+03  d E =-.337209E-26
  in kB      -2.30438    -3.76309    -1.42225    -0.29467    -1.43526     0.25487
  largest force 218.3 meV/Å
point 4
DAV:  14    -0.911303410529E+03    0.98454E-06   -0.29690E-05  6472   0.398E-02
   1 F= -.91130341E+03 E0= -.91130341E+03  d E =-.146131E-24
  in kB       1.13729    -1.58649    -0.58768     0.79866    -0.48700     0.00113
  largest force 39.7 meV/Å
point 5
DAV:  14    -0.911301070306E+03   -0.25690E-06   -0.57336E-06  4672   0.237E-02
   1 F= -.91130107E+03 E0= -.91130107E+03  d E =-.392212E-21
  in kB       1.10336    -1.68564    -0.22550     0.53763    -0.75657     0.01203
  largest force 50.4 meV/Å
point 6
DAV:  14    -0.911304935008E+03   -0.75772E-07   -0.34713E-06  4256   0.188E-02
   1 F= -.91130494E+03 E0= -.91130494E+03  d E =-.301714E-19
  in kB       1.01807    -1.93063    -0.57112     0.61184    -0.61257     0.33349
  largest force 15.9 meV/Å
point 7
DAV:  14    -0.911304511961E+03   -0.40396E-07   -0.26444E-06  3912   0.176E-02
   1 F= -.91130451E+03 E0= -.91130451E+03  d E =-.298519E-18
  in kB       0.91114    -1.86621    -0.46463     0.64787    -0.59778     0.16017
  largest force 29.8 meV/Å
point 8
DAV:  14    -0.911305055374E+03   -0.99812E-07   -0.22372E-06  3800   0.139E-02
   1 F= -.91130506E+03 E0= -.91130506E+03  d E =-.136613E-16
  in kB       0.87005    -1.91512    -0.55607     0.65347    -0.57256     0.19028
  largest force 14.8 meV/Å
point 9
DAV:  14    -0.911304678372E+03    0.83761E-07   -0.17525E-06  3432   0.145E-02
   1 F= -.91130468E+03 E0= -.91130468E+03  d E =-.331817E-16
  in kB       0.68906    -1.93476    -0.50099     0.64229    -0.61740     0.02926
  largest force 29.2 meV/Å
point 10
DAV:  14    -0.911305083866E+03    0.15883E-06   -0.12671E-06  3288   0.121E-02
   1 F= -.91130508E+03 E0= -.91130508E+03  d E =-.229289E-15
  in kB       0.83806    -1.92204    -0.50770     0.62124    -0.61795     0.16902
  largest force 12.2 meV/Å
point 11
DAV:  14    -0.911305011464E+03    0.75670E-09   -0.13000E-06  3200   0.114E-02
   1 F= -.91130501E+03 E0= -.91130501E+03  d E =-.335291E-15
  in kB       0.84922    -1.87151    -0.49423     0.65186    -0.60435     0.16392
  largest force 12.4 meV/Å
point 12
DAV:  13    -0.911305009041E+03   -0.26526E-05   -0.18875E-05  5272   0.345E-02
   1 F= -.91130501E+03 E0= -.91130501E+03  d E =-.738254E-55
  in kB       0.87030    -1.84347    -0.47013     0.65797    -0.59578     0.15986
  largest force 10.1 meV/Å
point 13
DAV:  11    -0.911304833632E+03   -0.53513E-06   -0.12433E-05  5896   0.308E-02
   1 F= -.91130483E+03 E0= -.91130483E+03  d E =-.294205E-40
  in kB       0.75958    -2.02380    -0.57162     0.66196    -0.58154     0.22085
  largest force 17.4 meV/Å
point 14
DAV:  11    -0.911305081632E+03   -0.16821E-05   -0.19945E-05  6384   0.271E-02
   1 F= -.91130508E+03 E0= -.91130508E+03  d E =-.496063E-35
  in kB       0.81756    -1.97728    -0.56262     0.64409    -0.59872     0.21227
  largest force 17.6 meV/Å
point 15
DAV:  13    -0.911304799312E+03   -0.50772E-07   -0.29886E-06  4136   0.184E-02
   1 F= -.91130480E+03 E0= -.91130480E+03  d E =-.443677E-30
  in kB       0.87012    -1.83735    -0.52062     0.70515    -0.53441     0.14353
  largest force 28.8 meV/Å
point 16
DAV:  14    -0.911305120963E+03    0.49382E-06   -0.14946E-06  3624   0.146E-02
   1 F= -.91130512E+03 E0= -.91130512E+03  d E =-.126666E-26
  in kB       0.79033    -1.96387    -0.57197     0.63873    -0.58933     0.18968
  largest force 8.6 meV/Å
point 17
DAV:  14    -0.911305092245E+03   -0.79555E-07   -0.10652E-06  3200   0.976E-03
   1 F= -.91130509E+03 E0= -.91130509E+03  d E =-.183055E-23
  in kB       0.82366    -1.90387    -0.54684     0.67475    -0.55095     0.18004
  largest force 9.9 meV/Å
point 18
DAV:  14    -0.911305094093E+03   -0.78362E-07   -0.77637E-07  3200   0.847E-03
   1 F= -.91130509E+03 E0= -.91130509E+03  d E =-.587040E-21
  in kB       0.83260    -1.93917    -0.58319     0.65727    -0.56179     0.21051
  largest force 8.2 meV/Å
point 19
DAV:  14    -0.911305102151E+03   -0.56854E-07   -0.11673E-06  3264   0.107E-02
   1 F= -.91130510E+03 E0= -.91130510E+03  d E =-.190583E-18
  in kB       0.82415    -1.93221    -0.52357     0.65722    -0.57721     0.18082
  largest force 6.8 meV/Å
point 20
DAV:  14    -0.911305118066E+03   -0.94326E-07   -0.89390E-07  3200   0.884E-03
   1 F= -.91130512E+03 E0= -.91130512E+03  d E =-.314902E-16
  in kB       0.81771    -1.91387    -0.54603     0.67395    -0.55640     0.18818
  largest force 11.3 meV/Å
point 21
DAV:  14    -0.911305092523E+03   -0.46057E-07   -0.94644E-07  3200   0.917E-03
   1 F= -.91130509E+03 E0= -.91130509E+03  d E =-.141826E-14
  in kB       0.86399    -1.94936    -0.56596     0.63685    -0.60915     0.21711
  largest force 9.0 meV/Å
point 22
DAV:  14    -0.911305061341E+03   -0.88621E-07   -0.11292E-06  3256   0.965E-03
   1 F= -.91130506E+03 E0= -.91130506E+03  d E =-.198978E-39
  in kB       0.78980    -1.93322    -0.54868     0.66348    -0.58419     0.17728
  largest force 8.0 meV/Å
point 23
DAV:  14    -0.911305083128E+03   -0.59474E-07   -0.13899E-06  3256   0.118E-02
   1 F= -.91130508E+03 E0= -.91130508E+03  d E =-.507060E-39
  in kB       0.83557    -1.92184    -0.52174     0.67199    -0.58681     0.17948
  largest force 7.8 meV/Å
point 24
DAV:  14    -0.911305114177E+03   -0.26557E-07   -0.10448E-06  3200   0.103E-02
   1 F= -.91130511E+03 E0= -.91130511E+03  d E =-.163698E-38
  in kB       0.85312    -1.95175    -0.55158     0.63223    -0.60371     0.21096
  largest force 17.9 meV/Å
point 25
DAV:  14    -0.911304168869E+03    0.18974E-05   -0.24406E-06  4088   0.173E-02
   1 F= -.91130417E+03 E0= -.91130417E+03  d E =-.137792E-38
  in kB       0.83434    -1.96287    -0.59174     0.57048    -0.57227     0.21145
  largest force 24.5 meV/Å
point 26
DAV:  14    -0.911305055575E+03    0.27938E-05   -0.23551E-06  3792   0.191E-02
   1 F= -.91130506E+03 E0= -.91130506E+03  d E =-.334120E-37
  in kB       0.82532    -1.93308    -0.54862     0.64308    -0.55879     0.20177
  largest force 14.5 meV/Å
point 27
DAV:  13    -0.911305052863E+03   -0.27799E-05   -0.18130E-05  5280   0.328E-02
   1 F= -.91130505E+03 E0= -.91130505E+03  d E =-.497615E-60
  in kB       0.87618    -1.88031    -0.49216     0.65013    -0.55444     0.19980
  largest force 10.9 meV/Å
point 28
DAV:  12    -0.911305088795E+03   -0.57368E-06   -0.86525E-06  4544   0.206E-02
   1 F= -.91130509E+03 E0= -.91130509E+03  d E =-.381012E-46
  in kB       0.74394    -1.93122    -0.58093     0.68616    -0.56347     0.16300
  largest force 14.2 meV/Å
point 29
DAV:  11    -0.911305087056E+03   -0.76980E-06   -0.86020E-06  4400   0.215E-02
   1 F= -.91130509E+03 E0= -.91130509E+03  d E =-.225948E-39
  in kB       0.81655    -1.96232    -0.53027     0.63891    -0.58673     0.18535
  largest force 26.4 meV/Å
point 30
DAV:  12    -0.911305025373E+03   -0.82258E-06   -0.74784E-06  4520   0.206E-02
   1 F= -.91130503E+03 E0= -.91130503E+03  d E =-.117612E-33
  in kB       0.90746    -1.94659    -0.51632     0.63620    -0.59303     0.22584
  largest force 17.3 meV/Å
point 31
DAV:  14    -0.911305053350E+03    0.16898E-06   -0.19976E-06  3576   0.138E-02
   1 F= -.91130505E+03 E0= -.91130505E+03  d E =-.104495E-29
  in kB       0.78366    -1.87504    -0.59453     0.69370    -0.53631     0.16568
  largest force 10.4 meV/Å
point 32
DAV:  14    -0.911305082336E+03    0.60037E-06   -0.17126E-06  3488   0.128E-02
   1 F= -.91130508E+03 E0= -.91130508E+03  d E =-.569092E-26
  in kB       0.85010    -1.92047    -0.52156     0.62787    -0.60445     0.20300
  largest force 7.8 meV/Å
point 33
DAV:  14    -0.911305072235E+03   -0.71872E-07   -0.13588E-06  3272   0.112E-02
   1 F= -.91130507E+03 E0= -.91130507E+03  d E =-.378763E-22
  in kB       0.86284    -1.93828    -0.52881     0.64963    -0.56865     0.21519
  largest force 8.8 meV/Å
point 34
DAV:  14    -0.911305109708E+03   -0.10747E-06   -0.12962E-06  3200   0.106E-02
   1 F= -.91130511E+03 E0= -.91130511E+03  d E =-.101740E-19
  in kB       0.83728    -1.90423    -0.57595     0.67474    -0.56929     0.18216
  largest force 5.2 meV/Å
point 35
DAV:  14    -0.911305097185E+03   -0.24200E-07   -0.10144E-06  3200   0.913E-03
   1 F= -.91130510E+03 E0= -.91130510E+03  d E =-.728871E-17
  in kB       0.79845    -1.93301    -0.52428     0.64180    -0.58336     0.19515
  largest force 5.4 meV/Å
point 36
DAV:  14    -0.911305097573E+03   -0.16036E-07   -0.17499E-07  3008   0.374E-03
   1 F= -.91130510E+03 E0= -.91130510E+03  d E =-.903753E-15
  in kB       0.79909    -1.93229    -0.52446     0.64129    -0.58365     0.19609
  largest force 4.2 meV/Å
```

The last point's cell, positions and forces are:

```
  volume of cell :      799.65
      direct lattice vectors                 reciprocal lattice vectors
     8.525626500  0.000044600  0.000031600     0.117293286  0.004440021  0.033388605
    -0.371360500  9.810369500 -0.000004600    -0.000000686  0.101932953  0.041148148
    -2.575432700 -3.859449600  9.560656900    -0.000000388  0.000000034  0.104595233

 POSITION                                       TOTAL-FORCE (eV/Angst)
 -----------------------------------------------------------------------------------
      3.61208      3.27545      7.99416         0.000209     -0.000022     -0.000176
      0.14091      2.39699      6.78968        -0.000488     -0.000342      0.000292
      3.84796     -0.07105      4.66880         0.000374      0.000701     -0.000942
      5.94786      4.38760      7.00846         0.000264      0.000758      0.000856
      1.10638      1.30860      4.55885        -0.000899      0.001223     -0.000140
     -1.22835      0.41890      5.70303        -0.000760     -0.001925      0.001574
      2.44223      1.05621      6.75329        -0.000350     -0.000764      0.000883
      4.75889      2.12464      5.74838         0.000714      0.000764      0.000266
      2.46894      3.56454      5.83813        -0.000245      0.000763      0.000422
      0.85688     -1.21521      5.38875         0.001758      0.000445     -0.000823
      3.69243      5.81347      7.11109        -0.001513     -0.000299      0.000893
      1.04849      4.61096      7.88903         0.000011      0.000043     -0.000037
      5.26852      5.86437      1.60873         0.000098     -0.000198     -0.000672
      1.88443      5.02649      0.37293         0.000112     -0.000113     -0.000776
      2.98432     -1.40470      7.78119         0.001348      0.000398     -0.000123
      7.67645      6.87975      0.73761        -0.000487      0.000905      0.002020
      0.52018     -0.05014      7.76339         0.001123     -0.000109     -0.000610
     -1.91685     -0.78139      8.64432         0.000942      0.000163     -0.002025
      4.12600      3.54424      0.35944         0.000420     -0.000477     -0.000728
      3.93879      0.68009      9.09720        -0.000493      0.001107     -0.000286
      1.68652      2.23936      9.02636         0.000147     -0.000146      0.000099
      0.05872     -2.55973      8.61332         0.000868      0.000312      0.000117
      5.43849      8.36889      0.70591        -0.002217     -0.000574     -0.000647
      2.77305      7.26083      1.46010        -0.000776     -0.000164      0.000226
      4.37832      4.65103      4.80652        -0.001026     -0.000340      0.000787
      0.95160      3.85466      3.54158        -0.000939      0.001599     -0.000190
      4.62809      1.11048      1.64127        -0.004019     -0.001019      0.000263
      6.78756      5.64280      3.87279        -0.000207      0.000153      0.000815
      2.13319      2.55424      1.38062         0.000223     -0.000191      0.000269
     -0.33698      1.94977      2.23302         0.000362     -0.000588     -0.001619
      3.09617      2.34229      3.56700        -0.000588      0.000880     -0.000360
      5.47236      3.34875      2.72954         0.001974     -0.002385      0.000495
      3.31317      4.88273      2.65217         0.000233     -0.001110     -0.000197
      1.62422      0.10404      2.25721         0.001701     -0.000620      0.002041
      4.58314      7.14412      3.83560        -0.000266      0.000852     -0.001610
      1.93903      5.99934      4.72334         0.002386      0.001283     -0.000186
     -1.39384      3.12235      4.75625        -0.000761     -0.001658     -0.000712
     -2.31683      1.83292      7.98604         0.000161      0.000857      0.000494
      3.38488      1.42298      5.18793         0.001195      0.002498      0.000933
      0.37000      0.36760      5.95794         0.001219     -0.000890     -0.001084
      1.51866      3.12067      7.38289        -0.000299     -0.000843     -0.000507
      4.26477      4.37492      6.64801         0.000763     -0.001241     -0.001307
      2.51377      0.04677      8.33644         0.002207     -0.000128      0.000062
     -0.37379     -0.94869      9.12943         0.000579      0.000225      0.000140
      3.25038      5.75065      1.00679        -0.000436     -0.001659     -0.000127
      5.98817      6.91981      0.25502         0.000637     -0.001273      0.000689
      4.15857      2.64433      2.00933         0.001204      0.003285      0.001325
      1.24357      1.70760      2.77006        -0.000091      0.001498     -0.000090
      2.36713      4.49313      4.21775        -0.001766     -0.000980     -0.000294
      5.11349      5.65594      3.43322        -0.001600      0.001726      0.000607
      3.10321      9.31496      0.48602         0.000311     -0.000268     -0.001073
      1.36142      6.70012      6.88340        -0.000659     -0.000442     -0.000941
      2.24750      8.06940      3.66383         0.000560      0.001050     -0.000178
      0.12431      5.38531      2.13513        -0.000706     -0.000347     -0.000044
      7.32533      3.23809      0.90317        -0.000668     -0.000787      0.000941
     -1.49214      5.84947      7.79167         0.000003     -0.000320      0.000362
      0.15837      8.42655      1.50386        -0.000473      0.000175      0.001808
     -0.66554      7.13966      4.63655         0.000118     -0.000212     -0.001102
      5.41954     -1.79422      6.47768         0.000170     -0.000462      0.000040
      6.32860     -0.30130      3.03052        -0.001661     -0.000767     -0.000115
 -----------------------------------------------------------------------------------
    total drift:                               -0.015373     -0.000175     -0.007627
```

Strain 2 is ε₂ = 1%.

```
point 1
DAV:  13    -0.911250441132E+03   -0.29647E-05   -0.18121E-05  5232   0.332E-02
   1 F= -.91125044E+03 E0= -.91125044E+03  d E =-.132155E-48
  in kB     -18.33163   -37.55988   -17.17324     1.23924    -3.96068    -0.27346
  largest force 555.5 meV/Å
point 2
DAV:  13    -0.911297956768E+03   -0.19761E-05   -0.19411E-05  5256   0.339E-02
   1 F= -.91129796E+03 E0= -.91129796E+03  d E =-.103667E-38
  in kB     -13.40297   -18.12223   -15.98825    -0.24888    -0.32455    -0.63444
  largest force 59.4 meV/Å
point 3
DAV:  14    -0.911296639295E+03   -0.72784E-06   -0.12123E-05  5368   0.272E-02
   1 F= -.91129664E+03 E0= -.91129664E+03  d E =-.378644E-29
  in kB     -12.50296   -16.61891   -16.01602    -1.83780     0.39021    -0.12046
  largest force 57.2 meV/Å
point 4
DAV:  12    -0.911300532928E+03    0.20679E-05   -0.27931E-05  6280   0.407E-02
   1 F= -.91130053E+03 E0= -.91130053E+03  d E =-.726975E-26
  in kB     -13.16737   -17.84303   -15.83657    -1.40907     0.22769    -0.61203
  largest force 24.3 meV/Å
point 5
DAV:  14    -0.911299065545E+03    0.13520E-06   -0.12176E-05  5120   0.216E-02
   1 F= -.91129907E+03 E0= -.91129907E+03  d E =-.418613E-22
  in kB     -13.05185   -17.81236   -16.02466    -1.53008     0.07789    -0.40701
  largest force 24.6 meV/Å
point 6
DAV:  14    -0.911300540233E+03   -0.13012E-06   -0.20380E-06  4160   0.147E-02
   1 F= -.91130054E+03 E0= -.91130054E+03  d E =-.143309E-21
  in kB     -13.19625   -17.89176   -15.95641    -1.26584     0.03842    -0.50795
  largest force 18.7 meV/Å
point 7
DAV:  14    -0.911300270394E+03   -0.37631E-07   -0.13058E-06  3888   0.125E-02
   1 F= -.91130027E+03 E0= -.91130027E+03  d E =-.645330E-21
  in kB     -13.19702   -17.92135   -16.02572    -1.18799    -0.02647    -0.44242
  largest force 16.8 meV/Å
point 8
DAV:  14    -0.911300609798E+03   -0.85129E-07   -0.14629E-06  3792   0.114E-02
   1 F= -.91130061E+03 E0= -.91130061E+03  d E =-.304677E-20
  in kB     -13.15868   -17.85216   -15.93637    -1.23601     0.05996    -0.49512
  largest force 12.6 meV/Å
point 9
DAV:  14    -0.911300556284E+03   -0.53245E-07   -0.91379E-07  3208   0.969E-03
   1 F= -.91130056E+03 E0= -.91130056E+03  d E =-.581473E-20
  in kB     -13.18829   -17.86715   -15.97193    -1.24235     0.03174    -0.52174
  largest force 10.5 meV/Å
point 10
DAV:  14    -0.911300642171E+03   -0.32043E-07   -0.90167E-07  3200   0.928E-03
   1 F= -.91130064E+03 E0= -.91130064E+03  d E =-.210524E-19
  in kB     -13.20629   -17.86988   -15.95280    -1.24141     0.03076    -0.51959
  largest force 7.0 meV/Å
point 11
DAV:  14    -0.911300646771E+03   -0.84459E-07   -0.13918E-06  3200   0.114E-02
   1 F= -.91130065E+03 E0= -.91130065E+03  d E =-.777738E-19
  in kB     -13.16314   -17.82824   -15.93440    -1.18377     0.08630    -0.52034
  largest force 13.7 meV/Å
point 12
DAV:  14    -0.911300541300E+03   -0.58208E-10   -0.16628E-06  3336   0.141E-02
   1 F= -.91130054E+03 E0= -.91130054E+03  d E =-.184243E-18
  in kB     -13.23835   -17.79852   -15.97027    -1.13735     0.17616    -0.54471
  largest force 6.9 meV/Å
point 13
DAV:  14    -0.911300569476E+03   -0.61118E-07   -0.11789E-06  3232   0.107E-02
   1 F= -.91130057E+03 E0= -.91130057E+03  d E =-.389800E-18
  in kB     -13.26390   -17.80810   -15.96942    -1.17366     0.15681    -0.55518
  largest force 15.4 meV/Å
point 14
DAV:  13    -0.911300567993E+03   -0.24220E-05   -0.15437E-05  5104   0.305E-02
   1 F= -.91130057E+03 E0= -.91130057E+03  d E =-.381197E-70
  in kB     -13.24206   -17.78088   -15.94539    -1.16816     0.16361    -0.55499
  largest force 15.6 meV/Å
point 15
DAV:  13    -0.911300610458E+03    0.29281E-06   -0.38798E-06  4408   0.217E-02
   1 F= -.91130061E+03 E0= -.91130061E+03  d E =-.360317E-41
  in kB     -13.26093   -17.93006   -15.98171    -1.21877     0.07710    -0.50542
  largest force 28.2 meV/Å
point 16
DAV:  10    -0.911300661185E+03    0.17121E-05   -0.22465E-05  5664   0.428E-02
   1 F= -.91130066E+03 E0= -.91130066E+03  d E =-.103412E-35
  in kB     -13.20636   -17.74910   -15.90675    -1.16896     0.15353    -0.55712
  largest force 12.6 meV/Å
point 17
DAV:  14    -0.911299735048E+03    0.85200E-06   -0.14524E-05  5576   0.189E-02
   1 F= -.91129974E+03 E0= -.91129974E+03  d E =-.592359E-31
  in kB     -13.40444   -17.87560   -16.08513    -1.03947     0.22714    -0.54503
  largest force 13.4 meV/Å
point 18
DAV:  14    -0.911300534061E+03    0.89961E-06   -0.11399E-05  4880   0.176E-02
   1 F= -.91130053E+03 E0= -.91130053E+03  d E =-.237228E-27
  in kB     -13.32863   -17.86035   -16.02342    -1.14755     0.14823    -0.54650
  largest force 23.7 meV/Å
point 19
DAV:  14    -0.911300581405E+03   -0.10735E-06   -0.14507E-06  3200   0.118E-02
   1 F= -.91130058E+03 E0= -.91130058E+03  d E =-.743113E-25
  in kB     -13.28175   -17.82996   -15.97748    -1.16000     0.16818    -0.55092
  largest force 24.8 meV/Å
point 20
DAV:  13    -0.911300579493E+03   -0.24590E-05   -0.15979E-05  5096   0.313E-02
   1 F= -.91130058E+03 E0= -.91130058E+03  d E =-.241529E-84
  in kB     -13.25727   -17.79836   -15.95164    -1.15473     0.17572    -0.55387
  largest force 7.2 meV/Å
point 21
DAV:  13    -0.911300471852E+03    0.30419E-06   -0.32481E-06  4160   0.196E-02
   1 F= -.91130047E+03 E0= -.91130047E+03  d E =-.524181E-50
  in kB     -13.27939   -17.93108   -15.98908    -1.21224     0.06706    -0.50567
  largest force 20.2 meV/Å
point 22
DAV:  11    -0.911300685768E+03    0.11246E-06   -0.71740E-06  4848   0.296E-02
   1 F= -.91130069E+03 E0= -.91130069E+03  d E =-.708632E-35
  in kB     -13.28637   -17.86608   -15.97003    -1.18498     0.13010    -0.54501
  largest force 7.1 meV/Å
point 23
DAV:   9    -0.911300675563E+03    0.16020E-05   -0.62654E-06  4608   0.352E-02
   1 F= -.91130068E+03 E0= -.91130068E+03  d E =-.556223E-28
  in kB     -13.23138   -17.81098   -15.91208    -1.20873     0.09727    -0.56376
  largest force 6.2 meV/Å
point 24
DAV:  14    -0.911300653297E+03   -0.35783E-07   -0.13646E-06  3208   0.125E-02
   1 F= -.91130065E+03 E0= -.91130065E+03  d E =-.546087E-23
  in kB     -13.13629   -17.80975   -15.88714    -1.25659     0.03800    -0.55594
  largest force 8.9 meV/Å
point 25
DAV:  14    -0.911300689659E+03   -0.10824E-06   -0.13922E-06  3216   0.126E-02
   1 F= -.91130069E+03 E0= -.91130069E+03  d E =-.135203E-19
  in kB     -13.20845   -17.80412   -15.91813    -1.20736     0.07400    -0.56923
  largest force 6.8 meV/Å
point 26
DAV:  14    -0.911300641212E+03   -0.79512E-07   -0.12678E-06  3320   0.115E-02
   1 F= -.91130064E+03 E0= -.91130064E+03  d E =-.903801E-18
  in kB     -13.17261   -17.82352   -15.87032    -1.21079     0.10222    -0.54849
  largest force 8.5 meV/Å
point 27
DAV:  14    -0.911300656459E+03   -0.86147E-07   -0.15763E-06  3312   0.115E-02
   1 F= -.91130066E+03 E0= -.91130066E+03  d E =-.693794E-17
  in kB     -13.26981   -17.84500   -15.97160    -1.19740     0.09713    -0.55518
  largest force 16.7 meV/Å
point 28
DAV:  14    -0.911300348282E+03    0.11695E-05   -0.14921E-06  3368   0.148E-02
   1 F= -.91130035E+03 E0= -.91130035E+03  d E =-.854034E-17
  in kB     -13.31771   -17.79720   -16.02801    -1.18743     0.09918    -0.56088
  largest force 31.4 meV/Å
point 29
DAV:  14    -0.911300640773E+03    0.18599E-06   -0.10759E-06  3400   0.112E-02
   1 F= -.91130064E+03 E0= -.91130064E+03  d E =-.237707E-16
  in kB     -13.24923   -17.79746   -15.95180    -1.18816     0.10203    -0.55434
  largest force 11.2 meV/Å
point 30
DAV:  14    -0.911300650890E+03   -0.11583E-07   -0.15231E-06  3200   0.128E-02
   1 F= -.91130065E+03 E0= -.91130065E+03  d E =-.540863E-16
  in kB     -13.25361   -17.84148   -15.94533    -1.21169     0.10804    -0.55061
  largest force 20.0 meV/Å
point 31
DAV:  14    -0.911300638481E+03   -0.77285E-07   -0.16808E-06  3200   0.116E-02
   1 F= -.91130064E+03 E0= -.91130064E+03  d E =-.157084E-15
  in kB     -13.27232   -17.84286   -15.98326    -1.19632     0.09815    -0.55770
  largest force 28.9 meV/Å
point 32
DAV:  14    -0.911300635457E+03    0.27406E-06   -0.13706E-06  3312   0.134E-02
   1 F= -.91130064E+03 E0= -.91130064E+03  d E =-.168914E-15
  in kB     -13.24273   -17.83676   -15.94392    -1.23608     0.06123    -0.55586
  largest force 9.1 meV/Å
point 33
DAV:  14    -0.911300648185E+03   -0.68409E-07   -0.13486E-06  3536   0.110E-02
   1 F= -.91130065E+03 E0= -.91130065E+03  d E =-.218458E-15
  in kB     -13.22865   -17.81761   -15.88028    -1.17039     0.13482    -0.57931
  largest force 10.3 meV/Å
point 34
DAV:  14    -0.911300656887E+03   -0.36540E-07   -0.12799E-06  3384   0.110E-02
   1 F= -.91130066E+03 E0= -.91130066E+03  d E =-.555805E-15
  in kB     -13.21007   -17.89309   -15.95797    -1.21425     0.10038    -0.51008
  largest force 6.9 meV/Å
point 35
DAV:  14    -0.911300615078E+03   -0.55094E-07   -0.12827E-06  3368   0.111E-02
   1 F= -.91130062E+03 E0= -.91130062E+03  d E =-.619294E-15
  in kB     -13.27913   -17.84399   -15.94389    -1.23223     0.01801    -0.58857
  largest force 26.0 meV/Å
point 36
DAV:  14    -0.911300692703E+03   -0.58732E-07   -0.19073E-06  3168   0.140E-02
   1 F= -.91130069E+03 E0= -.91130069E+03  d E =-.605531E-15
  in kB     -13.23173   -17.82639   -15.88109    -1.21072     0.09047    -0.58698
  largest force 28.1 meV/Å
point 37
DAV:  13    -0.911300690715E+03   -0.25125E-05   -0.16436E-05  5176   0.319E-02
   1 F= -.91130069E+03 E0= -.91130069E+03  d E =-.502739E-61
  in kB     -13.21965   -17.80765   -15.87223    -1.20675     0.09794    -0.58796
  largest force 5.0 meV/Å
point 38
DAV:   8    -0.911300711395E+03    0.22827E-05   -0.29191E-05  6776   0.434E-02
   1 F= -.91130071E+03 E0= -.91130071E+03  d E =-.300418E-49
  in kB     -13.19327   -17.80600   -15.90901    -1.21152     0.09953    -0.55174
  largest force 35.8 meV/Å
point 39
DAV:  17    -0.911155408612E+03   -0.13979E-05   -0.14515E-05  5496   0.335E-02
   1 F= -.91115541E+03 E0= -.91115541E+03  d E =-.482267E-40
  in kB     -14.12145   -20.25577   -18.39373    -1.11778    -0.30186     0.55597
  largest force 325.4 meV/Å
point 40
DAV:  16    -0.911299948967E+03   -0.19782E-05   -0.25883E-05  6192   0.411E-02
   1 F= -.91129995E+03 E0= -.91129995E+03  d E =-.534058E-32
  in kB     -13.22712   -17.79209   -16.05184    -1.14376     0.17619    -0.44594
  largest force 37.2 meV/Å
point 41
DAV:  14    -0.911300642000E+03    0.16860E-06   -0.14265E-06  3648   0.130E-02
   1 F= -.91130064E+03 E0= -.91130064E+03  d E =-.896999E-28
  in kB     -13.25161   -17.86387   -15.98720    -1.20026     0.10855    -0.52819
  largest force 11.0 meV/Å
point 42
DAV:  14    -0.911300585722E+03   -0.12211E-06   -0.11526E-06  3288   0.105E-02
   1 F= -.91130059E+03 E0= -.91130059E+03  d E =-.257478E-24
  in kB     -13.34453   -17.88298   -16.03370    -1.16665     0.12615    -0.55252
  largest force 8.9 meV/Å
point 43
DAV:  14    -0.911300659601E+03   -0.11151E-06   -0.18450E-06  3208   0.130E-02
   1 F= -.91130066E+03 E0= -.91130066E+03  d E =-.169747E-21
  in kB     -13.27098   -17.86642   -15.95415    -1.20169     0.09800    -0.53042
  largest force 23.1 meV/Å
point 44
DAV:  14    -0.911300588262E+03    0.54702E-06   -0.15546E-06  3336   0.144E-02
   1 F= -.91130059E+03 E0= -.91130059E+03  d E =-.552463E-19
  in kB     -13.24829   -17.82568   -15.97467    -1.21093     0.15220    -0.51711
  largest force 10.0 meV/Å
point 45
DAV:  14    -0.911300593026E+03   -0.10653E-06   -0.10834E-06  3224   0.102E-02
   1 F= -.91130059E+03 E0= -.91130059E+03  d E =-.223967E-17
  in kB     -13.22827   -17.76734   -15.97369    -1.17711     0.14390    -0.55153
  largest force 11.5 meV/Å
point 46
DAV:  14    -0.911300662026E+03   -0.24549E-07   -0.12810E-06  3200   0.125E-02
   1 F= -.91130066E+03 E0= -.91130066E+03  d E =-.524111E-16
  in kB     -13.32692   -17.84116   -16.00812    -1.16183     0.13128    -0.57333
  largest force 9.2 meV/Å
point 47
DAV:  14    -0.911300631246E+03   -0.10467E-06   -0.12873E-06  3256   0.109E-02
   1 F= -.91130063E+03 E0= -.91130063E+03  d E =-.231266E-15
  in kB     -13.25834   -17.89142   -15.92956    -1.26160     0.08801    -0.53903
  largest force 9.2 meV/Å
point 48
DAV:  14    -0.911300682606E+03   -0.83339E-07   -0.11359E-06  3200   0.957E-03
   1 F= -.91130068E+03 E0= -.91130068E+03  d E =-.473359E-15
  in kB     -13.29794   -17.84174   -16.00017    -1.18856     0.11647    -0.56924
  largest force 11.6 meV/Å
point 49
DAV:  14    -0.911300682029E+03   -0.50715E-06   -0.54692E-06  4472   0.231E-02
   1 F= -.91130068E+03 E0= -.91130068E+03  d E =-.358241E-63
  in kB     -13.27737   -17.80635   -15.97381    -1.18383     0.12285    -0.56866
  largest force 4.3 meV/Å
point 50
DAV:  14    -0.911300683226E+03   -0.31840E-07   -0.32890E-07  3736   0.520E-03
   1 F= -.91130068E+03 E0= -.91130068E+03  d E =-.125182E-39
  in kB     -13.28471   -17.82400   -15.98310    -1.18736     0.11635    -0.56923
  largest force 5.9 meV/Å
```

The last point's cell, positions and forces are:

```
  volume of cell :      815.80
      direct lattice vectors                 reciprocal lattice vectors
     8.611743900  0.000045000  0.000031600     0.116120354  0.004396060  0.033388606
    -0.375111600  9.908473200 -0.000004600    -0.000000678  0.100923716  0.041148149
    -2.601447200 -3.898044100  9.560656900    -0.000000384  0.000000034  0.104595233

 POSITION                                       TOTAL-FORCE (eV/Angst)
 -----------------------------------------------------------------------------------
      3.65118      3.30869      8.01032        -0.000515     -0.000412      0.000880
      0.17383      2.41730      6.78585        -0.001345      0.000182      0.000339
      3.86744     -0.05759      4.65220        -0.000925     -0.001039      0.000946
      5.98572      4.44276      7.03216        -0.000184     -0.000345     -0.000707
      1.13071      1.31986      4.54574        -0.000339      0.000596     -0.000226
     -1.20856      0.43769      5.69318         0.001248      0.001118      0.000671
      2.47768      1.06820      6.75105         0.000084      0.000998      0.000490
      4.79729      2.13405      5.73683        -0.000344      0.000004      0.000466
      2.50741      3.60149      5.84389        -0.000116      0.000811     -0.000212
      0.84734     -1.22166      5.35500        -0.000646     -0.000822     -0.001098
      3.72411      5.85651      7.12575         0.001953      0.000634     -0.000991
      1.06134      4.63741      7.88718         0.002311     -0.000104      0.002427
      5.31407      5.92228      1.62376         0.000528      0.000596     -0.001091
      1.93295      5.08733      0.37748        -0.000932      0.000382     -0.000483
      2.99583     -1.41107      7.75838         0.001782      0.000592     -0.000406
      7.72699      6.95338      0.77787         0.000404      0.000028     -0.000897
      0.54506     -0.05427      7.74631        -0.000241      0.000424      0.000190
     -1.89218     -0.76435      8.63039        -0.000110     -0.000387      0.001732
      4.16763      3.56404      0.34474         0.000195     -0.000788      0.000618
      3.96551      0.65586      9.10281         0.000039      0.000426     -0.000098
      1.71428      2.26474      9.03540         0.000828      0.000240      0.000271
      0.04659     -2.58216      8.58011         0.000041     -0.000556      0.000044
      5.48190      8.43324      0.72278         0.000416     -0.000601      0.001446
      2.80447      7.32753      1.46684         0.001503      0.000529      0.000431
      4.42315      4.69841      4.81863         0.000556     -0.000125      0.000358
      0.98527      3.91222      3.54180         0.001959     -0.000650      0.000181
      4.64739      1.11881      1.62423         0.000123      0.000236      0.000819
      6.83256      5.71358      3.89392        -0.000350     -0.000486      0.001709
      2.16858      2.57530      1.36409        -0.000916     -0.000153      0.000603
     -0.30398      2.00034      2.22194         0.001189      0.000471     -0.000880
      3.12100      2.36182      3.55580         0.000220      0.000709     -0.000046
      5.50918      3.34951      2.72436        -0.000238      0.000538      0.000203
      3.35794      4.94034      2.66243        -0.000369     -0.000220      0.001109
      1.61656      0.11270      2.23017        -0.001380     -0.000348      0.000903
      4.62399      7.20724      3.85867         0.000397     -0.000526      0.000205
      1.97022      6.04943      4.73218        -0.001437     -0.000022      0.000005
     -1.40172      3.16483      4.75304         0.000644     -0.000145      0.000030
     -2.33927      1.85477      7.99613         0.000120      0.000335      0.000183
      3.41776      1.43978      5.18026        -0.000662     -0.001651     -0.001623
      0.38923      0.36624      5.93722         0.000415     -0.000382      0.000504
      1.54382      3.14719      7.38579        -0.000628     -0.000545     -0.000581
      4.30108      4.41986      6.66422        -0.001321      0.000983      0.000608
      2.53894      0.04228      8.32500         0.000313      0.001508      0.000979
     -0.35210     -0.96563      9.10957         0.001804     -0.001558     -0.001070
      3.28969      5.81675      1.01611         0.000113     -0.001100      0.000068
      6.03949      6.98780      0.27424         0.000728     -0.000867     -0.000470
      4.19526      2.65993      1.99701        -0.000140     -0.002274     -0.000369
      1.27329      1.72054      2.75261         0.000418      0.002135      0.001517
      2.39904      4.54314      4.22265        -0.000977      0.002356     -0.000027
      5.15587      5.72190      3.45355        -0.000562      0.000917      0.000562
      3.12823      9.39745      0.47861        -0.002955     -0.002327     -0.002252
      1.37664      6.75318      6.88842        -0.003860     -0.000384     -0.004488
      2.27018      8.14561      3.66964        -0.002433      0.000268     -0.000532
      0.12431      5.43989      2.14266         0.002616     -0.000540     -0.003487
      7.41668      3.27938      0.90527        -0.000450      0.000638      0.000222
     -1.51836      5.91190      7.78718         0.001021     -0.001009     -0.000947
      0.14143      8.50842      1.52239        -0.000992     -0.001002      0.000161
     -0.68104      7.21459      4.62884         0.001097      0.001895      0.000189
      5.45070     -1.81790      6.51170        -0.000187     -0.000079      0.000209
      6.34585     -0.28178      3.03539         0.000491      0.000896      0.000707
 -----------------------------------------------------------------------------------
    total drift:                               -0.007804     -0.001031     -0.004416
```

Strain 2 reversed is ε₂ = −1%.

```
point 1
DAV:  13    -0.911247232516E+03   -0.26621E-05   -0.13558E-05  4984   0.285E-02
   1 F= -.91124723E+03 E0= -.91124723E+03  d E =-.973836E-68
  in kB       3.43084    24.34657     2.30613    -1.49363     4.36083     0.35151
  largest force 594.8 meV/Å
point 2
DAV:  14    -0.911290539769E+03   -0.95600E-06   -0.12565E-05  5120   0.303E-02
   1 F= -.91129054E+03 E0= -.91129054E+03  d E =-.178871E-31
  in kB      -1.82975     2.78839     0.94941    -0.64597     0.50664     0.67575
  largest force 96.9 meV/Å
point 3
DAV:  15    -0.911275325524E+03   -0.14450E-05   -0.24574E-05  5760   0.411E-02
   1 F= -.91127533E+03 E0= -.91127533E+03  d E =-.779042E-28
  in kB      -4.37578    -0.57236     1.02233     2.74093    -0.55342    -0.25042
  largest force 213.2 meV/Å
point 4
DAV:  15    -0.911298549417E+03   -0.14077E-05   -0.13157E-05  5264   0.294E-02
   1 F= -.91129855E+03 E0= -.91129855E+03  d E =-.216994E-22
  in kB      -1.49234     3.58945     0.77911     1.17605    -0.40050     0.97411
  largest force 31.2 meV/Å
point 5
DAV:  14    -0.911298942362E+03    0.51521E-06   -0.82045E-06  4864   0.229E-02
   1 F= -.91129894E+03 E0= -.91129894E+03  d E =-.193044E-22
  in kB      -1.74143     3.43086     1.23798     1.15344    -0.05488     0.59499
  largest force 40.0 meV/Å
point 6
DAV:  14    -0.911299178400E+03   -0.93598E-07   -0.22686E-06  4160   0.150E-02
   1 F= -.91129918E+03 E0= -.91129918E+03  d E =-.345865E-21
  in kB      -1.77768     3.31541     0.96994     1.06407    -0.03145     0.59270
  largest force 25.1 meV/Å
point 7
DAV:  14    -0.911299141679E+03   -0.15968E-06   -0.23575E-06  4112   0.138E-02
   1 F= -.91129914E+03 E0= -.91129914E+03  d E =-.662824E-20
  in kB      -1.78211     3.35482     0.78944     1.12986    -0.14623     0.82372
  largest force 25.6 meV/Å
point 8
DAV:  14    -0.911299485179E+03   -0.12253E-06   -0.21360E-06  3912   0.150E-02
   1 F= -.91129949E+03 E0= -.91129949E+03  d E =-.162366E-19
  in kB      -1.77340     3.41579     1.04834     1.13934    -0.15444     0.72066
  largest force 14.5 meV/Å
point 9
DAV:  14    -0.911299346562E+03   -0.17921E-06   -0.19701E-06  3960   0.134E-02
   1 F= -.91129935E+03 E0= -.91129935E+03  d E =-.259870E-19
  in kB      -1.83026     3.32800     0.94597     1.13549    -0.15361     0.61610
  largest force 28.5 meV/Å
point 10
DAV:  14    -0.911299534492E+03   -0.31199E-07   -0.18412E-06  3920   0.118E-02
   1 F= -.91129953E+03 E0= -.91129953E+03  d E =-.171138E-19
  in kB      -1.74034     3.32959     1.02161     1.11864    -0.10413     0.68851
  largest force 12.2 meV/Å
point 11
DAV:  14    -0.911299230448E+03   -0.27212E-07   -0.18198E-06  4152   0.152E-02
   1 F= -.91129923E+03 E0= -.91129923E+03  d E =-.789052E-18
  in kB      -1.80555     3.34211     0.95868     1.09180    -0.11079     0.77407
  largest force 16.6 meV/Å
point 12
DAV:  14    -0.911299669052E+03    0.13100E-06   -0.16403E-06  3832   0.136E-02
   1 F= -.91129967E+03 E0= -.91129967E+03  d E =-.170623E-18
  in kB      -1.76284     3.34234     1.04468     1.11389    -0.13341     0.67702
  largest force 16.8 meV/Å
point 13
DAV:  14    -0.911299668556E+03   -0.31531E-06   -0.54511E-06  4432   0.234E-02
   1 F= -.91129967E+03 E0= -.91129967E+03  d E =-.532819E-62
  in kB      -1.77087     3.33937     1.03838     1.11926    -0.12925     0.67810
  largest force 9.7 meV/Å
point 14
DAV:  11    -0.911299538118E+03    0.86459E-06   -0.15808E-05  5424   0.407E-02
   1 F= -.91129954E+03 E0= -.91129954E+03  d E =-.119243E-40
  in kB      -2.00935     3.29608     0.82926     1.19574    -0.00511     0.65673
  largest force 26.6 meV/Å
point 15
DAV:  12    -0.911299708470E+03   -0.38397E-06   -0.32046E-06  4184   0.214E-02
   1 F= -.91129971E+03 E0= -.91129971E+03  d E =-.274936E-31
  in kB      -1.79024     3.31609     1.00103     1.12657    -0.11468     0.69958
  largest force 18.6 meV/Å
point 16
DAV:  11    -0.911299684190E+03   -0.75877E-06   -0.14580E-05  5568   0.239E-02
   1 F= -.91129968E+03 E0= -.91129968E+03  d E =-.340720E-27
  in kB      -1.83997     3.35299     0.96110     1.14741    -0.05791     0.66645
  largest force 21.9 meV/Å
point 17
DAV:  14    -0.911299689870E+03    0.25083E-06   -0.14446E-06  3512   0.136E-02
   1 F= -.91129969E+03 E0= -.91129969E+03  d E =-.136535E-24
  in kB      -1.86308     3.33719     0.86801     1.17978    -0.07046     0.70813
  largest force 11.4 meV/Å
point 18
DAV:  14    -0.911299497413E+03    0.26284E-06   -0.14677E-06  3408   0.128E-02
   1 F= -.91129950E+03 E0= -.91129950E+03  d E =-.633613E-23
  in kB      -1.92175     3.37334     0.89161     1.20277    -0.08995     0.64810
  largest force 25.7 meV/Å
point 19
DAV:  14    -0.911299727201E+03    0.96112E-06   -0.12716E-06  3240   0.129E-02
   1 F= -.91129973E+03 E0= -.91129973E+03  d E =-.100878E-21
  in kB      -1.84975     3.32654     0.93297     1.14734    -0.09663     0.69533
  largest force 8.0 meV/Å
point 20
DAV:  14    -0.911299683319E+03   -0.12368E-06   -0.13907E-06  3200   0.102E-02
   1 F= -.91129968E+03 E0= -.91129968E+03  d E =-.147224E-20
  in kB      -1.81597     3.38149     0.98906     1.16839    -0.08302     0.67271
  largest force 16.2 meV/Å
point 21
DAV:  14    -0.911299686805E+03    0.12529E-07   -0.12349E-06  3208   0.124E-02
   1 F= -.91129969E+03 E0= -.91129969E+03  d E =-.133609E-19
  in kB      -1.86373     3.39070     0.93821     1.19389    -0.05920     0.67403
  largest force 16.2 meV/Å
point 22
DAV:  14    -0.911299568436E+03   -0.12532E-06   -0.21091E-06  3736   0.133E-02
   1 F= -.91129957E+03 E0= -.91129957E+03  d E =-.925162E-19
  in kB      -1.83914     3.25460     0.87741     1.08966    -0.17305     0.75040
  largest force 31.6 meV/Å
point 23
DAV:  14    -0.911299428330E+03    0.22876E-07   -0.12143E-06  3408   0.117E-02
   1 F= -.91129943E+03 E0= -.91129943E+03  d E =-.329274E-18
  in kB      -1.88009     3.24355     0.96033     1.08964    -0.17946     0.69544
  largest force 32.1 meV/Å
point 24
DAV:  13    -0.911299425550E+03   -0.21900E-05   -0.16490E-05  5120   0.323E-02
   1 F= -.91129943E+03 E0= -.91129943E+03  d E =-.240832E-79
  in kB      -1.84737     3.27796     0.99389     1.09426    -0.17589     0.69341
  largest force 17.2 meV/Å
point 25
DAV:  12    -0.911299234392E+03   -0.12259E-05   -0.21824E-05  6040   0.369E-02
   1 F= -.91129923E+03 E0= -.91129923E+03  d E =-.668361E-58
  in kB      -1.87573     3.36782     0.95207     1.21434    -0.01492     0.60983
  largest force 41.6 meV/Å
point 26
DAV:  12    -0.911299630388E+03   -0.15673E-05   -0.18280E-05  5584   0.338E-02
   1 F= -.91129963E+03 E0= -.91129963E+03  d E =-.732294E-44
  in kB      -1.85308     3.27605     0.93587     1.11572    -0.13530     0.68314
  largest force 50.2 meV/Å
point 27
DAV:  10    -0.911299506258E+03   -0.12557E-05   -0.93072E-06  4928   0.321E-02
   1 F= -.91129951E+03 E0= -.91129951E+03  d E =-.541252E-36
  in kB      -1.79611     3.37329     0.97865     1.15999    -0.07852     0.69941
  largest force 15.2 meV/Å
point 28
DAV:  14    -0.911298362322E+03    0.33846E-06   -0.19927E-06  4160   0.166E-02
   1 F= -.91129836E+03 E0= -.91129836E+03  d E =-.124161E-29
  in kB      -1.76522     3.28634     0.84002     1.19934     0.03388     0.59801
  largest force 23.3 meV/Å
point 29
DAV:  14    -0.911299635457E+03    0.12045E-06   -0.18073E-06  4144   0.156E-02
   1 F= -.91129964E+03 E0= -.91129964E+03  d E =-.200601E-28
  in kB      -1.81089     3.35022     0.98793     1.14538    -0.06874     0.66290
  largest force 14.8 meV/Å
point 30
DAV:  14    -0.911299454817E+03   -0.59503E-07   -0.14499E-06  3408   0.129E-02
   1 F= -.91129945E+03 E0= -.91129945E+03  d E =-.452665E-28
  in kB      -1.81764     3.28145     0.87852     1.11421    -0.07982     0.65258
  largest force 37.6 meV/Å
point 31
DAV:  14    -0.911299708606E+03   -0.72308E-07   -0.12244E-06  3320   0.119E-02
   1 F= -.91129971E+03 E0= -.91129971E+03  d E =-.996288E-27
  in kB      -1.85370     3.31795     0.92348     1.16678    -0.03137     0.67948
  largest force 9.1 meV/Å
point 32
DAV:  14    -0.911299644140E+03   -0.92536E-07   -0.15782E-06  3200   0.128E-02
   1 F= -.91129964E+03 E0= -.91129964E+03  d E =-.528097E-26
  in kB      -1.84854     3.28628     0.87888     1.15518    -0.05110     0.68985
  largest force 27.2 meV/Å
point 33
DAV:  14    -0.911299707033E+03   -0.23691E-07   -0.12868E-06  3200   0.117E-02
   1 F= -.91129971E+03 E0= -.91129971E+03  d E =-.126583E-25
  in kB      -1.83353     3.30281     0.90718     1.12832    -0.06277     0.70035
  largest force 20.2 meV/Å
point 34
DAV:  14    -0.911299676161E+03    0.29188E-06   -0.11848E-06  3288   0.113E-02
   1 F= -.91129968E+03 E0= -.91129968E+03  d E =-.368771E-24
  in kB      -1.84715     3.36470     0.95551     1.17786    -0.07615     0.68139
  largest force 13.5 meV/Å
point 35
DAV:  14    -0.911299740237E+03   -0.82655E-07   -0.11680E-06  3208   0.103E-02
   1 F= -.91129974E+03 E0= -.91129974E+03  d E =-.130419E-23
  in kB      -1.83952     3.33022     0.93109     1.14587    -0.08500     0.68662
  largest force 12.9 meV/Å
point 36
DAV:  14    -0.911299739223E+03   -0.49689E-06   -0.57936E-06  4480   0.237E-02
   1 F= -.91129974E+03 E0= -.91129974E+03  d E =-.332888E-68
  in kB      -1.83179     3.34896     0.94340     1.15052    -0.08012     0.68352
  largest force 4.2 meV/Å
point 37
DAV:  14    -0.911299740605E+03   -0.14770E-07   -0.32201E-07  3696   0.498E-03
   1 F= -.91129974E+03 E0= -.91129974E+03  d E =-.850536E-42
  in kB      -1.85731     3.31451     0.91592     1.14683    -0.08583     0.68364
  largest force 3.5 meV/Å
```

The last point's cell, positions and forces are:

```
  volume of cell :      799.65
      direct lattice vectors                 reciprocal lattice vectors
     8.611743900  0.000044200  0.000031600     0.116120354  0.004484870  0.033388606
    -0.375111600  9.712265800 -0.000004600    -0.000000679  0.102962579  0.041148148
    -2.601447200 -3.820855100  9.560656900    -0.000000384  0.000000035  0.104595233

 POSITION                                       TOTAL-FORCE (eV/Angst)
 -----------------------------------------------------------------------------------
      3.65213      3.24230      7.99272        -0.000311      0.000915      0.000492
      0.15260      2.38741      6.78869         0.000035     -0.000063     -0.000467
      3.87166     -0.08858      4.68993        -0.000223     -0.000689      0.000391
      5.99541      4.34628      6.99652        -0.000166     -0.000032     -0.000315
      1.08644      1.29621      4.55342         0.000336     -0.000537     -0.000740
     -1.23236      0.40676      5.72190         0.000502      0.000735     -0.000403
      2.45817      1.04720      6.75412         0.000184      0.000072      0.000263
      4.80443      2.09515      5.76135        -0.000701     -0.000829     -0.000356
      2.50289      3.52748      5.83525        -0.000072      0.000116      0.000390
      0.86263     -1.21939      5.39386        -0.000754     -0.000745      0.000997
      3.73821      5.77000      7.10557         0.000305     -0.000094     -0.000788
      1.08712      4.58680      7.88218         0.000330     -0.000221      0.001352
      5.31656      5.80175      1.60523        -0.000103     -0.000587     -0.000390
      1.92640      4.98442      0.36281        -0.000613      0.000868      0.000831
      2.99970     -1.40661      7.79299        -0.000084      0.000449     -0.000271
      7.73990      6.79945      0.73578         0.000471      0.000071     -0.000508
      0.53344     -0.05236      7.76779        -0.000218      0.001170      0.000558
     -1.91855     -0.77197      8.64743        -0.000157      0.000482     -0.000047
      4.16878      3.50353      0.36778        -0.000879      0.000225     -0.000287
      3.96144      0.67394      9.09838         0.000284     -0.000104     -0.000295
      1.71096      2.22040      9.02240        -0.000027      0.000292     -0.000549
      0.05813     -2.54550      8.61876         0.000085      0.000165     -0.000834
      5.50974      8.29874      0.69890         0.000128     -0.000925      0.002002
      2.82412      7.20413      1.46133         0.000634     -0.000104      0.001727
      4.41563      4.60655      4.80304        -0.000359     -0.000397     -0.000023
      0.97702      3.82589      3.54146         0.000245     -0.000530      0.000129
      4.64583      1.07318      1.66122        -0.001868     -0.000311     -0.000798
      6.84051      5.57666      3.86766         0.000133     -0.000315      0.000023
      2.15983      2.53044      1.38635        -0.000027     -0.000159     -0.000095
     -0.32537      1.94210      2.22035         0.000306     -0.000547      0.000046
      3.11825      2.31180      3.57907         0.000266      0.000005     -0.000432
      5.51203      3.29779      2.74203         0.000796     -0.000933      0.000966
      3.35326      4.82920      2.64755         0.000079     -0.000819     -0.000071
      1.63498      0.09254      2.26267        -0.000472     -0.001064     -0.000102
      4.64667      7.08879      3.82688         0.000318      0.000790     -0.000567
      1.98465      5.96055      4.71732        -0.000691     -0.000176     -0.000833
     -1.40445      3.07892      4.75088        -0.000637      0.000015      0.000928
     -2.33659      1.82234      7.99618        -0.000309     -0.000310     -0.000369
      3.42142      1.41025      5.20322        -0.000918     -0.000884     -0.002176
      0.36834      0.36344      5.96257         0.000370      0.000057      0.000207
      1.54325      3.09204      7.37634         0.000123      0.000493      0.000497
      4.31010      4.33173      6.64484         0.000082      0.000426     -0.000107
      2.52721      0.04266      8.34521         0.001022      0.000259      0.001765
     -0.37792     -0.93282      9.13600        -0.001023      0.000817     -0.000035
      3.29839      5.69509      1.00268         0.000731      0.000817      0.000292
      6.05174      6.84666      0.24972         0.000296      0.000443     -0.001832
      4.18884      2.61166      2.02153         0.001030      0.000735     -0.000601
      1.24991      1.69790      2.77406        -0.000754     -0.000111     -0.000032
      2.40402      4.45223      4.21308        -0.000340     -0.001135      0.000597
      5.16794      5.59602      3.42931        -0.000396     -0.000362      0.001115
      3.11899      9.22242      0.46692         0.003285     -0.000500      0.001223
      1.35810      6.64104      6.86449        -0.000848     -0.000221     -0.000807
      2.26034      7.99806      3.64873         0.001499      0.001072     -0.000920
      0.14038      5.33723      2.13552        -0.000138      0.001098     -0.000768
      7.39536      3.20987      0.89891         0.000056     -0.000890     -0.000559
     -1.50974      5.78571      7.78539         0.000985      0.000948     -0.001375
      0.15348      8.33096      1.50410        -0.000831     -0.000127      0.001573
     -0.67612      7.05309      4.63227        -0.000154      0.000471      0.000360
      5.46170     -1.75944      6.47581        -0.000259      0.000122      0.000064
      6.38747     -0.29630      3.02330        -0.000586      0.000596     -0.000035
 -----------------------------------------------------------------------------------
    total drift:                               -0.000451      0.003056     -0.005080
```

Strain 3 is ε₃ = 1%.

```
point 1
DAV:  13    -0.911263488187E+03   -0.24700E-05   -0.22472E-05  5528   0.369E-02
   1 F= -.91126349E+03 E0= -.91126349E+03  d E =-.130598E-51
  in kB     -18.03140   -17.15993   -32.44031    -1.01920     2.03517    -0.43732
  largest force 153.7 meV/Å
point 2
DAV:  14    -0.911280145519E+03   -0.11690E-05   -0.10757E-05  4848   0.266E-02
   1 F= -.91128015E+03 E0= -.91128015E+03  d E =-.364227E-34
  in kB     -14.35655   -16.24107   -23.12054    -1.69313     2.97853    -0.17310
  largest force 54.9 meV/Å
point 3
DAV:  13    -0.911279458439E+03   -0.24352E-05   -0.24939E-05  5656   0.343E-02
   1 F= -.91127946E+03 E0= -.91127946E+03  d E =-.113820E-30
  in kB     -13.93933   -15.94909   -23.56136    -1.93067     2.52504     0.15888
  largest force 53.0 meV/Å
point 4
DAV:  12    -0.911283764601E+03   -0.20063E-05   -0.26447E-05  5904   0.350E-02
   1 F= -.91128376E+03 E0= -.91128376E+03  d E =-.128276E-27
  in kB     -14.49122   -15.77436   -24.69670    -1.78873     2.48854    -0.18701
  largest force 17.6 meV/Å
point 5
DAV:  14    -0.911282687612E+03    0.19587E-07   -0.38384E-06  4152   0.189E-02
   1 F= -.91128269E+03 E0= -.91128269E+03  d E =-.289536E-24
  in kB     -14.61103   -16.08739   -24.85660    -1.79215     2.67589    -0.01433
  largest force 21.6 meV/Å
point 6
DAV:  13    -0.911282685794E+03   -0.25356E-05   -0.18367E-05  5288   0.317E-02
   1 F= -.91128269E+03 E0= -.91128269E+03  d E =-.832051E-50
  in kB     -14.58052   -16.05128   -24.82532    -1.78609     2.68444    -0.01471
  largest force 17.7 meV/Å
point 7
DAV:  14    -0.911275750322E+03   -0.18969E-05   -0.19017E-05  5728   0.309E-02
   1 F= -.91127575E+03 E0= -.91127575E+03  d E =-.327480E-31
  in kB     -14.74330   -16.12235   -24.23589    -1.86801     2.29687    -0.39156
  largest force 61.5 meV/Å
point 8
DAV:  13    -0.911284010140E+03   -0.17764E-05   -0.19584E-05  5472   0.313E-02
   1 F= -.91128401E+03 E0= -.91128401E+03  d E =-.408587E-24
  in kB     -14.50138   -15.87139   -24.43491    -1.78445     2.64033    -0.13267
  largest force 10.4 meV/Å
point 9
DAV:  11    -0.911283676793E+03   -0.22844E-06   -0.93810E-06  5008   0.308E-02
   1 F= -.91128368E+03 E0= -.91128368E+03  d E =-.524084E-21
  in kB     -14.40550   -15.97562   -24.41322    -1.79813     2.55865    -0.08986
  largest force 21.3 meV/Å
point 10
DAV:  14    -0.911284071189E+03   -0.10563E-06   -0.15944E-06  3800   0.137E-02
   1 F= -.91128407E+03 E0= -.91128407E+03  d E =-.187375E-19
  in kB     -14.56873   -15.91380   -24.49542    -1.76516     2.60731    -0.14838
  largest force 9.4 meV/Å
point 11
DAV:  14    -0.911283924148E+03   -0.11628E-06   -0.14783E-06  3496   0.113E-02
   1 F= -.91128392E+03 E0= -.91128392E+03  d E =-.159543E-18
  in kB     -14.59113   -16.04053   -24.52047    -1.77807     2.51259    -0.13679
  largest force 17.4 meV/Å
point 12
DAV:  14    -0.911284017404E+03    0.73022E-07   -0.11226E-06  3256   0.114E-02
   1 F= -.91128402E+03 E0= -.91128402E+03  d E =-.624145E-18
  in kB     -14.55931   -16.03246   -24.50513    -1.79583     2.51022    -0.13862
  largest force 12.0 meV/Å
point 13
DAV:  14    -0.911283963511E+03    0.21185E-06   -0.12586E-06  3608   0.131E-02
   1 F= -.91128396E+03 E0= -.91128396E+03  d E =-.338438E-17
  in kB     -14.51514   -15.90426   -24.38174    -1.79366     2.64163    -0.17488
  largest force 14.5 meV/Å
point 14
DAV:  14    -0.911284066324E+03   -0.91444E-07   -0.14624E-06  3456   0.119E-02
   1 F= -.91128407E+03 E0= -.91128407E+03  d E =-.105974E-16
  in kB     -14.50080   -15.94841   -24.46033    -1.81609     2.58609    -0.11859
  largest force 9.1 meV/Å
point 15
DAV:  13    -0.911284065622E+03   -0.26992E-05   -0.15372E-05  5088   0.313E-02
   1 F= -.91128407E+03 E0= -.91128407E+03  d E =-.106303E-51
  in kB     -14.48454   -15.92505   -24.44480    -1.81097     2.59415    -0.11796
  largest force 6.5 meV/Å
point 16
DAV:  10    -0.911283888432E+03   -0.16690E-05   -0.20727E-05  6056   0.337E-02
   1 F= -.91128389E+03 E0= -.91128389E+03  d E =-.505473E-39
  in kB     -14.67071   -15.95292   -24.51834    -1.72761     2.65499    -0.18402
  largest force 16.0 meV/Å
point 17
DAV:  10    -0.911284093600E+03   -0.11025E-05   -0.17035E-05  5968   0.297E-02
   1 F= -.91128409E+03 E0= -.91128409E+03  d E =-.414212E-32
  in kB     -14.54071   -15.94317   -24.47686    -1.77861     2.59345    -0.14406
  largest force 7.5 meV/Å
point 18
DAV:  10    -0.911283977621E+03    0.13664E-05   -0.22003E-05  5664   0.313E-02
   1 F= -.91128398E+03 E0= -.91128398E+03  d E =-.997700E-28
  in kB     -14.52340   -16.01319   -24.53628    -1.82024     2.54503    -0.08100
  largest force 22.7 meV/Å
point 19
DAV:  14    -0.911284051984E+03   -0.42026E-07   -0.20149E-06  3224   0.150E-02
   1 F= -.91128405E+03 E0= -.91128405E+03  d E =-.514567E-24
  in kB     -14.55194   -15.92690   -24.49976    -1.78266     2.60475    -0.13382
  largest force 27.2 meV/Å
point 20
DAV:  14    -0.911283986670E+03    0.15357E-06   -0.13776E-06  3336   0.121E-02
   1 F= -.91128399E+03 E0= -.91128399E+03  d E =-.453780E-22
  in kB     -14.50119   -15.93404   -24.42231    -1.78272     2.57302    -0.14632
  largest force 12.6 meV/Å
point 21
DAV:  14    -0.911284068273E+03   -0.13519E-06   -0.15784E-06  3424   0.117E-02
   1 F= -.91128407E+03 E0= -.91128407E+03  d E =-.282888E-21
  in kB     -14.53769   -15.95889   -24.49727    -1.80127     2.56971    -0.11392
  largest force 13.1 meV/Å
point 22
DAV:  13    -0.911284067034E+03   -0.25667E-05   -0.15909E-05  5152   0.313E-02
   1 F= -.91128407E+03 E0= -.91128407E+03  d E =-.995018E-59
  in kB     -14.53208   -15.94614   -24.48766    -1.79531     2.57534    -0.11437
  largest force 4.3 meV/Å
point 23
DAV:  10    -0.911283962050E+03   -0.14403E-05   -0.15422E-05  5824   0.318E-02
   1 F= -.91128396E+03 E0= -.91128396E+03  d E =-.105184E-44
  in kB     -14.60226   -15.94387   -24.46504    -1.76821     2.61544    -0.18161
  largest force 18.8 meV/Å
point 24
DAV:  11    -0.911284076773E+03   -0.15828E-05   -0.16737E-05  5824   0.254E-02
   1 F= -.91128408E+03 E0= -.91128408E+03  d E =-.767639E-35
  in kB     -14.51205   -15.94967   -24.47726    -1.76764     2.58505    -0.12166
  largest force 25.2 meV/Å
point 25
DAV:  12    -0.911283684937E+03   -0.46064E-06   -0.42294E-06  4392   0.243E-02
   1 F= -.91128368E+03 E0= -.91128368E+03  d E =-.187263E-28
  in kB     -14.58227   -16.00571   -24.53929    -1.83141     2.56809    -0.10247
  largest force 30.9 meV/Å
point 26
DAV:  14    -0.911284079654E+03    0.30828E-06   -0.14445E-06  3792   0.144E-02
   1 F= -.91128408E+03 E0= -.91128408E+03  d E =-.845104E-24
  in kB     -14.53091   -15.93551   -24.47189    -1.77793     2.59398    -0.13796
  largest force 12.4 meV/Å
point 27
DAV:  14    -0.911284020005E+03   -0.15357E-06   -0.13372E-06  3296   0.101E-02
   1 F= -.91128402E+03 E0= -.91128402E+03  d E =-.250347E-21
  in kB     -14.57778   -15.95003   -24.50792    -1.78765     2.56537    -0.14323
  largest force 12.2 meV/Å
point 28
DAV:  14    -0.911284022086E+03   -0.55952E-07   -0.10641E-06  3200   0.100E-02
   1 F= -.91128402E+03 E0= -.91128402E+03  d E =-.673967E-20
  in kB     -14.62990   -15.95059   -24.55567    -1.76680     2.58614    -0.13018
  largest force 5.5 meV/Å
point 29
DAV:  14    -0.911283931591E+03   -0.10821E-06   -0.13756E-06  3456   0.113E-02
   1 F= -.91128393E+03 E0= -.91128393E+03  d E =-.496169E-19
  in kB     -14.50058   -15.92541   -24.53634    -1.74681     2.61262    -0.09811
  largest force 13.0 meV/Å
point 30
DAV:  14    -0.911284047501E+03   -0.13427E-06   -0.13599E-06  3248   0.110E-02
   1 F= -.91128405E+03 E0= -.91128405E+03  d E =-.250757E-18
  in kB     -14.57061   -15.91421   -24.51359    -1.74409     2.61887    -0.14796
  largest force 12.2 meV/Å
point 31
DAV:  14    -0.911284006687E+03    0.29655E-06   -0.12200E-06  3224   0.119E-02
   1 F= -.91128401E+03 E0= -.91128401E+03  d E =-.405842E-18
  in kB     -14.54479   -16.01268   -24.44710    -1.85316     2.54811    -0.12922
  largest force 11.3 meV/Å
point 32
DAV:  14    -0.911284066168E+03    0.15739E-06   -0.13843E-06  3208   0.137E-02
   1 F= -.91128407E+03 E0= -.91128407E+03  d E =-.190231E-17
  in kB     -14.53348   -15.97607   -24.48669    -1.78950     2.58943    -0.12202
  largest force 7.3 meV/Å
point 33
DAV:  14    -0.911284065352E+03   -0.43519E-06   -0.57239E-06  4472   0.232E-02
   1 F= -.91128407E+03 E0= -.91128407E+03  d E =-.346092E-50
  in kB     -14.52821   -15.96258   -24.48018    -1.78576     2.59513    -0.11907
  largest force 6.1 meV/Å
point 34
DAV:  14    -0.911283880626E+03   -0.10370E-06   -0.16775E-06  3880   0.125E-02
   1 F= -.91128388E+03 E0= -.91128388E+03  d E =-.374009E-34
  in kB     -14.63298   -15.94608   -24.51176    -1.76787     2.59872    -0.17423
  largest force 13.3 meV/Å
point 35
DAV:  14    -0.911284090728E+03   -0.15023E-06   -0.18485E-06  3560   0.120E-02
   1 F= -.91128409E+03 E0= -.91128409E+03  d E =-.748290E-26
  in kB     -14.56607   -15.97719   -24.50194    -1.77267     2.61216    -0.12940
  largest force 27.8 meV/Å
point 36
DAV:  14    -0.911284068477E+03   -0.12957E-06   -0.13663E-06  3200   0.102E-02
   1 F= -.91128407E+03 E0= -.91128407E+03  d E =-.594119E-22
  in kB     -14.58649   -15.99253   -24.51493    -1.76667     2.60056    -0.14161
  largest force 30.7 meV/Å
point 37
DAV:  14    -0.911284066228E+03   -0.41793E-07   -0.10230E-06  3200   0.105E-02
   1 F= -.91128407E+03 E0= -.91128407E+03  d E =-.103404E-19
  in kB     -14.53386   -15.97554   -24.48426    -1.79074     2.58892    -0.12155
  largest force 7.6 meV/Å
point 38
DAV:  14    -0.911284066582E+03   -0.84547E-08   -0.10685E-07  3128   0.312E-03
   1 F= -.91128407E+03 E0= -.91128407E+03  d E =-.239136E-18
  in kB     -14.54475   -15.98649   -24.49629    -1.79053     2.58880    -0.12113
  largest force 4.4 meV/Å
```

The last point's cell, positions and forces are:

```
  volume of cell :      815.80
      direct lattice vectors                 reciprocal lattice vectors
     8.611743900  0.000044600  0.000031900     0.116120354  0.004440021  0.033058026
    -0.375111600  9.810369500 -0.000004600    -0.000000679  0.101932953  0.040740741
    -2.601447200 -3.859449600  9.656263500    -0.000000384  0.000000034  0.103559636

 POSITION                                       TOTAL-FORCE (eV/Angst)
 -----------------------------------------------------------------------------------
      3.65488      3.28545      8.07627         0.000509     -0.000563     -0.000921
      0.17626      2.40674      6.86079         0.000610     -0.001101     -0.000182
      3.84805     -0.07391      4.72897        -0.000895      0.000166     -0.002560
      5.99247      4.39864      7.06117         0.000098      0.000227     -0.000376
      1.12801      1.30422      4.61203        -0.000092     -0.000885      0.000710
     -1.20648      0.43184      5.77678        -0.000017     -0.000809      0.001115
      2.46582      1.05280      6.83031         0.000582     -0.001311      0.000330
      4.78003      2.11698      5.80548         0.000933     -0.001454     -0.000902
      2.50551      3.56778      5.89472         0.000581     -0.000387     -0.000305
      0.84831     -1.22885      5.45237         0.000135     -0.000291     -0.000277
      3.73318      5.81142      7.14747        -0.000283     -0.000356      0.001460
      1.08801      4.61665      7.95847        -0.001574      0.000278     -0.002402
      5.31576      5.87226      1.62428         0.000850      0.001387      0.000075
      1.93697      5.03757      0.38531         0.002601     -0.000678     -0.001735
      2.98576     -1.41260      7.86513         0.000218      0.000074      0.000427
      7.73447      6.87641      0.75100        -0.000225     -0.000673      0.000392
      0.53222     -0.05862      7.84548         0.000474     -0.001393     -0.000292
     -1.90346     -0.76910      8.74778         0.000136     -0.000547     -0.001974
      4.16262      3.52563      0.36127         0.000218     -0.000145     -0.000617
      3.95523      0.65019      9.20204        -0.000106      0.000567      0.000189
      1.71478      2.24727      9.11995        -0.000311     -0.000668      0.000789
      0.04244     -2.57312      8.69974         0.000125      0.000142      0.001709
      5.50310      8.36919      0.70295        -0.000862      0.000048     -0.001644
      2.82369      7.27139      1.47345        -0.003511     -0.000070     -0.002689
      4.42744      4.65199      4.84380        -0.000818     -0.000080     -0.000258
      0.99376      3.87087      3.58013        -0.001468      0.001051     -0.000182
      4.63244      1.08942      1.66388         0.000936     -0.000301      0.001600
      6.84093      5.65355      3.89358        -0.000294      0.000715      0.000266
      2.16232      2.54051      1.39611        -0.000288      0.000822     -0.000013
     -0.30649      1.98662      2.26398        -0.000192      0.001046      0.000901
      3.12080      2.33531      3.60116         0.000015      0.000321      0.000278
      5.50576      3.31966      2.74777        -0.000840      0.002435      0.000033
      3.35774      4.89213      2.67961        -0.001095      0.001183      0.000392
      1.60610      0.09508      2.29894         0.000544     -0.000145     -0.002408
      4.63752      7.14869      3.86735        -0.001581     -0.000522     -0.000877
      1.98578      6.00627      4.76380         0.000696     -0.000748      0.001779
     -1.40458      3.12425      4.79808        -0.000242      0.001034      0.000867
     -2.33457      1.83771      8.07685         0.000898      0.000184      0.000317
      3.39757      1.42502      5.24487         0.000971      0.000396      0.001612
      0.39076      0.36389      6.02678         0.000011      0.002048      0.000579
      1.55699      3.12252      7.45733         0.002060      0.000017      0.001133
      4.30625      4.36971      6.69852         0.000072      0.000379     -0.000211
      2.52505      0.04022      8.42349        -0.000354     -0.002756     -0.000766
     -0.36281     -0.95598      9.22955         0.000926      0.000439      0.002082
      3.30299      5.75949      1.02182         0.000793      0.002011      0.001237
      6.04587      6.91963      0.25081         0.000598      0.000482      0.001011
      4.18384      2.63273      2.02634         0.000991     -0.001664     -0.000376
      1.26772      1.71006      2.80919        -0.000327      0.001730     -0.000504
      2.41342      4.49901      4.25891        -0.000002     -0.000971     -0.000387
      5.16167      5.66123      3.45941        -0.000398      0.000304     -0.000053
      3.11779      9.30683      0.46355        -0.001485      0.000000      0.001859
      1.35881      6.69623      6.93066        -0.002569     -0.002306     -0.000963
      2.25699      8.06839      3.68824         0.003535      0.000883     -0.000395
      0.14132      5.39090      2.15939        -0.000669     -0.000031     -0.001370
      7.40946      3.24817      0.92589         0.001077     -0.000015      0.001504
     -1.51422      5.84761      7.85375        -0.002375     -0.000289      0.001092
      0.14112      8.41275      1.53838         0.001226      0.001476     -0.001954
     -0.67841      7.13528      4.67198         0.000457     -0.000354      0.001633
      5.45428     -1.77959      6.55991        -0.000582      0.000498      0.000154
      6.35638     -0.28990      3.04921        -0.000423     -0.000827      0.000067
 -----------------------------------------------------------------------------------
    total drift:                               -0.005898     -0.000202     -0.001342
```

Strain 3 reversed is ε₃ = −1%.

```
point 1
DAV:  13    -0.911260015965E+03   -0.24490E-05   -0.19183E-05  5168   0.345E-02
   1 F= -.91126002E+03 E0= -.91126002E+03  d E =-.323367E-98
  in kB       3.15328     2.32191    18.64024     1.13644    -2.50088     0.37616
  largest force 166.8 meV/Å
point 2
DAV:  13    -0.911278109257E+03   -0.17611E-05   -0.29154E-05  5736   0.372E-02
   1 F= -.91127811E+03 E0= -.91127811E+03  d E =-.354674E-58
  in kB      -0.72604     0.62766     8.13586     1.67481    -3.32027     0.20568
  largest force 67.2 meV/Å
point 3
DAV:  14    -0.911276082411E+03   -0.12294E-05   -0.14416E-05  5152   0.278E-02
   1 F= -.91127608E+03 E0= -.91127608E+03  d E =-.133411E-33
  in kB      -1.10965     0.85787     8.58736     1.91061    -2.50134     0.01396
  largest force 74.1 meV/Å
point 4
DAV:  13    -0.911281528765E+03   -0.93263E-06   -0.23460E-05  5408   0.367E-02
   1 F= -.91128153E+03 E0= -.91128153E+03  d E =-.441398E-31
  in kB      -0.27666     1.02295     9.36540     1.62807    -2.88667     0.25718
  largest force 15.9 meV/Å
point 5
DAV:  14    -0.911281571283E+03   -0.59474E-07   -0.25630E-06  4160   0.185E-02
   1 F= -.91128157E+03 E0= -.91128157E+03  d E =-.394469E-26
  in kB      -0.46700     1.13443     9.50118     1.91679    -2.71096     0.16474
  largest force 26.3 meV/Å
point 6
DAV:  14    -0.911282117585E+03    0.17953E-06   -0.23037E-06  4152   0.176E-02
   1 F= -.91128212E+03 E0= -.91128212E+03  d E =-.948702E-24
  in kB      -0.40973     0.94213     9.45736     1.80794    -2.70230     0.24904
  largest force 13.7 meV/Å
point 7
DAV:  14    -0.911282101346E+03   -0.16612E-06   -0.22002E-06  4016   0.142E-02
   1 F= -.91128210E+03 E0= -.91128210E+03  d E =-.662288E-22
  in kB      -0.44632     0.84551     9.48083     1.72392    -2.75975     0.25499
  largest force 14.8 meV/Å
point 8
DAV:  14    -0.911282269561E+03   -0.12729E-06   -0.16245E-06  3768   0.117E-02
   1 F= -.91128227E+03 E0= -.91128227E+03  d E =-.121924E-20
  in kB      -0.40713     0.94180     9.57576     1.81624    -2.75209     0.21776
  largest force 8.7 meV/Å
point 9
DAV:  14    -0.911282173189E+03    0.28274E-07   -0.14700E-06  3280   0.126E-02
   1 F= -.91128217E+03 E0= -.91128217E+03  d E =-.816423E-19
  in kB      -0.36563     0.83198     9.57344     1.71653    -2.73506     0.29191
  largest force 11.7 meV/Å
point 10
DAV:  14    -0.911282180409E+03   -0.77591E-07   -0.17276E-06  3272   0.132E-02
   1 F= -.91128218E+03 E0= -.91128218E+03  d E =-.100227E-18
  in kB      -0.41212     0.87456     9.56065     1.75660    -2.70024     0.23752
  largest force 23.6 meV/Å
point 11
DAV:  14    -0.911282208346E+03    0.12433E-05   -0.16877E-06  3480   0.167E-02
   1 F= -.91128221E+03 E0= -.91128221E+03  d E =-.331028E-18
  in kB      -0.46966     0.93833     9.51286     1.86760    -2.72747     0.17360
  largest force 12.4 meV/Å
point 12
DAV:  14    -0.911282244864E+03   -0.56840E-07   -0.15954E-06  3696   0.129E-02
   1 F= -.91128224E+03 E0= -.91128224E+03  d E =-.703849E-17
  in kB      -0.40463     0.85879     9.56114     1.70995    -2.77463     0.27212
  largest force 12.4 meV/Å
point 13
DAV:  13    -0.911282242725E+03   -0.25975E-05   -0.17941E-05  5176   0.329E-02
   1 F= -.91128224E+03 E0= -.91128224E+03  d E =-.391329E-54
  in kB      -0.37861     0.88780     9.58607     1.71512    -2.76699     0.26966
  largest force 9.4 meV/Å
point 14
DAV:  12    -0.911281929602E+03   -0.30216E-06   -0.51496E-06  4544   0.254E-02
   1 F= -.91128193E+03 E0= -.91128193E+03  d E =-.106192E-41
  in kB      -0.52629     0.95979     9.50328     1.88157    -2.72228     0.15839
  largest force 22.5 meV/Å
point 15
DAV:  12    -0.911282322289E+03   -0.84106E-06   -0.82352E-06  4888   0.270E-02
   1 F= -.91128232E+03 E0= -.91128232E+03  d E =-.136042E-35
  in kB      -0.44917     0.90327     9.55384     1.79956    -2.70593     0.23369
  largest force 32.2 meV/Å
point 16
DAV:  11    -0.911282179735E+03   -0.41188E-06   -0.75445E-06  4840   0.212E-02
   1 F= -.91128218E+03 E0= -.91128218E+03  d E =-.881848E-33
  in kB      -0.52007     0.94656     9.55297     1.88103    -2.64566     0.19312
  largest force 13.5 meV/Å
point 17
DAV:  14    -0.911282305799E+03   -0.47308E-07   -0.12134E-06  3376   0.108E-02
   1 F= -.91128231E+03 E0= -.91128231E+03  d E =-.953886E-29
  in kB      -0.44139     0.90402     9.53173     1.73306    -2.75216     0.25111
  largest force 6.9 meV/Å
point 18
DAV:  14    -0.911282250118E+03   -0.14085E-06   -0.16371E-06  3504   0.114E-02
   1 F= -.91128225E+03 E0= -.91128225E+03  d E =-.138631E-24
  in kB      -0.43645     0.86448     9.51925     1.76241    -2.73477     0.24323
  largest force 13.1 meV/Å
point 19
DAV:  14    -0.911282289942E+03   -0.11975E-06   -0.15680E-06  3368   0.118E-02
   1 F= -.91128229E+03 E0= -.91128229E+03  d E =-.184480E-20
  in kB      -0.37772     0.88993     9.59584     1.79655    -2.74384     0.24210
  largest force 15.4 meV/Å
point 20
DAV:  14    -0.911281986705E+03   -0.19427E-07   -0.21720E-06  3464   0.132E-02
   1 F= -.91128199E+03 E0= -.91128199E+03  d E =-.559251E-19
  in kB      -0.40352     0.91626     9.59282     1.81175    -2.77191     0.22680
  largest force 8.2 meV/Å
point 21
DAV:  14    -0.911282275036E+03    0.50713E-07   -0.14352E-06  3304   0.118E-02
   1 F= -.91128228E+03 E0= -.91128228E+03  d E =-.175321E-18
  in kB      -0.38117     0.90681     9.57266     1.78760    -2.76346     0.24495
  largest force 6.1 meV/Å
point 22
DAV:  14    -0.911281970327E+03    0.24730E-06   -0.15720E-06  3520   0.137E-02
   1 F= -.91128197E+03 E0= -.91128197E+03  d E =-.101564E-17
  in kB      -0.43289     0.94653     9.50345     1.80603    -2.73094     0.27181
  largest force 9.8 meV/Å
point 23
DAV:  14    -0.911282254268E+03    0.15189E-06   -0.13055E-06  3248   0.133E-02
   1 F= -.91128225E+03 E0= -.91128225E+03  d E =-.367558E-17
  in kB      -0.40683     0.93169     9.54798     1.79447    -2.75252     0.25167
  largest force 10.4 meV/Å
point 24
DAV:  14    -0.911282184961E+03   -0.63403E-07   -0.12873E-06  3200   0.117E-02
   1 F= -.91128218E+03 E0= -.91128218E+03  d E =-.129739E-16
  in kB      -0.43985     0.94435     9.49826     1.78855    -2.72427     0.27703
  largest force 14.3 meV/Å
point 25
DAV:  14    -0.911282263096E+03   -0.84357E-07   -0.11272E-06  3104   0.104E-02
   1 F= -.91128226E+03 E0= -.91128226E+03  d E =-.417683E-16
  in kB      -0.38776     0.93124     9.57166     1.79064    -2.73749     0.26929
  largest force 9.6 meV/Å
point 26
DAV:  14    -0.911282317575E+03    0.34968E-07   -0.12640E-06  3392   0.129E-02
   1 F= -.91128232E+03 E0= -.91128232E+03  d E =-.611533E-16
  in kB      -0.46208     0.95038     9.50555     1.79127    -2.73279     0.23036
  largest force 10.7 meV/Å
point 27
DAV:  14    -0.911282309148E+03   -0.51747E-07   -0.11217E-06  3320   0.100E-02
   1 F= -.91128231E+03 E0= -.91128231E+03  d E =-.225248E-15
  in kB      -0.42326     0.89395     9.50024     1.78852    -2.71931     0.27909
  largest force 10.4 meV/Å
point 28
DAV:  14    -0.911282320301E+03    0.54250E-07   -0.11691E-06  3200   0.122E-02
   1 F= -.91128232E+03 E0= -.91128232E+03  d E =-.431884E-15
  in kB      -0.41275     0.92851     9.57888     1.79065    -2.71993     0.24114
  largest force 6.8 meV/Å
point 29
DAV:  14    -0.911282313878E+03   -0.89989E-07   -0.13161E-06  3384   0.113E-02
   1 F= -.91128231E+03 E0= -.91128231E+03  d E =-.951461E-15
  in kB      -0.45310     0.89292     9.49212     1.76302    -2.74323     0.24081
  largest force 6.8 meV/Å
point 30
DAV:  14    -0.911282321311E+03   -0.10598E-06   -0.12499E-06  3256   0.988E-03
   1 F= -.91128232E+03 E0= -.91128232E+03  d E =-.801344E-15
  in kB      -0.45094     0.91932     9.51306     1.80786    -2.71426     0.23882
  largest force 7.2 meV/Å
point 31
DAV:  13    -0.911282319185E+03   -0.26099E-05   -0.17598E-05  5192   0.330E-02
   1 F= -.91128232E+03 E0= -.91128232E+03  d E =-.707571E-65
  in kB      -0.41602     0.95755     9.54872     1.81290    -2.70674     0.23683
  largest force 5.0 meV/Å
point 32
DAV:  11    -0.911282287614E+03   -0.89772E-06   -0.13600E-05  5224   0.303E-02
   1 F= -.91128229E+03 E0= -.91128229E+03  d E =-.209432E-40
  in kB      -0.51194     0.83832     9.48721     1.76037    -2.72767     0.23814
  largest force 44.7 meV/Å
point 33
DAV:  12    -0.911282301737E+03   -0.16272E-06   -0.78617E-06  4576   0.210E-02
   1 F= -.91128230E+03 E0= -.91128230E+03  d E =-.311068E-33
  in kB      -0.45468     0.88514     9.53211     1.79289    -2.70728     0.24272
  largest force 28.3 meV/Å
point 34
DAV:  11    -0.911281813690E+03    0.17793E-05   -0.20675E-05  5400   0.432E-02
   1 F= -.91128181E+03 E0= -.91128181E+03  d E =-.429089E-30
  in kB      -0.42445     0.94845     9.52123     1.81903    -2.75863     0.23361
  largest force 33.1 meV/Å
point 35
DAV:  14    -0.911282350789E+03    0.28405E-07   -0.17998E-06  4024   0.141E-02
   1 F= -.91128235E+03 E0= -.91128235E+03  d E =-.174072E-25
  in kB      -0.43046     0.89891     9.52746     1.79156    -2.69899     0.25766
  largest force 13.8 meV/Å
point 36
DAV:  14    -0.911282239369E+03   -0.52678E-08   -0.14326E-06  3208   0.123E-02
   1 F= -.91128224E+03 E0= -.91128224E+03  d E =-.193091E-23
  in kB      -0.37961     0.97359     9.55747     1.80539    -2.70466     0.26042
  largest force 9.4 meV/Å
point 37
DAV:  14    -0.911282328340E+03   -0.51587E-07   -0.88737E-07  3184   0.904E-03
   1 F= -.91128233E+03 E0= -.91128233E+03  d E =-.266463E-21
  in kB      -0.43006     0.90371     9.52983     1.78733    -2.70353     0.25235
  largest force 13.1 meV/Å
point 38
DAV:  14    -0.911282221292E+03    0.47887E-06   -0.15121E-06  3312   0.132E-02
   1 F= -.91128222E+03 E0= -.91128222E+03  d E =-.115824E-19
  in kB      -0.43210     0.91465     9.63444     1.78737    -2.73854     0.20204
  largest force 13.0 meV/Å
point 39
DAV:  14    -0.911282319611E+03   -0.74957E-07   -0.13090E-06  3200   0.108E-02
   1 F= -.91128232E+03 E0= -.91128232E+03  d E =-.801061E-19
  in kB      -0.42626     0.89224     9.57211     1.77923    -2.75718     0.22525
  largest force 23.4 meV/Å
point 40
DAV:  14    -0.911282140055E+03    0.47858E-06   -0.14260E-06  3416   0.136E-02
   1 F= -.91128214E+03 E0= -.91128214E+03  d E =-.590944E-19
  in kB      -0.38391     0.92612     9.45894     1.77912    -2.72417     0.28706
  largest force 17.1 meV/Å
point 41
DAV:  14    -0.911282345601E+03    0.39642E-06   -0.10985E-06  3344   0.109E-02
   1 F= -.91128235E+03 E0= -.91128235E+03  d E =-.120046E-17
  in kB      -0.40903     0.93114     9.57430     1.80297    -2.71678     0.24406
  largest force 9.4 meV/Å
point 42
DAV:  14    -0.911282337105E+03   -0.59299E-07   -0.10589E-06  3016   0.108E-02
   1 F= -.91128234E+03 E0= -.91128234E+03  d E =-.213183E-17
  in kB      -0.40210     0.95464     9.55111     1.81395    -2.68631     0.26116
  largest force 34.3 meV/Å
point 43
DAV:  14    -0.911282325364E+03    0.93947E-07   -0.15687E-06  3200   0.129E-02
   1 F= -.91128233E+03 E0= -.91128233E+03  d E =-.522553E-17
  in kB      -0.41052     0.88091     9.52422     1.74608    -2.77129     0.25557
  largest force 28.5 meV/Å
point 44
DAV:  14    -0.911282286971E+03   -0.53202E-07   -0.15416E-06  3448   0.139E-02
   1 F= -.91128229E+03 E0= -.91128229E+03  d E =-.115151E-16
  in kB      -0.46878     0.92029     9.54028     1.78503    -2.70993     0.19923
  largest force 19.9 meV/Å
point 45
DAV:  14    -0.911282285469E+03   -0.97792E-06   -0.64914E-06  4536   0.242E-02
   1 F= -.91128229E+03 E0= -.91128229E+03  d E =-.575850E-50
  in kB      -0.46837     0.92993     9.54810     1.78950    -2.70594     0.19644
  largest force 6.8 meV/Å
point 46
DAV:  14    -0.911282185840E+03    0.14220E-06   -0.21045E-06  3776   0.132E-02
   1 F= -.91128219E+03 E0= -.91128219E+03  d E =-.424685E-35
  in kB      -0.41088     0.78525     9.47151     1.75620    -2.77587     0.31222
  largest force 18.9 meV/Å
point 47
DAV:  14    -0.911282342265E+03    0.56985E-07   -0.15810E-06  3632   0.127E-02
   1 F= -.91128234E+03 E0= -.91128234E+03  d E =-.875100E-29
  in kB      -0.48256     0.89115     9.50412     1.82603    -2.69020     0.23415
  largest force 14.3 meV/Å
point 48
DAV:  14    -0.911282235709E+03    0.14210E-05   -0.12649E-06  3320   0.136E-02
   1 F= -.91128224E+03 E0= -.91128224E+03  d E =-.124580E-24
  in kB      -0.47481     0.92038     9.58771     1.77040    -2.73933     0.19409
  largest force 18.1 meV/Å
point 49
DAV:  14    -0.911282291342E+03    0.38068E-07   -0.12698E-06  3592   0.133E-02
   1 F= -.91128229E+03 E0= -.91128229E+03  d E =-.334646E-22
  in kB      -0.37646     0.83205     9.50666     1.68848    -2.78737     0.29363
  largest force 7.9 meV/Å
point 50
DAV:  14    -0.911282277331E+03   -0.93452E-07   -0.10781E-06  3512   0.101E-02
   1 F= -.91128228E+03 E0= -.91128228E+03  d E =-.527248E-21
  in kB      -0.42551     0.95823     9.55517     1.82428    -2.71326     0.22463
  largest force 13.4 meV/Å
point 51
DAV:  14    -0.911282312085E+03   -0.38403E-07   -0.13085E-06  3472   0.118E-02
   1 F= -.91128231E+03 E0= -.91128231E+03  d E =-.312638E-19
  in kB      -0.47967     0.89629     9.54272     1.80719    -2.69486     0.23641
  largest force 12.6 meV/Å
point 52
DAV:  14    -0.911282037763E+03    0.99870E-07   -0.15985E-06  3456   0.132E-02
   1 F= -.91128204E+03 E0= -.91128204E+03  d E =-.183118E-18
  in kB      -0.40332     0.86468     9.53709     1.74724    -2.77718     0.26249
  largest force 34.2 meV/Å
point 53
DAV:  14    -0.911282356117E+03    0.69449E-06   -0.18785E-06  3384   0.151E-02
   1 F= -.91128236E+03 E0= -.91128236E+03  d E =-.474454E-18
  in kB      -0.42609     0.89203     9.51389     1.76404    -2.74804     0.24226
  largest force 14.5 meV/Å
point 54
DAV:  14    -0.911282269515E+03   -0.10086E-06   -0.11786E-06  3208   0.106E-02
   1 F= -.91128227E+03 E0= -.91128227E+03  d E =-.929921E-18
  in kB      -0.36639     0.88042     9.54470     1.74551    -2.74197     0.26687
  largest force 9.9 meV/Å
point 55
DAV:  14    -0.911282286757E+03   -0.13538E-06   -0.10618E-06  3480   0.107E-02
   1 F= -.91128229E+03 E0= -.91128229E+03  d E =-.371780E-17
  in kB      -0.46760     0.91774     9.54137     1.78436    -2.71183     0.19776
  largest force 9.9 meV/Å
point 56
DAV:  14    -0.911282285469E+03   -0.97792E-06   -0.64914E-06  4536   0.242E-02
   1 F= -.91128229E+03 E0= -.91128229E+03  d E =-.575850E-50
  in kB      -0.46837     0.92992     9.54810     1.78950    -2.70594     0.19644
  largest force 6.8 meV/Å
point 57
DAV:  14    -0.911282287381E+03   -0.36162E-07   -0.33955E-07  3680   0.547E-03
   1 F= -.91128229E+03 E0= -.91128229E+03  d E =-.117592E-34
  in kB      -0.48630     0.90273     9.52667     1.78605    -2.71213     0.19781
  largest force 7.2 meV/Å
```

The last point's cell, positions and forces are:

```
  volume of cell :      799.65
      direct lattice vectors                 reciprocal lattice vectors
     8.611743900  0.000044600  0.000031300     0.116120354  0.004440021  0.033725865
    -0.375111600  9.810369500 -0.000004600    -0.000000679  0.101932953  0.041563786
    -2.601447200 -3.859449600  9.465050300    -0.000000384  0.000000035  0.105651751

 POSITION                                       TOTAL-FORCE (eV/Angst)
 -----------------------------------------------------------------------------------
      3.64839      3.26793      7.92760        -0.001565     -0.000859     -0.000370
      0.14640      2.40048      6.71755        -0.000552      0.001756     -0.000037
      3.90003     -0.07137      4.62090        -0.004284     -0.000961     -0.002067
      5.98832      4.39253      6.96680        -0.000998     -0.000636     -0.000948
      1.08075      1.31565      4.48774        -0.000029     -0.000163      0.000276
     -1.23718      0.41316      5.64399        -0.000050      0.000142     -0.000081
      2.46717      1.06735      6.67293         0.001313     -0.001000     -0.001179
      4.82027      2.12056      5.69697         0.003824     -0.003524     -0.001484
      2.50079      3.56495      5.78484         0.001078     -0.000108      0.000283
      0.85800     -1.21156      5.29586         0.000217     -0.000555      0.000972
      3.72898      5.81726      7.08186         0.000333      0.000388      0.000602
      1.06030      4.61035      7.81307         0.001322      0.001885      0.001027
      5.31484      5.84547      1.60298         0.000138     -0.000404     -0.000226
      1.92354      5.02869      0.35507         0.000461      0.001349     -0.000165
      3.01145     -1.39915      7.68034         0.000006     -0.001256      0.001690
      7.73232      6.87493      0.76525        -0.001026      0.001068      0.000236
      0.54776     -0.04631      7.66975         0.000763      0.000279      0.000045
     -1.90580     -0.76693      8.53034        -0.000012     -0.000110     -0.000066
      4.17573      3.54093      0.35119        -0.000280      0.000555      0.000480
      3.97155      0.68474      8.99798         0.000366      0.000036     -0.000585
      1.71050      2.23630      8.93674         0.000069      0.001350      0.001453
      0.06436     -2.55468      8.49854         0.000255      0.000376      0.000379
      5.48668      8.35758      0.72312        -0.001805      0.000479     -0.000509
      2.80358      7.25662      1.45376         0.002272      0.000196      0.000866
      4.40797      4.65319      4.77681         0.001117      0.000667     -0.000473
      0.97017      3.86082      3.49979        -0.000012     -0.000046      0.000451
      4.66155      1.10190      1.62013        -0.002159     -0.001151     -0.002317
      6.83174      5.63358      3.86970        -0.000240     -0.000166     -0.000867
      2.16792      2.56253      1.35512         0.000798     -0.000291      0.000049
     -0.32340      1.95401      2.17114         0.001370      0.002271      0.000967
      3.11895      2.33492      3.53530         0.000017     -0.000796      0.000791
      5.51551      3.32650      2.71983         0.001048     -0.002988     -0.000135
      3.35424      4.87237      2.62878         0.001190     -0.000354     -0.001269
      1.64325      0.10800      2.20149        -0.000140     -0.000428     -0.000217
      4.63452      7.14630      3.81301         0.001137      0.000993      0.000572
      1.96451      6.00459      4.67691         0.000511     -0.000740      0.002450
     -1.40056      3.11769      4.70523         0.000985     -0.000037     -0.000552
     -2.33965      1.84271      7.91835         0.000095     -0.000254     -0.000097
      3.44454      1.42652      5.14029         0.000896      0.003989      0.002024
      0.36491      0.36602      5.87377        -0.000687      0.000144      0.000509
      1.52745      3.11901      7.30522        -0.000037     -0.004866     -0.003050
      4.30460      4.38297      6.61073         0.000055      0.003526      0.001061
      2.54100      0.04826      8.24588        -0.000618      0.002235      0.002153
     -0.36568     -0.94275      9.01634        -0.000162      0.000912      0.000055
      3.28559      5.74926      0.99646         0.001165     -0.002387     -0.002138
      6.04579      6.91187      0.27327         0.002614     -0.001297     -0.001285
      4.20079      2.63774      1.99242         0.000681      0.001648      0.001871
      1.25322      1.70909      2.71737        -0.001264     -0.000804     -0.000378
      2.38872      4.49575      4.17549        -0.001908      0.000807      0.000840
      5.16264      5.65429      3.42204        -0.001309     -0.001830      0.001170
      3.12651      9.31020      0.48419         0.002522      0.002990     -0.001342
      1.37941      6.70075      6.81870        -0.002941     -0.003514     -0.000074
      2.28093      8.08025      3.63277        -0.002724     -0.000503     -0.001189
      0.12793      5.38408      2.11754        -0.006485     -0.002962      0.000940
      7.40137      3.24250      0.87450         0.000897      0.002793      0.000793
     -1.51178      5.85145      7.71619         0.000531     -0.000137     -0.001993
      0.15203      8.42306      1.49666         0.001436      0.002397     -0.000678
     -0.68054      7.13140      4.58927         0.000202     -0.000260      0.002059
      5.45988     -1.79633      6.42565         0.000320     -0.000871      0.000265
      6.38066     -0.28755      3.00572        -0.000719      0.001027     -0.001560
 -----------------------------------------------------------------------------------
    total drift:                                0.000863      0.001557      0.002792
```

Strain 4 is ε₄ = 1.5%.

```
point 1
DAV:  13    -0.911279080409E+03   -0.27738E-05   -0.14679E-05  5008   0.301E-02
   1 F= -.91127908E+03 E0= -.91127908E+03  d E =-.102209E-60
  in kB      -8.76462   -13.62391    -4.12780     0.15050   -12.64885    -1.40274
  largest force 382.2 meV/Å
point 2
DAV:  14    -0.911307564276E+03   -0.21493E-07   -0.17037E-05  5216   0.419E-02
   1 F= -.91130756E+03 E0= -.91130756E+03  d E =-.109337E-34
  in kB      -7.36025    -8.57642    -3.21604     0.46588    -2.85044    -0.92427
  largest force 62.9 meV/Å
point 3
DAV:  15    -0.911306268417E+03   -0.90869E-06   -0.98227E-06  5240   0.261E-02
   1 F= -.91130627E+03 E0= -.91130627E+03  d E =-.260066E-28
  in kB      -5.99241    -6.71660    -3.94926    -0.79105    -2.88715     0.01062
  largest force 75.4 meV/Å
point 4
DAV:  14    -0.911312253184E+03   -0.96501E-06   -0.19066E-05  5840   0.309E-02
   1 F= -.91131225E+03 E0= -.91131225E+03  d E =-.654946E-26
  in kB      -6.80497    -7.24090    -3.75906    -0.31962    -3.70487    -0.63668
  largest force 28.9 meV/Å
point 5
DAV:  14    -0.911312454218E+03   -0.16109E-06   -0.23332E-06  4160   0.149E-02
   1 F= -.91131245E+03 E0= -.91131245E+03  d E =-.173382E-23
  in kB      -6.68207    -7.52980    -3.63022    -0.36517    -3.69234    -0.47987
  largest force 18.5 meV/Å
point 6
DAV:  14    -0.911312711997E+03   -0.14971E-06   -0.16951E-06  4040   0.124E-02
   1 F= -.91131271E+03 E0= -.91131271E+03  d E =-.280738E-22
  in kB      -6.80550    -7.57574    -3.65524    -0.31463    -3.69867    -0.53203
  largest force 14.9 meV/Å
point 7
DAV:  14    -0.911312627352E+03    0.88228E-07   -0.18628E-06  3720   0.149E-02
   1 F= -.91131263E+03 E0= -.91131263E+03  d E =-.414112E-22
  in kB      -6.91171    -7.57972    -3.71933    -0.36125    -3.76709    -0.56554
  largest force 15.5 meV/Å
point 8
DAV:  14    -0.911312729369E+03   -0.12340E-06   -0.16539E-06  3600   0.132E-02
   1 F= -.91131273E+03 E0= -.91131273E+03  d E =-.133121E-20
  in kB      -6.78046    -7.54319    -3.63964    -0.37637    -3.73721    -0.53341
  largest force 16.7 meV/Å
point 9
DAV:  14    -0.911312670666E+03    0.99561E-06   -0.17484E-06  3608   0.157E-02
   1 F= -.91131267E+03 E0= -.91131267E+03  d E =-.418077E-20
  in kB      -6.75142    -7.53457    -3.74609    -0.37779    -3.73474    -0.50624
  largest force 19.6 meV/Å
point 10
DAV:  14    -0.911312784492E+03   -0.11481E-06   -0.12121E-06  3472   0.122E-02
   1 F= -.91131278E+03 E0= -.91131278E+03  d E =-.216312E-19
  in kB      -6.85128    -7.53640    -3.66078    -0.34232    -3.73543    -0.56039
  largest force 9.5 meV/Å
point 11
DAV:  14    -0.911312765565E+03   -0.12002E-06   -0.14355E-06  3288   0.114E-02
   1 F= -.91131277E+03 E0= -.91131277E+03  d E =-.129422E-18
  in kB      -6.81540    -7.58200    -3.70661    -0.36049    -3.72325    -0.50411
  largest force 10.9 meV/Å
point 12
DAV:  14    -0.911312742944E+03    0.99812E-07   -0.10851E-06  3200   0.121E-02
   1 F= -.91131274E+03 E0= -.91131274E+03  d E =-.527244E-18
  in kB      -6.82725    -7.57400    -3.71733    -0.36319    -3.74439    -0.50789
  largest force 14.9 meV/Å
point 13
DAV:  13    -0.911312742572E+03   -0.27381E-05   -0.13219E-05  4944   0.289E-02
   1 F= -.91131274E+03 E0= -.91131274E+03  d E =-.737940E-68
  in kB      -6.80813    -7.54661    -3.69431    -0.35569    -3.73736    -0.50557
  largest force 7.8 meV/Å
point 14
DAV:  13    -0.911312682442E+03    0.11026E-05   -0.25714E-06  4072   0.172E-02
   1 F= -.91131268E+03 E0= -.91131268E+03  d E =-.616237E-41
  in kB      -6.93928    -7.60817    -3.70707    -0.35159    -3.72936    -0.57843
  largest force 27.3 meV/Å
point 15
DAV:  13    -0.911312767569E+03    0.14125E-05   -0.23423E-06  3656   0.165E-02
   1 F= -.91131277E+03 E0= -.91131277E+03  d E =-.172556E-27
  in kB      -6.86405    -7.59376    -3.73968    -0.34383    -3.70542    -0.51798
  largest force 11.3 meV/Å
point 16
DAV:  12    -0.911312682384E+03   -0.15815E-05   -0.14516E-05  5848   0.207E-02
   1 F= -.91131268E+03 E0= -.91131268E+03  d E =-.500158E-25
  in kB      -6.76453    -7.57632    -3.71405    -0.38925    -3.77560    -0.48222
  largest force 31.9 meV/Å
point 17
DAV:  14    -0.911312782879E+03   -0.23331E-06   -0.23504E-06  3520   0.143E-02
   1 F= -.91131278E+03 E0= -.91131278E+03  d E =-.189411E-23
  in kB      -6.85268    -7.54237    -3.72670    -0.35226    -3.69598    -0.54433
  largest force 32.0 meV/Å
point 18
DAV:  14    -0.911312625675E+03    0.71421E-07   -0.21962E-06  3672   0.148E-02
   1 F= -.91131263E+03 E0= -.91131263E+03  d E =-.199036E-21
  in kB      -6.84010    -7.54575    -3.64687    -0.32202    -3.73969    -0.52863
  largest force 27.7 meV/Å
point 19
DAV:  14    -0.911312751576E+03    0.13472E-06   -0.17176E-06  3608   0.133E-02
   1 F= -.91131275E+03 E0= -.91131275E+03  d E =-.277013E-20
  in kB      -6.78149    -7.58174    -3.69262    -0.40870    -3.78009    -0.49143
  largest force 16.4 meV/Å
point 20
DAV:  14    -0.911312533315E+03   -0.71886E-08   -0.18528E-06  3648   0.142E-02
   1 F= -.91131253E+03 E0= -.91131253E+03  d E =-.236525E-19
  in kB      -6.80812    -7.54934    -3.65182    -0.36738    -3.67913    -0.54312
  largest force 30.2 meV/Å
point 21
DAV:  14    -0.911312779279E+03    0.28653E-07   -0.15847E-06  3512   0.134E-02
   1 F= -.91131278E+03 E0= -.91131278E+03  d E =-.136053E-18
  in kB      -6.79839    -7.54424    -3.66876    -0.38292    -3.74365    -0.51063
  largest force 12.8 meV/Å
point 22
DAV:  13    -0.911312779125E+03   -0.27371E-05   -0.12561E-05  4912   0.283E-02
   1 F= -.91131278E+03 E0= -.91131278E+03  d E =-.842502E-74
  in kB      -6.79136    -7.53255    -3.65927    -0.37553    -3.73720    -0.50717
  largest force 6.1 meV/Å
point 23
DAV:  11    -0.911312720969E+03   -0.15994E-05   -0.16109E-05  5784   0.239E-02
   1 F= -.91131272E+03 E0= -.91131272E+03  d E =-.118117E-49
  in kB      -6.89301    -7.56132    -3.69495    -0.32134    -3.68199    -0.56254
  largest force 15.9 meV/Å
point 24
DAV:  11    -0.911312804786E+03   -0.82499E-06   -0.83746E-06  4864   0.213E-02
   1 F= -.91131280E+03 E0= -.91131280E+03  d E =-.223202E-35
  in kB      -6.85211    -7.59550    -3.70209    -0.37013    -3.71717    -0.52691
  largest force 18.4 meV/Å
point 25
DAV:  12    -0.911312672745E+03   -0.12301E-05   -0.14439E-05  5272   0.243E-02
   1 F= -.91131267E+03 E0= -.91131267E+03  d E =-.166199E-26
  in kB      -6.77058    -7.54548    -3.69461    -0.36075    -3.77521    -0.49876
  largest force 15.8 meV/Å
point 26
DAV:  14    -0.911312775867E+03    0.12018E-06   -0.15580E-06  3576   0.146E-02
   1 F= -.91131278E+03 E0= -.91131278E+03  d E =-.263701E-23
  in kB      -6.84839    -7.54884    -3.73978    -0.33482    -3.71893    -0.53326
  largest force 16.5 meV/Å
point 27
DAV:  14    -0.911312766779E+03    0.44750E-06   -0.12822E-06  3368   0.129E-02
   1 F= -.91131277E+03 E0= -.91131277E+03  d E =-.578174E-21
  in kB      -6.82027    -7.54176    -3.64164    -0.36801    -3.72700    -0.55331
  largest force 6.4 meV/Å
point 28
DAV:  14    -0.911312739635E+03   -0.10720E-06   -0.14460E-06  3416   0.111E-02
   1 F= -.91131274E+03 E0= -.91131274E+03  d E =-.389931E-19
  in kB      -6.75554    -7.57609    -3.68587    -0.36227    -3.73928    -0.47907
  largest force 11.5 meV/Å
point 29
DAV:  14    -0.911312777289E+03   -0.86875E-07   -0.14762E-06  3288   0.126E-02
   1 F= -.91131278E+03 E0= -.91131278E+03  d E =-.381738E-18
  in kB      -6.81811    -7.54435    -3.70998    -0.34458    -3.76539    -0.53216
  largest force 24.6 meV/Å
point 30
DAV:  14    -0.911312615603E+03    0.17328E-06   -0.16999E-06  3704   0.140E-02
   1 F= -.91131262E+03 E0= -.91131262E+03  d E =-.305299E-17
  in kB      -6.91331    -7.59641    -3.67005    -0.40288    -3.76954    -0.58133
  largest force 12.1 meV/Å
point 31
DAV:  14    -0.911312794107E+03    0.95068E-07   -0.20275E-06  3624   0.139E-02
   1 F= -.91131279E+03 E0= -.91131279E+03  d E =-.389867E-16
  in kB      -6.78061    -7.53074    -3.66680    -0.35316    -3.74892    -0.52186
  largest force 26.2 meV/Å
point 32
DAV:  14    -0.911312742354E+03   -0.98458E-07   -0.13014E-06  3240   0.103E-02
   1 F= -.91131274E+03 E0= -.91131274E+03  d E =-.463300E-15
  in kB      -6.78885    -7.58347    -3.68074    -0.36264    -3.75190    -0.49439
  largest force 9.6 meV/Å
point 33
DAV:  14    -0.911312756267E+03   -0.62995E-07   -0.87707E-07  3096   0.898E-03
   1 F= -.91131276E+03 E0= -.91131276E+03  d E =-.665844E-15
  in kB      -6.81941    -7.54923    -3.67678    -0.34297    -3.73239    -0.51721
  largest force 8.7 meV/Å
point 34
DAV:  14    -0.911312697366E+03    0.12601E-06   -0.97565E-07  3200   0.104E-02
   1 F= -.91131270E+03 E0= -.91131270E+03  d E =-.190374E-14
  in kB      -6.87171    -7.52570    -3.76825    -0.30533    -3.69515    -0.52350
  largest force 17.8 meV/Å
point 35
DAV:  14    -0.911312788442E+03   -0.15373E-06   -0.13958E-06  3200   0.111E-02
   1 F= -.91131279E+03 E0= -.91131279E+03  d E =-.260186E-39
  in kB      -6.84541    -7.54872    -3.73824    -0.33553    -3.72754    -0.50768
  largest force 16.3 meV/Å
point 36
DAV:  14    -0.911312787597E+03   -0.35261E-06   -0.54196E-06  4472   0.230E-02
   1 F= -.91131279E+03 E0= -.91131279E+03  d E =-.126168E-69
  in kB      -6.82024    -7.51580    -3.71146    -0.33004    -3.72185    -0.50723
  largest force 6.2 meV/Å
point 37
DAV:  14    -0.911312787598E+03   -0.35284E-06   -0.54196E-06  4472   0.230E-02
   1 F= -.91131279E+03 E0= -.91131279E+03  d E =-.126168E-69
  in kB      -6.82024    -7.51580    -3.71146    -0.33004    -3.72185    -0.50723
  largest force 6.2 meV/Å
point 38
DAV:  14    -0.911312788454E+03   -0.91532E-08   -0.32264E-07  3696   0.578E-03
   1 F= -.91131279E+03 E0= -.91131279E+03  d E =-.583858E-42
  in kB      -6.82092    -7.52275    -3.71466    -0.33459    -3.72646    -0.50850
  largest force 6.1 meV/Å
```

The last point's cell, positions and forces are:

```
  volume of cell :      807.68
      direct lattice vectors                 reciprocal lattice vectors
     8.611743900  0.000044800  0.000031900     0.116120354  0.004189842  0.033357182
    -0.375111600  9.810369500  0.073573200    -0.000000678  0.101630058  0.040385923
    -2.601447200 -3.787744700  9.531711000    -0.000000383 -0.000784474  0.104601117

 POSITION                                       TOTAL-FORCE (eV/Angst)
 -----------------------------------------------------------------------------------
      3.65388      3.34284      8.01714        -0.000888      0.000603      0.001296
      0.15713      2.45323      6.80057         0.000530      0.000233     -0.000332
      3.87475     -0.04640      4.71387        -0.000879     -0.001027      0.000575
      5.99078      4.46588      7.03847        -0.000509     -0.000699     -0.000092
      1.11401      1.33751      4.57673        -0.000154     -0.000398     -0.000294
     -1.22603      0.46339      5.71562         0.000746     -0.000066      0.000443
      2.47173      1.11342      6.77630        -0.000525      0.000047      0.001026
      4.80818      2.15389      5.77332         0.000066      0.000558      0.000569
      2.50673      3.60867      5.85721        -0.000678     -0.000549      0.000648
      0.84051     -1.19152      5.39258        -0.000216     -0.000096      0.001588
      3.72602      5.87825      7.12090         0.001107      0.000023     -0.000683
      1.06368      4.67328      7.88614        -0.000214     -0.000204     -0.000552
      5.31710      5.87668      1.65060        -0.000639     -0.000308      0.000122
      1.92732      5.03533      0.40136        -0.000876     -0.001009      0.000800
      3.00512     -1.35340      7.79715         0.002672      0.001046     -0.000183
      7.73361      6.89934      0.79916         0.000211      0.000097     -0.000972
      0.54289      0.00196      7.76694        -0.000974      0.001100     -0.000880
     -1.90668     -0.70527      8.63764         0.000062      0.000403      0.001263
      4.16827      3.53281      0.39339        -0.000157     -0.000936      0.000626
      3.96851      0.73593      9.11025        -0.000721      0.000750     -0.000290
      1.71282      2.31672      9.04090        -0.000191      0.000191     -0.000359
      0.04320     -2.50619      8.59739        -0.000040     -0.000694     -0.001733
      5.49389      8.38290      0.74796         0.000883     -0.000478      0.001652
      2.79904      7.27239      1.49271         0.001149      0.000160      0.000460
      4.42062      4.68782      4.83209         0.000198      0.000237     -0.000745
      0.97889      3.89107      3.56074         0.000473     -0.000431     -0.000002
      4.63814      1.09250      1.67170         0.001235      0.000200      0.000523
      6.83514      5.68859      3.91523        -0.000711      0.000165      0.000195
      2.16051      2.55229      1.40264        -0.000484     -0.000195      0.001349
     -0.31871      1.97483      2.25852         0.000815      0.000086     -0.001131
      3.11925      2.35444      3.59356        -0.000306      0.000088     -0.000758
      5.51635      3.31676      2.76344        -0.000694      0.000742      0.000361
      3.36156      4.90049      2.68362         0.000347      0.000252     -0.000855
      1.61523      0.10464      2.28221        -0.000135     -0.000439      0.000503
      4.63175      7.19015      3.87053        -0.000571      0.000616     -0.000030
      1.96424      6.03824      4.73514        -0.001016      0.001097     -0.000487
     -1.40459      3.16099      4.77566        -0.000294     -0.000094      0.000178
     -2.33986      1.90608      8.01364        -0.000208     -0.000449     -0.000720
      3.42885      1.45918      5.22015        -0.000556     -0.001095     -0.001790
      0.37200      0.39723      5.96317         0.000371      0.000498     -0.000125
      1.53338      3.17725      7.39094        -0.000692      0.000822      0.000764
      4.30790      4.43837      6.67417        -0.001560      0.000306      0.000796
      2.54103      0.10039      8.35158        -0.000721      0.001025      0.000379
     -0.36795     -0.89215      9.12328        -0.000398     -0.001437     -0.000723
      3.28525      5.76377      1.03983        -0.000086      0.001008     -0.000896
      6.04570      6.93310      0.30340         0.000879     -0.001071     -0.002087
      4.19598      2.63729      2.04193         0.000415      0.000316      0.000508
      1.26202      1.71586      2.78979        -0.000611     -0.000358     -0.000289
      2.39377      4.52988      4.23708        -0.000235      0.000321      0.000855
      5.16109      5.70107      3.47464        -0.000003     -0.000852      0.000155
      3.14258      9.31441      0.53227         0.003867     -0.000556     -0.002004
      1.39063      6.76393      6.91897        -0.004244     -0.002444      0.000418
      2.28955      8.11387      3.72101         0.001979     -0.000617     -0.000580
      0.11922      5.40157      2.16733         0.003458      0.004626      0.002084
      7.40791      3.24630      0.93812        -0.001088     -0.002655     -0.001623
     -1.51670      5.91348      7.83199         0.000652      0.000862     -0.000632
      0.14440      8.43248      1.58475        -0.001339      0.000153      0.001564
     -0.68670      7.17034      4.69349         0.000984     -0.000164     -0.000479
      5.46702     -1.72151      6.47609        -0.000172     -0.000078      0.000072
      6.39349     -0.26831      3.00615         0.000687      0.000771      0.000553
 -----------------------------------------------------------------------------------
    total drift:                               -0.001687     -0.002285     -0.004062
```

Strain 4 reversed is ε₄ = −1.5%.

```
point 1
DAV:  13    -0.911279634035E+03   -0.29096E-05   -0.21850E-05  5584   0.378E-02
   1 F= -.91127963E+03 E0= -.91127963E+03  d E =-.554390E-75
  in kB      -6.44947    -1.15071   -10.93446    -0.05664    12.58501     1.43772
  largest force 388.4 meV/Å
point 2
DAV:  14    -0.911305360686E+03   -0.91417E-06   -0.22965E-05  5752   0.393E-02
   1 F= -.91130536E+03 E0= -.91130536E+03  d E =-.762601E-42
  in kB      -8.12936    -7.18952   -12.76512    -0.36245     2.27044     0.90009
  largest force 85.6 meV/Å
point 3
DAV:  15    -0.911301761175E+03   -0.12109E-05   -0.14539E-05  5648   0.299E-02
   1 F= -.91130176E+03 E0= -.91130176E+03  d E =-.156598E-27
  in kB      -9.22414    -8.41176   -11.51314     0.73041     2.65176     0.03034
  largest force 120.5 meV/Å
point 4
DAV:  15    -0.911311946587E+03   -0.10638E-05   -0.12310E-05  5448   0.299E-02
   1 F= -.91131195E+03 E0= -.91131195E+03  d E =-.397200E-27
  in kB      -8.14420    -7.68633   -11.75143     0.00905     3.57128     0.62474
  largest force 31.8 meV/Å
point 5
DAV:  14    -0.911312772790E+03   -0.16167E-07   -0.31462E-06  4160   0.185E-02
   1 F= -.91131277E+03 E0= -.91131277E+03  d E =-.299306E-24
  in kB      -8.43773    -7.74974   -11.68385     0.31053     3.69612     0.58124
  largest force 30.0 meV/Å
point 6
DAV:  14    -0.911312751531E+03   -0.14143E-06   -0.22718E-06  4160   0.143E-02
   1 F= -.91131275E+03 E0= -.91131275E+03  d E =-.377313E-23
  in kB      -8.35916    -7.71173   -11.71128     0.30651     3.66656     0.55656
  largest force 19.1 meV/Å
point 7
DAV:  14    -0.911312820968E+03    0.29046E-06   -0.32372E-06  4104   0.164E-02
   1 F= -.91131282E+03 E0= -.91131282E+03  d E =-.124482E-21
  in kB      -8.19411    -7.85195   -11.66165     0.21541     3.67670     0.58846
  largest force 21.4 meV/Å
point 8
DAV:  14    -0.911312666353E+03    0.11238E-05   -0.17225E-06  3688   0.153E-02
   1 F= -.91131267E+03 E0= -.91131267E+03  d E =-.290537E-21
  in kB      -8.26466    -7.80464   -11.69771     0.26971     3.65710     0.54466
  largest force 33.4 meV/Å
point 9
DAV:  14    -0.911313031867E+03    0.37876E-06   -0.79313E-06  4312   0.155E-02
   1 F= -.91131303E+03 E0= -.91131303E+03  d E =-.965172E-21
  in kB      -8.45018    -7.77290   -11.63604     0.29349     3.72200     0.52532
  largest force 24.4 meV/Å
point 10
DAV:  14    -0.911312711257E+03   -0.29043E-06   -0.32407E-06  3992   0.190E-02
   1 F= -.91131271E+03 E0= -.91131271E+03  d E =-.281549E-20
  in kB      -8.37839    -7.86566   -11.62848     0.29270     3.78426     0.56623
  largest force 17.5 meV/Å
point 11
DAV:  14    -0.911313217006E+03   -0.42976E-06   -0.41507E-06  4016   0.151E-02
   1 F= -.91131322E+03 E0= -.91131322E+03  d E =-.110362E-19
  in kB      -8.40581    -7.78521   -11.64906     0.30558     3.73456     0.54046
  largest force 21.9 meV/Å
point 12
DAV:  14    -0.911313214747E+03   -0.14232E-05   -0.74002E-06  4584   0.254E-02
   1 F= -.91131321E+03 E0= -.91131321E+03  d E =-.362520E-65
  in kB      -8.38046    -7.75296   -11.62250     0.30862     3.74146     0.54203
  largest force 5.2 meV/Å
point 13
DAV:  11    -0.911313160659E+03   -0.11171E-05   -0.12609E-05  5344   0.251E-02
   1 F= -.91131316E+03 E0= -.91131316E+03  d E =-.343553E-50
  in kB      -8.35378    -7.90936   -11.71024     0.27481     3.69221     0.57965
  largest force 14.0 meV/Å
point 14
DAV:  10    -0.911313240197E+03    0.16892E-05   -0.19283E-05  5776   0.316E-02
   1 F= -.91131324E+03 E0= -.91131324E+03  d E =-.113476E-42
  in kB      -8.37957    -7.76411   -11.70112     0.33694     3.78052     0.54380
  largest force 6.7 meV/Å
point 15
DAV:  10    -0.911313057951E+03    0.97102E-06   -0.29688E-05  6336   0.351E-02
   1 F= -.91131306E+03 E0= -.91131306E+03  d E =-.361528E-36
  in kB      -8.49611    -7.72832   -11.65571     0.33094     3.77359     0.49557
  largest force 24.1 meV/Å
point 16
DAV:  14    -0.911313223563E+03   -0.17433E-07   -0.12984E-06  3232   0.126E-02
   1 F= -.91131322E+03 E0= -.91131322E+03  d E =-.140586E-30
  in kB      -8.43548    -7.78583   -11.65229     0.30209     3.72252     0.51360
  largest force 9.5 meV/Å
point 17
DAV:  14    -0.911313173398E+03   -0.87311E-07   -0.96633E-07  3200   0.938E-03
   1 F= -.91131317E+03 E0= -.91131317E+03  d E =-.816076E-28
  in kB      -8.44068    -7.78099   -11.64735     0.26971     3.70773     0.50877
  largest force 9.3 meV/Å
point 18
DAV:  14    -0.911313243426E+03   -0.74739E-07   -0.10793E-06  3200   0.980E-03
   1 F= -.91131324E+03 E0= -.91131324E+03  d E =-.185814E-25
  in kB      -8.38245    -7.78628   -11.66117     0.31611     3.75363     0.53906
  largest force 8.6 meV/Å
point 19
DAV:  14    -0.911313231413E+03   -0.64494E-07   -0.12629E-06  3288   0.109E-02
   1 F= -.91131323E+03 E0= -.91131323E+03  d E =-.830326E-24
  in kB      -8.39836    -7.79107   -11.70327     0.33044     3.75123     0.53557
  largest force 20.7 meV/Å
point 20
DAV:  14    -0.911313215859E+03    0.22870E-06   -0.13596E-06  3280   0.128E-02
   1 F= -.91131322E+03 E0= -.91131322E+03  d E =-.183125E-22
  in kB      -8.40513    -7.79014   -11.65393     0.26344     3.70748     0.52279
  largest force 5.2 meV/Å
point 21
DAV:  14    -0.911313215741E+03   -0.96334E-08   -0.85420E-08  3008   0.268E-03
   1 F= -.91131322E+03 E0= -.91131322E+03  d E =-.231287E-21
  in kB      -8.40636    -7.79277   -11.65536     0.26431     3.70737     0.52229
  largest force 4.0 meV/Å
```

The last point's cell, positions and forces are:

```
  volume of cell :      807.68
      direct lattice vectors                 reciprocal lattice vectors
     8.611743900  0.000044400  0.000031300     0.116120353  0.004690699  0.033423786
    -0.375111600  9.810369500 -0.073582400    -0.000000680  0.102247316  0.041915003
    -2.601447200 -3.931154500  9.589602800    -0.000000384  0.000784543  0.104601117

 POSITION                                       TOTAL-FORCE (eV/Angst)
 -----------------------------------------------------------------------------------
      3.65293      3.20792      7.98583        -0.000350      0.000157     -0.000077
      0.16957      2.35247      6.77562        -0.000940      0.001071      0.000167
      3.85860     -0.09912      4.62357         0.000430     -0.000852      0.002836
      5.99249      4.32191      6.98774        -0.000387      0.001093      0.001522
      1.10689      1.28040      4.52518         0.000817      0.000360     -0.000479
     -1.21466      0.38302      5.69827         0.000531      0.001627     -0.001335
      2.46515      1.00411      6.73018        -0.000694      0.000564     -0.000039
      4.79306      2.07331      5.72309        -0.000326     -0.000036      0.000116
      2.50440      3.52048      5.82233        -0.000337     -0.000816      0.000808
      0.86781     -1.24965      5.35770        -0.001348     -0.000648     -0.000379
      3.73989      5.74905      7.10997        -0.001476     -0.000660     -0.001879
      1.08719      4.55174      7.88408         0.003699      0.001502      0.000241
      5.31619      5.84564      1.57859        -0.000026     -0.001059     -0.000466
      1.93410      5.03457      0.33724        -0.000726      0.000638      0.000842
      2.98880     -1.46321      7.75390        -0.001394      0.000157     -0.001436
      7.73609      6.85129      0.71566         0.000156      0.000992     -0.000103
      0.53528     -0.10751      7.74744        -0.000116      0.000263      0.000216
     -1.90495     -0.82909      8.63994         0.000539     -0.000471      0.000297
      4.16836      3.53724      0.32000        -0.000530      0.000192      0.000797
      3.95933      0.59488      9.09120         0.000811     -0.000261     -0.000955
      1.71512      2.16710      9.01630        -0.000294      0.000671     -0.000522
      0.05927     -2.62069      8.60289         0.000758      0.000642     -0.000240
      5.50027      8.34708      0.67338        -0.000822     -0.000254      0.001003
      2.83197      7.25794      1.43258         0.000611     -0.000502      0.002267
      4.41896      4.61600      4.78896         0.000267      0.000053      0.000202
      0.98397      3.84428      3.52260         0.000168     -0.000074     -0.000533
      4.65104      1.09953      1.61171        -0.000775     -0.000546     -0.002645
      6.83800      5.60095      3.84882        -0.000018     -0.000456     -0.000680
      2.16608      2.55468      1.34818         0.000327     -0.000044     -0.000237
     -0.31251      1.96856      2.18649         0.000846      0.000226     -0.000177
      3.12013      2.32245      3.54144         0.000422     -0.000909     -0.001333
      5.50580      3.32829      2.70285         0.000876     -0.001818     -0.000119
      3.35037      4.86778      2.62557         0.000394     -0.001479     -0.000012
      1.63246      0.10203      2.21231        -0.000294      0.000391      0.000751
      4.63874      7.10591      3.81372         0.001782      0.001122     -0.000034
      1.99082      5.97050      4.71247         0.000908      0.001315     -0.002050
     -1.40145      3.08321      4.72899         0.000216     -0.001236     -0.000031
     -2.33538      1.77262      7.97865        -0.000055      0.000644      0.000118
      3.40820      1.39139      5.16229        -0.000357     -0.000990     -0.001671
      0.38556      0.33326      5.93677        -0.000143     -0.000191      0.000330
      1.55485      3.06239      7.37158        -0.001153     -0.000238      0.000015
      4.30492      4.31333      6.63430         0.000496      0.000839      0.000757
      2.52529     -0.01377      8.31905         0.000215      0.000049      0.001096
     -0.36289     -1.00439      9.12250        -0.001623      0.000648     -0.000822
      3.30500      5.74609      0.97791         0.000278     -0.001778     -0.000741
      6.04836      6.89976      0.22034        -0.000358     -0.000194     -0.001482
      4.18763      2.63490      1.97622         0.000331      0.000431      0.000827
      1.26025      1.70513      2.73805         0.000198     -0.001594      0.000307
      2.41024      4.46407      4.19775         0.000572     -0.000003      0.000792
      5.16372      5.61693      3.40803        -0.001001     -0.000758      0.000500
      3.09748      9.30484      0.41396        -0.003070     -0.001107      0.000029
      1.34385      6.63023      6.83297         0.000106     -0.001024      0.000278
      2.23609      8.02641      3.59567         0.003295      0.002102      0.000351
      0.14823      5.37267      2.10960         0.002827      0.000549     -0.000293
      7.40330      3.24366      0.86731        -0.000333     -0.000184      0.000556
     -1.51057      5.78404      7.73871        -0.000158      0.000244      0.002061
      0.15050      8.40573      1.44389        -0.001205      0.000283     -0.000434
     -0.67132      7.09656      4.57040        -0.002247      0.000586      0.000362
      5.44298     -1.85397      6.51365        -0.000207     -0.000549      0.000623
      6.33361     -0.31041      3.05389        -0.000107      0.001323      0.000136
 -----------------------------------------------------------------------------------
    total drift:                               -0.010223     -0.002175     -0.000264
```

Strain 5 is ε₅ = 1.5%.

```
point 1
DAV:  13    -0.911282541527E+03   -0.22672E-05   -0.17406E-05  5136   0.309E-02
   1 F= -.91128254E+03 E0= -.91128254E+03  d E =-.626716E-50
  in kB     -12.16204    -8.02901    -8.13936    -1.30064    -1.46767   -11.78713
  largest force 327.9 meV/Å
point 2
DAV:  14    -0.911307234359E+03   -0.12791E-05   -0.12655E-05  5328   0.278E-02
   1 F= -.91130723E+03 E0= -.91130723E+03  d E =-.945615E-36
  in kB      -8.38572    -8.56978    -7.98650    -0.05597    -0.91016    -3.43662
  largest force 76.4 meV/Å
point 3
DAV:  14    -0.911305949205E+03   -0.48325E-06   -0.29293E-05  5632   0.383E-02
   1 F= -.91130595E+03 E0= -.91130595E+03  d E =-.276009E-24
  in kB      -7.93351    -8.02044    -7.59133     1.02480     0.01953    -3.24402
  largest force 66.0 meV/Å
point 4
DAV:  15    -0.911310899068E+03   -0.66767E-06   -0.66700E-06  4752   0.255E-02
   1 F= -.91131090E+03 E0= -.91131090E+03  d E =-.382740E-18
  in kB      -7.55042    -8.63241    -7.92164     0.13767    -0.57596    -3.94684
  largest force 16.2 meV/Å
point 5
DAV:  14    -0.911311203133E+03   -0.19406E-06   -0.19423E-06  4024   0.138E-02
   1 F= -.91131120E+03 E0= -.91131120E+03  d E =-.128559E-14
  in kB      -7.83384    -8.52058    -7.79839     0.29733    -0.64442    -4.12852
  largest force 15.7 meV/Å
point 6
DAV:  14    -0.911311250792E+03    0.45108E-06   -0.21310E-06  3952   0.161E-02
   1 F= -.91131125E+03 E0= -.91131125E+03  d E =-.297186E-38
  in kB      -8.01286    -8.55159    -7.88473     0.32882    -0.68511    -4.11093
  largest force 18.2 meV/Å
point 7
DAV:  14    -0.911311442089E+03    0.13664E-07   -0.13502E-06  3592   0.135E-02
   1 F= -.91131144E+03 E0= -.91131144E+03  d E =-.490491E-36
  in kB      -7.90288    -8.63749    -7.92643     0.27124    -0.58316    -4.04887
  largest force 9.6 meV/Å
point 8
DAV:  14    -0.911311468249E+03   -0.18122E-06   -0.23211E-06  3424   0.148E-02
   1 F= -.91131147E+03 E0= -.91131147E+03  d E =-.580826E-35
  in kB      -7.92596    -8.54819    -7.99892     0.37746    -0.51267    -4.03848
  largest force 29.9 meV/Å
point 9
DAV:  14    -0.911311305665E+03   -0.17164E-06   -0.14725E-06  3552   0.123E-02
   1 F= -.91131131E+03 E0= -.91131131E+03  d E =-.265935E-33
  in kB      -7.91226    -8.50051    -7.91926     0.46189    -0.51358    -4.10161
  largest force 31.5 meV/Å
point 10
DAV:  14    -0.911311403368E+03    0.21521E-06   -0.18829E-06  3624   0.146E-02
   1 F= -.91131140E+03 E0= -.91131140E+03  d E =-.827521E-32
  in kB      -7.96212    -8.67730    -7.94242     0.24973    -0.60527    -4.10016
  largest force 14.4 meV/Å
point 11
DAV:  14    -0.911311435336E+03    0.13779E-06   -0.14472E-06  3552   0.133E-02
   1 F= -.91131144E+03 E0= -.91131144E+03  d E =-.207405E-30
  in kB      -7.91840    -8.60555    -7.90883     0.33396    -0.53700    -4.07406
  largest force 9.0 meV/Å
point 12
DAV:  14    -0.911311441684E+03   -0.78318E-07   -0.13808E-06  3320   0.118E-02
   1 F= -.91131144E+03 E0= -.91131144E+03  d E =-.147205E-29
  in kB      -7.98635    -8.54743    -7.98488     0.38985    -0.48240    -4.07334
  largest force 9.6 meV/Å
point 13
DAV:  14    -0.911311459302E+03    0.41167E-07   -0.12647E-06  3320   0.127E-02
   1 F= -.91131146E+03 E0= -.91131146E+03  d E =-.507037E-28
  in kB      -7.90847    -8.58052    -7.91092     0.31668    -0.57387    -4.08960
  largest force 16.6 meV/Å
point 14
DAV:  14    -0.911311467886E+03    0.18680E-06   -0.13517E-06  3248   0.125E-02
   1 F= -.91131147E+03 E0= -.91131147E+03  d E =-.917597E-27
  in kB      -7.97388    -8.66062    -7.94497     0.30058    -0.56366    -4.09298
  largest force 7.4 meV/Å
point 15
DAV:  14    -0.911311460736E+03   -0.70941E-07   -0.12617E-06  3200   0.101E-02
   1 F= -.91131146E+03 E0= -.91131146E+03  d E =-.127828E-26
  in kB      -7.89978    -8.58275    -7.91314     0.34148    -0.50774    -4.08793
  largest force 17.7 meV/Å
point 16
DAV:  14    -0.911311291550E+03    0.39724E-06   -0.12336E-06  3368   0.124E-02
   1 F= -.91131129E+03 E0= -.91131129E+03  d E =-.315930E-26
  in kB      -7.89880    -8.55361    -7.97035     0.39434    -0.45249    -4.04089
  largest force 38.5 meV/Å
point 17
DAV:  14    -0.911311485503E+03    0.42965E-06   -0.10206E-06  3336   0.115E-02
   1 F= -.91131149E+03 E0= -.91131149E+03  d E =-.622172E-26
  in kB      -7.98118    -8.61085    -7.95888     0.33098    -0.52684    -4.06936
  largest force 9.3 meV/Å
point 18
DAV:  14    -0.911311440044E+03   -0.65382E-07   -0.13320E-06  3320   0.127E-02
   1 F= -.91131144E+03 E0= -.91131144E+03  d E =-.458390E-26
  in kB      -7.95606    -8.60276    -7.99500     0.38399    -0.50696    -4.07210
  largest force 8.4 meV/Å
point 19
DAV:  14    -0.911311467758E+03   -0.12618E-06   -0.18406E-06  3200   0.133E-02
   1 F= -.91131147E+03 E0= -.91131147E+03  d E =-.100972E-25
  in kB      -7.97003    -8.65182    -7.93616     0.29878    -0.56354    -4.09315
  largest force 27.5 meV/Å
point 20
DAV:  14    -0.911311468233E+03   -0.18001E-07   -0.18130E-07  3008   0.393E-03
   1 F= -.91131147E+03 E0= -.91131147E+03  d E =-.123535E-25
  in kB      -7.97419    -8.65726    -7.94273     0.30018    -0.56407    -4.09306
  largest force 6.4 meV/Å
```

The last point's cell, positions and forces are:

```
  volume of cell :      807.68
      direct lattice vectors                 reciprocal lattice vectors
     8.611744100  0.000044600  0.064619700     0.115876458  0.004440020  0.032519533
    -0.375111600  9.810369500 -0.002817900    -0.000309308  0.101932953  0.041150468
    -2.529742300 -3.859449600  9.541146000    -0.000784892  0.000000034  0.104601120

 POSITION                                       TOTAL-FORCE (eV/Angst)
 -----------------------------------------------------------------------------------
      3.72096      3.27727      8.02084        -0.000336     -0.000120      0.000569
      0.20740      2.40289      6.80602        -0.000622     -0.000785      0.000141
      3.91672     -0.07061      4.68589        -0.000284     -0.000679      0.001761
      6.04611      4.41076      7.03750        -0.000346     -0.000304     -0.000601
      1.10687      1.30664      4.56096        -0.000171      0.000147     -0.000015
     -1.19377      0.41100      5.74108        -0.000391      0.000433      0.000476
      2.52292      1.06514      6.76395         0.000529      0.001337     -0.000031
      4.86502      2.10952      5.76764         0.000660      0.001305     -0.000218
      2.55500      3.55920      5.86333        -0.001157      0.000481     -0.000266
      0.88051     -1.22749      5.38637        -0.001066     -0.001208     -0.001364
      3.78102      5.81850      7.13702         0.000100     -0.000268      0.000084
      1.12941      4.60631      7.90696        -0.000944     -0.000919      0.000396
      5.33013      5.85853      1.64213         0.000594      0.000869     -0.001287
      1.92466      5.04064      0.40939         0.000896     -0.001241     -0.000903
      3.05642     -1.40579      7.77683         0.000041      0.000316     -0.001459
      7.73703      6.88675      0.79749         0.000408      0.000024     -0.000531
      0.59970     -0.05309      7.76932         0.001404     -0.000737     -0.000687
     -1.83646     -0.77120      8.65201         0.000710      0.001465     -0.000320
      4.17097      3.53720      0.38382         0.000488     -0.000718     -0.000211
      4.03827      0.65135      9.11046         0.000621      0.000439      0.000101
      1.78244      2.23893      9.04367         0.000097      0.000227     -0.000215
      0.11216     -2.57249      8.60810        -0.000959     -0.000588     -0.000647
      5.49689      8.36968      0.75329         0.000166      0.000191      0.001331
      2.82707      7.26054      1.50686        -0.001697     -0.000649      0.000307
      4.46328      4.64843      4.83400        -0.000931      0.000073     -0.000152
      1.00780      3.86956      3.56762         0.000999     -0.000100     -0.001048
      4.65868      1.09633      1.66160        -0.001492     -0.001407      0.000595
      6.87348      5.65141      3.89962        -0.000518     -0.000729      0.000212
      2.17846      2.55291      1.40413         0.000080     -0.001053     -0.000715
     -0.30055      1.98396      2.23006         0.000433     -0.000747      0.000649
      3.14547      2.33263      3.59593         0.000021      0.000032     -0.000152
      5.53845      3.31493      2.75360        -0.000218     -0.000580      0.001064
      3.38202      4.87504      2.68376        -0.000392     -0.000839      0.000363
      1.62821      0.09918      2.26284         0.000081     -0.000630      0.000281
      4.66761      7.14696      3.87572         0.000793     -0.000012      0.000953
      2.01142      5.99982      4.74852        -0.001722     -0.000480     -0.000199
     -1.36678      3.12228      4.73661         0.001138      0.000727      0.002230
     -2.27239      1.84493      7.98326         0.000451     -0.000196     -0.001058
      3.47940      1.43015      5.21370         0.000921      0.001326     -0.000154
      0.40801      0.35952      5.96271         0.001527     -0.001002     -0.000761
      1.59171      3.11248      7.39919        -0.000553      0.000258     -0.000233
      4.36098      4.38345      6.67762        -0.002485      0.000856     -0.001565
      2.60300      0.04649      8.34471         0.002566      0.000134      0.001925
     -0.29405     -0.95483      9.13050         0.003665     -0.001124     -0.000546
      3.29877      5.75044      1.04331         0.000687      0.001577      0.000300
      6.05190      6.92482      0.29930        -0.001433      0.000182     -0.000147
      4.21021      2.63611      2.03523         0.002230     -0.000817     -0.001763
      1.26997      1.70803      2.78049         0.000787     -0.000539      0.000096
      2.42925      4.48975      4.24343        -0.001220      0.000571     -0.000951
      5.19440      5.66065      3.46893        -0.003514      0.002773     -0.000825
      3.12391      9.30776      0.50413        -0.004640      0.001169     -0.000178
      1.41417      6.69804      6.88538         0.005387      0.000643      0.003479
      2.29231      8.07845      3.68347         0.001889      0.001561      0.005365
      0.15283      5.38764      2.13473        -0.000437     -0.001310     -0.003269
      7.41420      3.24743      0.95455        -0.000775     -0.000703     -0.000295
     -1.45546      5.85176      7.76849        -0.000175      0.000924     -0.001063
      0.15345      8.41955      1.50968        -0.001530      0.000588      0.001024
     -0.64680      7.13413      4.61205        -0.000324      0.000287      0.000080
      5.51992     -1.78314      6.54109        -0.000011     -0.000229      0.000118
      6.37662     -0.27478      3.07040        -0.000030     -0.000204     -0.000070
 -----------------------------------------------------------------------------------
    total drift:                               -0.005735      0.002681     -0.001673
```

Strain 5 reversed is ε₅ = −1.5%.

```
point 1
DAV:  13    -0.911281149482E+03   -0.27167E-05   -0.19955E-05  5328   0.345E-02
   1 F= -.91128115E+03 E0= -.91128115E+03  d E =-.833483E-11
  in kB      -2.78915    -7.07469    -6.90198     1.47815     1.37481    12.07001
  largest force 333.0 meV/Å
point 2
DAV:  14    -0.911303472888E+03   -0.16962E-05   -0.15029E-05  5208   0.278E-02
   1 F= -.91130347E+03 E0= -.91130347E+03  d E =-.199475E-86
  in kB      -6.79494    -6.75126    -7.44890     0.17207     0.79916     3.18656
  largest force 62.9 meV/Å
point 3
DAV:  15    -0.911301594127E+03   -0.84350E-06   -0.88947E-06  4768   0.265E-02
   1 F= -.91130159E+03 E0= -.91130159E+03  d E =-.545439E-64
  in kB      -7.50172    -7.47695    -7.81647    -1.18677     0.00719     3.14644
  largest force 90.7 meV/Å
point 4
DAV:  14    -0.911309794340E+03   -0.15768E-06   -0.13387E-05  5200   0.339E-02
   1 F= -.91130979E+03 E0= -.91130979E+03  d E =-.213901E-50
  in kB      -7.23036    -6.28414    -7.41691    -0.14681     0.69543     4.26879
  largest force 24.0 meV/Å
point 5
DAV:  14    -0.911310543800E+03   -0.13174E-06   -0.16043E-06  4136   0.118E-02
   1 F= -.91131054E+03 E0= -.91131054E+03  d E =-.500896E-41
  in kB      -7.25816    -6.77369    -7.57006    -0.39100     0.62510     4.23690
  largest force 14.6 meV/Å
point 6
DAV:  14    -0.911310578665E+03   -0.91386E-07   -0.22727E-06  3992   0.140E-02
   1 F= -.91131058E+03 E0= -.91131058E+03  d E =-.233763E-34
  in kB      -7.18746    -6.74891    -7.38289    -0.44797     0.50224     4.24578
  largest force 18.5 meV/Å
point 7
DAV:  14    -0.911310340018E+03    0.76566E-06   -0.15696E-06  3736   0.147E-02
   1 F= -.91131034E+03 E0= -.91131034E+03  d E =-.816647E-32
  in kB      -7.26679    -6.75174    -7.37929    -0.46514     0.34824     4.31454
  largest force 24.9 meV/Å
point 8
DAV:  14    -0.911310711241E+03    0.34994E-06   -0.15762E-06  3480   0.142E-02
   1 F= -.91131071E+03 E0= -.91131071E+03  d E =-.306452E-30
  in kB      -7.22956    -6.74143    -7.37163    -0.44260     0.47047     4.28078
  largest force 17.9 meV/Å
point 9
DAV:  14    -0.911310780774E+03   -0.74215E-07   -0.10053E-06  3232   0.953E-03
   1 F= -.91131078E+03 E0= -.91131078E+03  d E =-.919185E-30
  in kB      -7.22831    -6.64343    -7.37751    -0.41515     0.50417     4.32774
  largest force 11.1 meV/Å
point 10
DAV:  14    -0.911310802463E+03   -0.48633E-07   -0.67095E-07  3064   0.868E-03
   1 F= -.91131080E+03 E0= -.91131080E+03  d E =-.324006E-29
  in kB      -7.25024    -6.69869    -7.41340    -0.41832     0.50375     4.30465
  largest force 9.1 meV/Å
point 11
DAV:  14    -0.911310741631E+03    0.17448E-07   -0.12746E-06  3216   0.121E-02
   1 F= -.91131074E+03 E0= -.91131074E+03  d E =-.495001E-29
  in kB      -7.24131    -6.75106    -7.38927    -0.45568     0.50856     4.28492
  largest force 24.7 meV/Å
point 12
DAV:  14    -0.911310801122E+03    0.14530E-06   -0.11475E-06  3200   0.114E-02
   1 F= -.91131080E+03 E0= -.91131080E+03  d E =-.142569E-28
  in kB      -7.25114    -6.71607    -7.40385    -0.41211     0.51984     4.30096
  largest force 6.9 meV/Å
point 13
DAV:  14    -0.911310781323E+03   -0.40760E-07   -0.10728E-06  3200   0.112E-02
   1 F= -.91131078E+03 E0= -.91131078E+03  d E =-.286835E-28
  in kB      -7.25219    -6.70355    -7.40224    -0.43926     0.47781     4.30843
  largest force 6.9 meV/Å
point 14
DAV:  14    -0.911310787977E+03   -0.83659E-07   -0.10996E-06  3184   0.110E-02
   1 F= -.91131079E+03 E0= -.91131079E+03  d E =-.516710E-28
  in kB      -7.26016    -6.72551    -7.42869    -0.43042     0.50490     4.29880
  largest force 8.0 meV/Å
point 15
DAV:  14    -0.911310762926E+03   -0.10822E-06   -0.18481E-06  3224   0.130E-02
   1 F= -.91131076E+03 E0= -.91131076E+03  d E =-.900627E-28
  in kB      -7.21619    -6.72540    -7.38829    -0.41200     0.53002     4.30313
  largest force 25.5 meV/Å
point 16
DAV:  13    -0.911310759939E+03   -0.26670E-05   -0.19898E-05  5352   0.336E-02
   1 F= -.91131076E+03 E0= -.91131076E+03  d E =-.336798E-71
  in kB      -7.18211    -6.69054    -7.35701    -0.40682     0.53860     4.30149
  largest force 5.5 meV/Å
point 17
DAV:  10    -0.911310628524E+03   -0.92138E-06   -0.14660E-05  5576   0.298E-02
   1 F= -.91131063E+03 E0= -.91131063E+03  d E =-.223958E-53
  in kB      -7.31851    -6.67194    -7.43048    -0.37293     0.52344     4.27081
  largest force 16.3 meV/Å
point 18
DAV:  10    -0.911310789467E+03    0.18404E-05   -0.74484E-06  4696   0.287E-02
   1 F= -.91131079E+03 E0= -.91131079E+03  d E =-.453825E-42
  in kB      -7.24798    -6.70667    -7.38372    -0.42528     0.48040     4.32592
  largest force 7.4 meV/Å
point 19
DAV:  11    -0.911310573436E+03   -0.22302E-05   -0.23082E-05  6608   0.282E-02
   1 F= -.91131057E+03 E0= -.91131057E+03  d E =-.956425E-34
  in kB      -7.11888    -6.71653    -7.37340    -0.44646     0.50986     4.33289
  largest force 15.9 meV/Å
point 20
DAV:  14    -0.911310794374E+03    0.91677E-08   -0.14008E-06  3320   0.128E-02
   1 F= -.91131079E+03 E0= -.91131079E+03  d E =-.557719E-28
  in kB      -7.20476    -6.69000    -7.38492    -0.42745     0.52773     4.30249
  largest force 7.9 meV/Å
point 21
DAV:  14    -0.911310706151E+03   -0.26732E-07   -0.10530E-06  3200   0.108E-02
   1 F= -.91131071E+03 E0= -.91131071E+03  d E =-.950301E-25
  in kB      -7.16668    -6.68904    -7.39655    -0.42707     0.54340     4.30246
  largest force 11.3 meV/Å
point 22
DAV:  14    -0.911310747981E+03    0.34879E-06   -0.99379E-07  3200   0.104E-02
   1 F= -.91131075E+03 E0= -.91131075E+03  d E =-.811414E-24
  in kB      -7.20844    -6.68811    -7.42633    -0.42137     0.52363     4.32053
  largest force 15.0 meV/Å
point 23
DAV:  14    -0.911310759181E+03    0.17254E-06   -0.15518E-06  3312   0.149E-02
   1 F= -.91131076E+03 E0= -.91131076E+03  d E =-.167122E-23
  in kB      -7.27187    -6.74210    -7.40536    -0.44302     0.44912     4.32213
  largest force 17.8 meV/Å
point 24
DAV:  14    -0.911310763877E+03   -0.67084E-07   -0.12502E-06  3280   0.117E-02
   1 F= -.91131076E+03 E0= -.91131076E+03  d E =-.375901E-23
  in kB      -7.25724    -6.70066    -7.40320    -0.38853     0.53573     4.29021
  largest force 13.5 meV/Å
point 25
DAV:  14    -0.911310725591E+03   -0.91517E-07   -0.17132E-06  3296   0.118E-02
   1 F= -.91131073E+03 E0= -.91131073E+03  d E =-.139754E-22
  in kB      -7.20637    -6.73205    -7.44449    -0.44344     0.51661     4.33989
  largest force 19.1 meV/Å
point 26
DAV:  14    -0.911310455684E+03    0.60545E-06   -0.15069E-06  3272   0.144E-02
   1 F= -.91131046E+03 E0= -.91131046E+03  d E =-.474706E-23
  in kB      -7.25685    -6.64659    -7.48466    -0.41447     0.49577     4.29886
  largest force 25.6 meV/Å
point 27
DAV:  14    -0.911310757985E+03    0.38896E-06   -0.11721E-06  3208   0.124E-02
   1 F= -.91131076E+03 E0= -.91131076E+03  d E =-.141595E-22
  in kB      -7.28787    -6.71294    -7.42357    -0.41651     0.50884     4.30202
  largest force 8.4 meV/Å
point 28
DAV:  14    -0.911310650318E+03    0.23688E-06   -0.13828E-06  3216   0.124E-02
   1 F= -.91131065E+03 E0= -.91131065E+03  d E =-.110419E-22
  in kB      -7.29650    -6.65854    -7.43469    -0.41719     0.49809     4.28648
  largest force 12.7 meV/Å
point 29
DAV:  14    -0.911310741471E+03    0.13708E-07   -0.12248E-06  3168   0.125E-02
   1 F= -.91131074E+03 E0= -.91131074E+03  d E =-.198917E-22
  in kB      -7.25966    -6.68084    -7.45586    -0.40656     0.51512     4.30471
  largest force 9.2 meV/Å
point 30
DAV:  14    -0.911310739687E+03   -0.10554E-05   -0.64722E-06  4496   0.239E-02
   1 F= -.91131074E+03 E0= -.91131074E+03  d E =-.642982E-76
  in kB      -7.24588    -6.66011    -7.43798    -0.40417     0.52012     4.30196
  largest force 13.0 meV/Å
point 31
DAV:  14    -0.911310693949E+03    0.35443E-06   -0.16105E-06  3776   0.145E-02
   1 F= -.91131069E+03 E0= -.91131069E+03  d E =-.294699E-53
  in kB      -7.30599    -6.68518    -7.38674    -0.38446     0.56412     4.26981
  largest force 13.0 meV/Å
point 32
DAV:  14    -0.911310792833E+03   -0.32451E-07   -0.13897E-06  3368   0.131E-02
   1 F= -.91131079E+03 E0= -.91131079E+03  d E =-.438859E-39
  in kB      -7.23875    -6.73025    -7.42657    -0.40888     0.50433     4.32765
  largest force 8.7 meV/Å
point 33
DAV:  14    -0.911310769559E+03   -0.53304E-07   -0.14018E-06  3216   0.118E-02
   1 F= -.91131077E+03 E0= -.91131077E+03  d E =-.153027E-31
  in kB      -7.26923    -6.66349    -7.44559    -0.40036     0.53553     4.29067
  largest force 13.8 meV/Å
point 34
DAV:  14    -0.911310792836E+03   -0.40993E-07   -0.12631E-06  3216   0.121E-02
   1 F= -.91131079E+03 E0= -.91131079E+03  d E =-.170782E-26
  in kB      -7.24686    -6.73896    -7.43421    -0.40728     0.50540     4.32750
  largest force 7.8 meV/Å
point 35
DAV:  14    -0.911310793243E+03   -0.14552E-07   -0.15118E-07  3120   0.365E-03
   1 F= -.91131079E+03 E0= -.91131079E+03  d E =-.943117E-25
  in kB      -7.24038    -6.73279    -7.42845    -0.40789     0.50502     4.32836
  largest force 3.6 meV/Å
```

The last point's cell, positions and forces are:

```
  volume of cell :      807.68
      direct lattice vectors                 reciprocal lattice vectors
     8.611743700  0.000044600 -0.064556500     0.116377314  0.004440021  0.034261435
    -0.375111600  9.810369500  0.002808700     0.000307950  0.101932953  0.041150458
    -2.673152100 -3.859449600  9.580167800     0.000784125  0.000000035  0.104601113

 POSITION                                       TOTAL-FORCE (eV/Angst)
 -----------------------------------------------------------------------------------
      3.58487      3.27470      7.98305        -0.000406      0.000826     -0.000517
      0.11820      2.40311      6.76799         0.001704     -0.001414     -0.000032
      3.82302     -0.07630      4.65773         0.002631      0.001860     -0.000623
      5.93543      4.38141      6.99149        -0.000657     -0.001023      0.000705
      1.10429      1.30906      4.53639         0.000143      0.000128      0.000323
     -1.24899      0.43291      5.67632        -0.000149     -0.000384      0.000089
      2.41150      1.05249      6.74029         0.000373     -0.000484      0.000019
      4.73850      2.11945      5.73324        -0.001793      0.001583      0.000595
      2.45609      3.56981      5.81619         0.000002      0.000266      0.000704
      0.82756     -1.21418      5.36442         0.000750      0.000861     -0.000172
      3.68037      5.80940      7.09249         0.000464     -0.000076      0.000453
      1.02098      4.61886      7.86229        -0.002417     -0.001064     -0.000941
      5.30060      5.86235      1.58543        -0.000504     -0.000544      0.000183
      1.93489      5.02825      0.33048         0.000752     -0.001528     -0.000119
      2.93535     -1.40983      7.77404         0.002616      0.001032      0.000221
      7.72976      6.86613      0.71842         0.000770     -0.000011     -0.001064
      0.47721     -0.05116      7.74554        -0.000103     -0.000699     -0.000410
     -1.97568     -0.76491      8.62763         0.000188     -0.000369     -0.000727
      4.16515      3.53406      0.33000         0.000798     -0.000658     -0.000613
      3.88814      0.68176      9.08901        -0.000770      0.001366     -0.000076
      1.64282      2.24483      9.01233        -0.000106     -0.000302     -0.000578
     -0.00691     -2.55374      8.59389         0.000171     -0.000293      0.000287
      5.49420      8.35968      0.66999        -0.000596     -0.000653      0.000276
      2.80329      7.26893      1.41887        -0.001893     -0.000666     -0.000699
      4.37612      4.65503      4.78742        -0.000348     -0.000149     -0.000279
      0.95536      3.86192      3.51658         0.000025      0.000945     -0.000701
      4.63643      1.09986      1.62274         0.000488      0.000191      0.002063
      6.80086      5.63712      3.86145        -0.000953      0.000689      0.000632
      2.15098      2.55430      1.34822         0.000414      0.000339     -0.000428
     -0.32925      1.95630      2.20842         0.000880      0.000244      0.000799
      3.09567      2.34074      3.54152        -0.000409      0.000576      0.000548
      5.48342      3.33706      2.71223        -0.000341      0.000718      0.000439
      3.32877      4.89126      2.62507         0.000097      0.000029     -0.000190
      1.62473      0.10584      2.23005        -0.000391     -0.000033      0.000184
      4.60433      7.14644      3.80729        -0.000419      0.000518     -0.001519
      1.94185      6.00843      4.69668         0.001122      0.000294     -0.000559
     -1.43995      3.12036      4.76705        -0.001240      0.001200      0.000520
     -2.40411      1.83640      8.01322        -0.001270     -0.002493     -0.000596
      3.36221      1.42005      5.17095        -0.000770     -0.001144     -0.000351
      0.34785      0.37031      5.93784         0.000246     -0.000429     -0.000398
      1.49509      3.12688      7.36222        -0.000758      0.002755      0.001442
      4.25065      4.36941      6.63181        -0.000879     -0.000373     -0.000095
      2.46165      0.04083      8.32615        -0.001194     -0.000970     -0.000320
     -0.43672     -0.94164      9.11673         0.002369     -0.002648      0.000267
      3.29023      5.75871      0.97440         0.000472      0.001403      0.000051
      6.04012      6.90784      0.22450         0.000268      0.000981      0.000604
      4.17381      2.63826      1.98458         0.000389     -0.001154     -0.000909
      1.25185      1.71041      2.74583        -0.000975      0.000086     -0.000236
      2.37399      4.50301      4.19149        -0.000386      0.000810      0.000363
      5.13062      5.65423      3.41270         0.000579      0.000458      0.000225
      3.12859      9.31192      0.44239         0.001649      0.001428      0.000526
      1.31595      6.69714      6.86307         0.000136     -0.000094      0.000681
      2.23990      8.06513      3.63397         0.000192      0.000351      0.000645
      0.11351      5.38740      2.14553        -0.003063     -0.000365     -0.000764
      7.39650      3.24262      0.84755        -0.000147      0.000636      0.000229
     -1.57178      5.84834      7.80494         0.001211     -0.000907     -0.000550
      0.14193      8.41913      1.51887         0.001708     -0.002056      0.000518
     -0.71162      7.13346      4.64933         0.002150     -0.001156     -0.000501
      5.38973     -1.79357      6.44529        -0.001139      0.001361      0.000823
      6.35957     -0.30559      2.98656        -0.001685      0.000202     -0.000445
 -----------------------------------------------------------------------------------
    total drift:                               -0.010264     -0.006379      0.001707
```

Strain 6 is ε₆ = 1.5%.

```
point 1
DAV:  13    -0.911279032671E+03   -0.24648E-05   -0.15198E-05  5128   0.297E-02
   1 F= -.91127903E+03 E0= -.91127903E+03  d E =-.162938E-69
  in kB     -11.38533    -5.39429    -9.24400   -12.70358     0.18786    -1.30108
  largest force 436.8 meV/Å
point 2
DAV:  14    -0.911299826547E+03   -0.10197E-05   -0.15354E-05  5144   0.361E-02
   1 F= -.91129983E+03 E0= -.91129983E+03  d E =-.494978E-46
  in kB      -9.32018    -7.56029   -10.12734    -3.45236     0.48641    -0.19235
  largest force 92.3 meV/Å
point 3
DAV:  15    -0.911300618950E+03   -0.78467E-06   -0.10143E-05  4984   0.292E-02
   1 F= -.91130062E+03 E0= -.91130062E+03  d E =-.401433E-31
  in kB      -7.29608   -10.38820   -10.81273    -3.71466    -0.85927     1.29197
  largest force 152.9 meV/Å
point 4
DAV:  14    -0.911307029838E+03    0.12865E-05   -0.12229E-05  5072   0.259E-02
   1 F= -.91130703E+03 E0= -.91130703E+03  d E =-.968904E-22
  in kB      -8.86436    -9.90312   -10.38190    -5.48388    -0.43783     0.42341
  largest force 36.4 meV/Å
point 5
DAV:  14    -0.911305574860E+03    0.10055E-05   -0.59295E-06  4392   0.236E-02
   1 F= -.91130557E+03 E0= -.91130557E+03  d E =-.363734E-21
  in kB      -9.11381    -8.96132   -10.05817    -5.22208    -0.22361    -0.01538
  largest force 66.6 meV/Å
point 6
DAV:  13    -0.911305574131E+03   -0.26357E-05   -0.14634E-05  5048   0.303E-02
   1 F= -.91130557E+03 E0= -.91130557E+03  d E =-.839154E-95
  in kB      -9.10662    -8.94543   -10.04884    -5.21288    -0.21391    -0.01390
  largest force 64.4 meV/Å
point 7
DAV:  15    -0.911295160618E+03   -0.17137E-05   -0.21665E-05  5784   0.371E-02
   1 F= -.91129516E+03 E0= -.91129516E+03  d E =-.362459E-47
  in kB      -9.21104   -10.59948   -10.97192    -5.05513    -0.71598     0.54294
  largest force 145.2 meV/Å
point 8
DAV:  14    -0.911308530274E+03    0.46256E-06   -0.14970E-05  5136   0.331E-02
   1 F= -.91130853E+03 E0= -.91130853E+03  d E =-.102759E-39
  in kB      -8.51071    -9.31109   -10.33213    -4.91072    -0.40594     0.45275
  largest force 21.3 meV/Å
point 9
DAV:  12    -0.911307438657E+03   -0.68445E-06   -0.11856E-05  5104   0.292E-02
   1 F= -.91130744E+03 E0= -.91130744E+03  d E =-.418079E-33
  in kB      -8.76557    -9.50670   -10.44338    -4.51147    -0.24106     0.39338
  largest force 35.4 meV/Å
point 10
DAV:  14    -0.911308881848E+03   -0.11949E-06   -0.26774E-06  4160   0.169E-02
   1 F= -.91130888E+03 E0= -.91130888E+03  d E =-.548152E-29
  in kB      -8.71178    -9.48341   -10.41287    -4.90082    -0.38924     0.42048
  largest force 11.3 meV/Å
point 11
DAV:  14    -0.911308478520E+03    0.22481E-06   -0.17046E-06  3864   0.149E-02
   1 F= -.91130848E+03 E0= -.91130848E+03  d E =-.389383E-24
  in kB      -8.87183    -9.58071   -10.37871    -4.83070    -0.35033     0.33556
  largest force 16.9 meV/Å
point 12
DAV:  14    -0.911308868366E+03   -0.34925E-08   -0.14981E-06  3496   0.128E-02
   1 F= -.91130887E+03 E0= -.91130887E+03  d E =-.163653E-21
  in kB      -8.76322    -9.50675   -10.41584    -4.87158    -0.37298     0.39442
  largest force 19.6 meV/Å
point 13
DAV:  14    -0.911308874589E+03   -0.56563E-07   -0.11243E-06  3152   0.101E-02
   1 F= -.91130887E+03 E0= -.91130887E+03  d E =-.143501E-19
  in kB      -8.79552    -9.47592   -10.38599    -4.82456    -0.36128     0.35595
  largest force 17.4 meV/Å
point 14
DAV:  14    -0.911308885349E+03   -0.31636E-07   -0.10552E-06  3200   0.100E-02
   1 F= -.91130889E+03 E0= -.91130889E+03  d E =-.190386E-18
  in kB      -8.74734    -9.46298   -10.38795    -4.85805    -0.39273     0.37619
  largest force 24.2 meV/Å
point 15
DAV:  14    -0.911308881713E+03   -0.18437E-07   -0.15794E-06  3200   0.133E-02
   1 F= -.91130888E+03 E0= -.91130888E+03  d E =-.988745E-18
  in kB      -8.71262    -9.47099   -10.39732    -4.88102    -0.38175     0.39852
  largest force 24.4 meV/Å
point 16
DAV:  14    -0.911308862900E+03   -0.15671E-06   -0.11378E-06  3304   0.102E-02
   1 F= -.91130886E+03 E0= -.91130886E+03  d E =-.593038E-17
  in kB      -8.72521    -9.47809   -10.41576    -4.84229    -0.37453     0.38415
  largest force 29.5 meV/Å
point 17
DAV:  14    -0.911308828557E+03    0.26661E-06   -0.13749E-06  3440   0.129E-02
   1 F= -.91130883E+03 E0= -.91130883E+03  d E =-.193560E-16
  in kB      -8.79686    -9.47523   -10.38945    -4.84604    -0.38989     0.34918
  largest force 6.4 meV/Å
point 18
DAV:  13    -0.911308827241E+03   -0.28288E-05   -0.16236E-05  5176   0.309E-02
   1 F= -.91130883E+03 E0= -.91130883E+03  d E =-.879219E-88
  in kB      -8.76453    -9.43520   -10.35807    -4.83931    -0.37931     0.35065
  largest force 5.1 meV/Å
point 19
DAV:  11    -0.911308708975E+03   -0.21393E-05   -0.25765E-05  6560   0.347E-02
   1 F= -.91130871E+03 E0= -.91130871E+03  d E =-.257123E-64
  in kB      -8.72084    -9.53747   -10.44611    -4.81846    -0.35756     0.43469
  largest force 16.7 meV/Å
point 20
DAV:  12    -0.911308886811E+03    0.44810E-06   -0.30670E-06  4160   0.195E-02
   1 F= -.91130889E+03 E0= -.91130889E+03  d E =-.580799E-45
  in kB      -8.78947    -9.51512   -10.42210    -4.85315    -0.39673     0.37084
  largest force 9.0 meV/Å
point 21
DAV:  11    -0.911308778429E+03    0.10815E-05   -0.17996E-05  5744   0.284E-02
   1 F= -.91130878E+03 E0= -.91130878E+03  d E =-.292148E-33
  in kB      -8.76751    -9.43643   -10.41463    -4.83547    -0.34963     0.38028
  largest force 32.9 meV/Å
point 22
DAV:  14    -0.911308832295E+03    0.28437E-06   -0.14217E-06  3528   0.127E-02
   1 F= -.91130883E+03 E0= -.91130883E+03  d E =-.917640E-31
  in kB      -8.71313    -9.46972   -10.38984    -4.85843    -0.39409     0.41239
  largest force 8.1 meV/Å
point 23
DAV:  14    -0.911308764683E+03   -0.43758E-07   -0.15975E-06  3752   0.119E-02
   1 F= -.91130876E+03 E0= -.91130876E+03  d E =-.346630E-29
  in kB      -8.74628    -9.51367   -10.41298    -4.84569    -0.39954     0.36583
  largest force 18.4 meV/Å
point 24
DAV:  14    -0.911308772762E+03   -0.15571E-08   -0.13618E-06  3384   0.122E-02
   1 F= -.91130877E+03 E0= -.91130877E+03  d E =-.167871E-28
  in kB      -8.79710    -9.46244   -10.45246    -4.84351    -0.35189     0.36371
  largest force 6.6 meV/Å
point 25
DAV:  14    -0.911308829191E+03    0.91968E-08   -0.14752E-06  3392   0.135E-02
   1 F= -.91130883E+03 E0= -.91130883E+03  d E =-.306746E-27
  in kB      -8.71706    -9.44332   -10.35772    -4.84646    -0.33902     0.40973
  largest force 9.0 meV/Å
point 26
DAV:  14    -0.911308830124E+03   -0.80501E-07   -0.15626E-06  3320   0.130E-02
   1 F= -.91130883E+03 E0= -.91130883E+03  d E =-.129237E-26
  in kB      -8.77563    -9.43598   -10.41008    -4.83339    -0.34135     0.37307
  largest force 21.5 meV/Å
point 27
DAV:  14    -0.911308795597E+03    0.23370E-06   -0.13165E-06  3352   0.123E-02
   1 F= -.91130880E+03 E0= -.91130880E+03  d E =-.755808E-25
  in kB      -8.80146    -9.49125   -10.48214    -4.83599    -0.40491     0.37117
  largest force 27.9 meV/Å
point 28
DAV:  14    -0.911308850046E+03    0.36845E-07   -0.13264E-06  3480   0.128E-02
   1 F= -.91130885E+03 E0= -.91130885E+03  d E =-.767711E-25
  in kB      -8.72843    -9.47648   -10.38890    -4.89506    -0.38739     0.39760
  largest force 9.6 meV/Å
point 29
DAV:  14    -0.911308671323E+03   -0.22582E-06   -0.15721E-06  3528   0.130E-02
   1 F= -.91130867E+03 E0= -.91130867E+03  d E =-.321528E-23
  in kB      -8.72088    -9.43888   -10.29625    -4.82363    -0.29124     0.37978
  largest force 9.6 meV/Å
point 30
DAV:  14    -0.911308834591E+03   -0.79424E-07   -0.12641E-06  3264   0.105E-02
   1 F= -.91130883E+03 E0= -.91130883E+03  d E =-.165168E-22
  in kB      -8.76292    -9.48724   -10.41141    -4.88094    -0.36556     0.39753
  largest force 13.8 meV/Å
point 31
DAV:  14    -0.911308833482E+03   -0.91668E-06   -0.60955E-06  4528   0.241E-02
   1 F= -.91130883E+03 E0= -.91130883E+03  d E =-.259839E-81
  in kB      -8.72834    -9.44162   -10.37091    -4.87616    -0.35614     0.39504
  largest force 9.8 meV/Å
point 32
DAV:  14    -0.911308830314E+03    0.13204E-06   -0.11867E-06  3768   0.117E-02
   1 F= -.91130883E+03 E0= -.91130883E+03  d E =-.243718E-46
  in kB      -8.83294    -9.48685   -10.43096    -4.77955    -0.33670     0.35286
  largest force 21.8 meV/Å
point 33
DAV:  14    -0.911308859636E+03    0.30383E-06   -0.13111E-06  3400   0.130E-02
   1 F= -.91130886E+03 E0= -.91130886E+03  d E =-.168535E-31
  in kB      -8.79630    -9.52591   -10.43403    -4.85766    -0.37348     0.38636
  largest force 6.0 meV/Å
point 34
DAV:  14    -0.911308842790E+03   -0.26266E-07   -0.17364E-06  3336   0.150E-02
   1 F= -.91130884E+03 E0= -.91130884E+03  d E =-.847510E-29
  in kB      -8.73382    -9.47502   -10.39000    -4.85290    -0.35776     0.38961
  largest force 14.2 meV/Å
point 35
DAV:  14    -0.911308859531E+03   -0.53056E-07   -0.13707E-06  3336   0.133E-02
   1 F= -.91130886E+03 E0= -.91130886E+03  d E =-.129314E-27
  in kB      -8.76372    -9.49333   -10.40501    -4.85795    -0.37146     0.38506
  largest force 10.3 meV/Å
point 36
DAV:  14    -0.911308860031E+03   -0.17186E-07   -0.15950E-07  3160   0.373E-03
   1 F= -.91130886E+03 E0= -.91130886E+03  d E =-.206739E-26
  in kB      -8.78076    -9.51071   -10.42127    -4.85793    -0.37220     0.38521
  largest force 5.8 meV/Å
```

The last point's cell, positions and forces are:

```
  volume of cell :      807.68
      direct lattice vectors                 reciprocal lattice vectors
     8.611744200  0.064632700  0.000031600     0.116093584  0.003569319  0.033388606
    -0.301533800  9.807556200 -0.000004600    -0.000765219  0.101938692  0.041148149
    -2.630393100 -3.878960500  9.560656900    -0.000000384  0.000000037  0.104595233

 POSITION                                       TOTAL-FORCE (eV/Angst)
 -----------------------------------------------------------------------------------
      3.67353      3.30643      8.00893        -0.000005      0.000198     -0.000002
      0.18221      2.41583      6.78226         0.001128     -0.000952      0.000123
      3.88754     -0.04796      4.67880         0.000551      0.001372     -0.000789
      6.01238      4.44704      7.03200        -0.000242     -0.000495     -0.000365
      1.14283      1.30954      4.54599        -0.000016      0.000302     -0.000744
     -1.20425      0.44128      5.69341        -0.000361     -0.000817     -0.000237
      2.48273      1.08070      6.75631         0.000510     -0.000728     -0.000336
      4.81838      2.14326      5.75497        -0.000539     -0.000176     -0.000496
      2.52967      3.58266      5.83789         0.000130     -0.000544      0.000432
      0.84099     -1.22285      5.36078         0.001779      0.000394      0.000891
      3.75023      5.84518      7.10838         0.000754     -0.000210      0.000651
      1.09528      4.62578      7.88016        -0.000882     -0.000600     -0.001278
      5.35534      5.89264      1.62003         0.000107     -0.000101     -0.000621
      1.97007      5.05447      0.36574        -0.000672      0.000707     -0.000387
      3.00724     -1.38387      7.77504         0.002166      0.000365      0.002365
      7.77307      6.94243      0.77383         0.000240      0.000721      0.001079
      0.54743     -0.04963      7.74831         0.000465      0.000142      0.000306
     -1.90175     -0.75880      8.63100         0.000066      0.000049     -0.000305
      4.20049      3.56459      0.35502        -0.000239      0.000662     -0.000650
      3.96955      0.69852      9.09967        -0.001636      0.001091      0.000126
      1.72600      2.25493      9.02715        -0.000154      0.000380     -0.000306
      0.03293     -2.56557      8.58250        -0.000070      0.000463     -0.000945
      5.52609      8.39692      0.72204        -0.001639     -0.000675     -0.000719
      2.85118      7.28540      1.45949        -0.000101     -0.000468      0.000162
      4.45216      4.67687      4.81382         0.000092     -0.000406      0.000490
      1.01133      3.87721      3.53871        -0.000657      0.000574      0.000251
      4.67263      1.12617      1.63821        -0.002493      0.000309     -0.001085
      6.86531      5.70168      3.89745         0.000277      0.000250     -0.000146
      2.18980      2.56307      1.36667        -0.000364     -0.000259     -0.000504
     -0.28866      1.97549      2.22806         0.000595     -0.000310      0.000134
      3.14689      2.35686      3.56446         0.000347      0.000278      0.000347
      5.54173      3.34895      2.73396         0.001166     -0.002438      0.000066
      3.38958      4.90362      2.65222         0.000596     -0.000403     -0.000279
      1.63563      0.10545      2.23083         0.000163     -0.000029      0.001364
      4.65850      7.17775      3.84715        -0.000526     -0.000096     -0.000698
      2.00376      6.01892      4.71509         0.000183     -0.000316      0.001235
     -1.37972      3.11490      4.75285        -0.000292      0.001240     -0.000619
     -2.32238      1.83062      7.99730         0.000068      0.000072      0.001242
      3.43799      1.45199      5.19572        -0.000059     -0.002927      0.000013
      0.39236      0.37012      5.94147         0.001560     -0.001304      0.000133
      1.56228      3.13205      7.37659         0.000326      0.001725      0.001387
      4.33061      4.40619      6.65966        -0.000614     -0.000699     -0.000821
      2.53986      0.06552      8.33744         0.000365      0.001302      0.000119
     -0.36301     -0.94703      9.11509        -0.000023     -0.000632     -0.000709
      3.33363      5.77684      1.00550        -0.000356     -0.002464      0.000124
      6.08730      6.95437      0.26805         0.000349      0.000412     -0.000370
      4.22162      2.66559      2.00922         0.000714      0.001243      0.000010
      1.29031      1.71600      2.75744        -0.000216      0.000851     -0.000285
      2.43140      4.51164      4.21279         0.000387     -0.000642     -0.001745
      5.19402      5.69195      3.44739         0.000207      0.000693      0.000851
      3.19583      9.33742      0.47999        -0.005265     -0.002475     -0.000543
      1.42262      6.71828      6.87886         0.003029      0.001474      0.001624
      2.33211      8.09711      3.66886        -0.001181      0.000199     -0.000508
      0.16735      5.38331      2.13457         0.001154      0.004883      0.002503
      7.43526      3.30356      0.90387         0.001233      0.001221     -0.000032
     -1.47820      5.83921      7.78991         0.001465     -0.001747     -0.000774
      0.20358      8.42260      1.51571         0.001491     -0.001999      0.001095
     -0.63775      7.12809      4.63291         0.001726     -0.000318     -0.000876
      5.44942     -1.75880      6.50362        -0.003120      0.000611      0.000352
      6.37261     -0.26046      3.04058        -0.003668      0.001046     -0.001299
 -----------------------------------------------------------------------------------
    total drift:                                0.005819     -0.000764      0.004656
```

Strain 6 reversed is ε₆ = −1.5%.

```
point 1
DAV:  13    -0.911277896023E+03   -0.29272E-05   -0.18403E-05  5224   0.334E-02
   1 F= -.91127790E+03 E0= -.91127790E+03  d E =-.235424E-76
  in kB      -3.70726    -9.48804    -6.01046    12.83557    -0.01490     1.48092
  largest force 439.1 meV/Å
point 2
DAV:  14    -0.911304529758E+03   -0.89663E-06   -0.12436E-05  5048   0.305E-02
   1 F= -.91130453E+03 E0= -.91130453E+03  d E =-.173018E-45
  in kB      -6.46330    -7.89009    -5.05392     3.79660    -0.35612     0.06852
  largest force 82.3 meV/Å
point 3
DAV:  14    -0.911303050470E+03   -0.13033E-05   -0.29063E-05  6032   0.363E-02
   1 F= -.91130305E+03 E0= -.91130305E+03  d E =-.388847E-35
  in kB      -7.22104    -5.04320    -5.07439     3.70493     0.65845    -0.87465
  largest force 137.5 meV/Å
point 4
DAV:  14    -0.911308605021E+03   -0.20300E-05   -0.26035E-05  6136   0.315E-02
   1 F= -.91130861E+03 E0= -.91130861E+03  d E =-.334323E-34
  in kB      -6.39962    -5.71679    -4.98781     4.26073     0.27079    -0.34188
  largest force 21.1 meV/Å
point 5
DAV:  14    -0.911308780059E+03   -0.20638E-06   -0.19302E-06  4136   0.134E-02
   1 F= -.91130878E+03 E0= -.91130878E+03  d E =-.580542E-29
  in kB      -6.60800    -5.87827    -4.99532     4.50498     0.36163    -0.34745
  largest force 21.8 meV/Å
point 6
DAV:  14    -0.911309158088E+03   -0.17713E-06   -0.19315E-06  4112   0.141E-02
   1 F= -.91130916E+03 E0= -.91130916E+03  d E =-.223645E-27
  in kB      -6.63135    -6.08000    -5.06526     4.49805     0.25282    -0.41709
  largest force 17.6 meV/Å
point 7
DAV:  14    -0.911308976378E+03   -0.38648E-06   -0.51651E-06  4056   0.154E-02
   1 F= -.91130898E+03 E0= -.91130898E+03  d E =-.517517E-25
  in kB      -6.50686    -6.11787    -5.06561     4.49743     0.15463    -0.34336
  largest force 17.9 meV/Å
point 8
DAV:  14    -0.911309247736E+03    0.38743E-06   -0.20425E-06  3640   0.142E-02
   1 F= -.91130925E+03 E0= -.91130925E+03  d E =-.283551E-24
  in kB      -6.60996    -5.97345    -5.08522     4.53842     0.28447    -0.39200
  largest force 12.9 meV/Å
point 9
DAV:  14    -0.911309210637E+03    0.19977E-06   -0.15038E-06  3320   0.134E-02
   1 F= -.91130921E+03 E0= -.91130921E+03  d E =-.230131E-23
  in kB      -6.51933    -5.81036    -5.07343     4.52561     0.28836    -0.37718
  largest force 14.4 meV/Å
point 10
DAV:  14    -0.911309229520E+03   -0.93918E-07   -0.11360E-06  3200   0.993E-03
   1 F= -.91130923E+03 E0= -.91130923E+03  d E =-.481882E-22
  in kB      -6.54133    -5.96165    -5.04533     4.50563     0.25489    -0.36652
  largest force 13.1 meV/Å
point 11
DAV:  14    -0.911309233150E+03   -0.21915E-07   -0.11360E-06  3200   0.107E-02
   1 F= -.91130923E+03 E0= -.91130923E+03  d E =-.204811E-21
  in kB      -6.56162    -6.04847    -5.09085     4.47397     0.17693    -0.38275
  largest force 19.9 meV/Å
point 12
DAV:  14    -0.911309232221E+03   -0.65396E-07   -0.11871E-06  3360   0.110E-02
   1 F= -.91130923E+03 E0= -.91130923E+03  d E =-.430715E-21
  in kB      -6.58016    -5.91548    -5.06708     4.49789     0.23545    -0.41129
  largest force 15.8 meV/Å
point 13
DAV:  14    -0.911309214187E+03    0.70926E-07   -0.13699E-06  3360   0.127E-02
   1 F= -.91130921E+03 E0= -.91130921E+03  d E =-.633934E-20
  in kB      -6.53135    -5.92047    -5.02639     4.52353     0.28794    -0.35622
  largest force 9.2 meV/Å
point 14
DAV:  14    -0.911309281153E+03    0.99986E-07   -0.12942E-06  3224   0.127E-02
   1 F= -.91130928E+03 E0= -.91130928E+03  d E =-.155768E-19
  in kB      -6.58004    -5.92906    -5.07258     4.52587     0.25619    -0.38939
  largest force 6.9 meV/Å
point 15
DAV:  14    -0.911309257656E+03   -0.70751E-07   -0.12476E-06  3200   0.109E-02
   1 F= -.91130926E+03 E0= -.91130926E+03  d E =-.541412E-19
  in kB      -6.57854    -6.00159    -5.07870     4.49153     0.21905    -0.37553
  largest force 6.0 meV/Å
point 16
DAV:  14    -0.911309258184E+03   -0.15061E-07   -0.14731E-07  3008   0.363E-03
   1 F= -.91130926E+03 E0= -.91130926E+03  d E =-.205953E-18
  in kB      -6.59192    -6.01502    -5.09173     4.49197     0.21905    -0.37532
  largest force 5.2 meV/Å
```

The last point's cell, positions and forces are:

```
  volume of cell :      807.68
      direct lattice vectors                 reciprocal lattice vectors
     8.611743600 -0.064543500  0.000031600     0.116160187  0.005311223  0.033388606
    -0.448689400  9.813182800 -0.000004600     0.000763861  0.101938683  0.041148148
    -2.572501300 -3.839938700  9.560656900    -0.000000384  0.000000031  0.104595233

 POSITION                                       TOTAL-FORCE (eV/Angst)
 -----------------------------------------------------------------------------------
      3.63376      3.24483      7.99474         0.000029      0.000190     -0.000770
      0.14351      2.39314      6.79341        -0.001303     -0.001409      0.000908
      3.84620     -0.10091      4.66410         0.002003      0.001016      0.000171
      5.97122      4.34204      6.99468        -0.000456     -0.000058     -0.000061
      1.07358      1.30715      4.55394         0.000210      0.000737      0.001743
     -1.23760      0.40678      5.72293         0.001729      0.002043     -0.001745
      2.45082      1.03775      6.74942         0.000856      0.000960     -0.000769
      4.78295      2.08277      5.74271        -0.000449      0.000489      0.001208
      2.48170      3.54685      5.84196        -0.000989      0.000179     -0.000009
      0.86397     -1.21779      5.39132         0.000410      0.000863     -0.002039
      3.71566      5.78245      7.12284        -0.000778     -0.002011     -0.000962
      1.05902      4.60038      7.89187        -0.001505     -0.002232     -0.000582
      5.27851      5.82696      1.60812        -0.000601      0.000531      0.000064
      1.88987      5.01676      0.37403        -0.000175     -0.001881     -0.000645
      2.98238     -1.43177      7.77491        -0.000918      0.000173     -0.000904
      7.69911      6.80629      0.73891        -0.000048     -0.000359     -0.000463
      0.52823     -0.05367      7.76757         0.000414     -0.000880     -0.000269
     -1.91104     -0.77827      8.64813         0.001784      0.002468     -0.000307
      4.13611      3.50695      0.35928         0.000388     -0.000524     -0.001158
      3.95825      0.63235      9.09925         0.000377     -0.000879      0.000763
      1.70175      2.22876      9.02991        -0.000409     -0.000215     -0.000601
      0.07052     -2.56086      8.62017        -0.001440      0.000598     -0.000133
      5.47152      8.33020      0.70334         0.001337     -0.000732     -0.000742
      2.78275      7.24515      1.46740        -0.002828     -0.000682     -0.001740
      4.38659      4.62698      4.80766        -0.000241     -0.000649      0.000587
      0.95316      3.85631      3.54471        -0.002207      0.001563     -0.000075
      4.62135      1.06828      1.64435        -0.001209      0.000289      0.002641
      6.80918      5.58535      3.86449         0.000108     -0.000704     -0.000038
      2.13834      2.54525      1.38547         0.000827     -0.001395     -0.001612
     -0.34167      1.96791      2.21343         0.000387      0.000867      0.002842
      3.09339      2.31667      3.57105         0.000510      0.000916      0.000933
      5.47941      3.29994      2.73389         0.001519     -0.001477     -0.000929
      3.32213      4.86435      2.65722        -0.000361     -0.001530     -0.000455
      1.61295      0.10137      2.26238        -0.002245     -0.001057      0.001318
      4.61532      7.11610      3.83609        -0.000129     -0.001452      0.000476
      1.94989      5.99063      4.73154         0.001689      0.000277     -0.000830
     -1.42561      3.12830      4.75093        -0.000328     -0.000065      0.001182
     -2.35137      1.84747      7.99327         0.000053      0.001739      0.000650
      3.39974      1.39740      5.18741         0.000880      0.000352     -0.000877
      0.36421      0.36131      5.95959        -0.002145     -0.003897     -0.001731
      1.52599      3.10797      7.38615         0.001113      0.002552      0.000487
      4.28263      4.34616      6.64980        -0.000003      0.000471      0.000367
      2.52444      0.02209      8.33361         0.000643     -0.002119     -0.000423
     -0.36879     -0.94944      9.13188        -0.000423     -0.002014     -0.000805
      3.25672      5.73278      1.01221         0.001805      0.003684      0.003212
      6.00890      6.87626      0.25605        -0.000834      0.001962      0.001032
      4.16282      2.60751      2.00986        -0.002057      0.002198     -0.001532
      1.23169      1.70461      2.77011         0.000217     -0.000924     -0.000657
      2.37286      4.48287      4.22302         0.001569      0.000287     -0.000291
      5.13172      5.62325      3.43446         0.000210      0.002507      0.000232
      3.04930      9.28204      0.46572         0.002054      0.002507      0.002112
      1.30428      6.67608      6.86912        -0.001073     -0.000145     -0.000626
      2.19183      8.04553      3.64579         0.001341     -0.000223      0.001866
      0.10100      5.38889      2.14173         0.000544      0.000250      0.001693
      7.37519      3.18524      0.89862        -0.000542     -0.001080     -0.000415
     -1.54878      5.85919      7.78286        -0.000291     -0.001418     -0.000012
      0.09258      8.41535      1.51066         0.000093      0.000504     -0.000229
     -0.72208      7.13870      4.63048        -0.000166     -0.000459     -0.000950
      5.45334     -1.81176      6.48109         0.000844     -0.000795      0.000011
      6.35857     -0.31834      3.02011         0.000210      0.000090     -0.000113
 -----------------------------------------------------------------------------------
    total drift:                               -0.006676     -0.003290     -0.005345
```

### From the stresses to their changes

With a finite basis, VASP's normal stresses carry an offset, which its energies don't, and which falls as one over the volume. It can be read from any strain that changes the volume, provided that both its cells settled and stayed in the same state. Between the two signs, Simpson's rule gives the work per volume as (σ₊ + 4σ₀ + σ₋)·ε/3, and the excess of that over the rise in energy per volume, divided by the change in relative volume, is the offset.

| strain | work (MPa) | rise in energy (MPa) | change in relative volume | offset (GPa) |
| --- | --- | --- | --- | --- |
| 1 | 15.37 | -0.22 | 0.020 | 0.779 |
| 2 | 15.17 | -0.19 | 0.020 | 0.768 |
| 3 | 15.38 | -0.35 | 0.020 | 0.787 |

Their median, 0.779 GPa, times the unstrained volume over the cell's own, is taken off every normal stress from here on. The values span 0.019 GPa. That leaves the unstrained cell with a stress of 0.000 -0.004 0.000 0.003 -0.004 -0.002 GPa.

Strain 1. Less the offset, the relaxed stress is 0.800 0.564 0.691 -0.055 0.027 0.079 GPa, and the opposite strain's -0.867 -0.594 -0.735 0.058 -0.020 -0.064. Half their difference is 0.834 0.579 0.713 -0.057 0.023 0.072 GPa. From the first points, with the atoms clamped, it is 2.789 1.097 1.067 0.077 0.312 0.256 GPa. The atoms relaxed away from where the strain put them. Taking half the difference between the two signs, the root mean square and the largest shift of each element are, in mÅ: O 18.4 and 34.4; K 9.3 and 11.5; V 9.6 and 13.3; Ag 12.6 and 16.6; Au 11.9 and 17.5; Tl 28.3 and 28.9.

Strain 2. Less the offset, the relaxed stress is 0.557 1.011 0.827 -0.012 0.057 0.119 GPa, and the opposite strain's -0.601 -1.119 -0.879 0.009 -0.068 -0.115. Half their difference is 0.579 1.065 0.853 -0.010 0.063 0.117 GPa. From the first points, with the atoms clamped, it is 1.096 3.103 0.982 0.416 0.031 -0.137 GPa. The atoms relaxed away from where the strain put them. Taking half the difference between the two signs, the root mean square and the largest shift of each element are, in mÅ: O 17.1 and 25.0; K 8.6 and 11.9; V 13.1 and 19.7; Ag 13.2 and 18.7; Au 10.1 and 11.9; Tl 23.0 and 23.9.

Strain 3. Less the offset, the relaxed stress is 0.683 0.827 1.678 -0.259 0.012 0.179 GPa, and the opposite strain's -0.739 -0.877 -1.740 0.271 -0.020 -0.179. Half their difference is 0.711 0.852 1.709 -0.265 0.016 0.179 GPa. From the first points, with the atoms clamped, it is 1.067 0.982 2.562 -0.227 0.041 0.108 GPa. The atoms relaxed away from where the strain put them. Taking half the difference between the two signs, the root mean square and the largest shift of each element are, in mÅ: O 19.5 and 38.5; K 3.8 and 4.0; V 16.8 and 23.6; Ag 14.5 and 16.6; Au 11.3 and 17.4; Tl 12.3 and 14.9.

Strain 4. Less the offset, the relaxed stress is -0.097 -0.027 -0.408 0.373 0.051 0.033 GPa, and the opposite strain's 0.061 0.000 0.386 -0.371 -0.052 -0.026. Half their difference is -0.079 -0.014 -0.397 0.372 0.052 0.030 GPa. From the first points, with the atoms clamped, it is 0.116 0.624 -0.340 1.262 0.142 -0.010 GPa. The atoms relaxed away from where the strain put them. Taking half the difference between the two signs, the root mean square and the largest shift of each element are, in mÅ: O 22.8 and 47.2; K 6.2 and 8.0; V 18.1 and 21.6; Ag 26.4 and 31.4; Au 10.1 and 12.5; Tl 30.4 and 37.0.

Strain 5. Less the offset, the relaxed stress is 0.018 0.086 0.015 0.056 0.409 -0.030 GPa, and the opposite strain's -0.055 -0.106 -0.037 -0.051 -0.433 0.041. Half their difference is 0.037 0.096 0.026 0.053 0.421 -0.035 GPa. From the first points, with the atoms clamped, it is 0.469 0.048 0.062 0.142 1.193 0.139 GPa. The atoms relaxed away from where the strain put them. Taking half the difference between the two signs, the root mean square and the largest shift of each element are, in mÅ: O 19.6 and 45.6; K 6.4 and 7.7; V 13.5 and 20.7; Ag 8.1 and 10.3; Au 8.9 and 13.7; Tl 20.2 and 21.7.

Strain 6. Less the offset, the relaxed stress is 0.099 0.172 0.263 0.037 -0.039 0.486 GPa, and the opposite strain's -0.120 -0.178 -0.270 -0.022 0.038 -0.449. Half their difference is 0.109 0.175 0.266 0.030 -0.038 0.467 GPa. From the first points, with the atoms clamped, it is 0.384 -0.205 0.162 -0.010 0.139 1.277 GPa. The atoms relaxed away from where the strain put them. Taking half the difference between the two signs, the root mean square and the largest shift of each element are, in mÅ: O 19.0 and 37.5; K 7.2 and 9.3; V 11.8 and 18.1; Ag 13.1 and 17.4; Au 9.2 and 11.4; Tl 22.5 and 23.3.

### Checks

The energies give a second estimate of each strain's stiffness, ε·Cε/|ε|², which owes nothing to the stresses. It can be much noisier, since the number of plane waves changes in steps with the cell, and so is only a check against gross errors. The sag is the work done on a cell, by the trapezoid rule, less its rise in energy, as a mean over the two signs. It is near zero if the response is linear, and large if the atoms or electrons fell into another state.

| strain | stiffness from the stresses (GPa) | from the energies (GPa) | mean sag (meV/atom) | largest shift of an atom (mÅ) | largest stress that the fit misses (GPa) |
| --- | --- | --- | --- | --- | --- |
| 1 | 83.4 | 85.1 | -0.007 | 36.3 | 0.003 |
| 2 | 106.5 | 106.7 | -0.001 | 28.0 | 0.001 |
| 3 | 170.9 | 174.3 | -0.014 | 41.1 | 0.001 |
| 4 | 24.8 | 24.9 | -0.001 | 52.4 | 0.002 |
| 5 | 28.1 | 28.2 | -0.001 | 45.6 | 0.001 |
| 6 | 31.2 | 31.8 | -0.006 | 40.5 | 0.001 |

To test the k-mesh, strain 1's relaxed cells were calculated again on a 3×3×3 mesh, without relaxing further. Less the offset, the stress came out, in GPa, as:

```
strain 1          0.7991 0.5637 0.6921 -0.0569 0.0267 0.0791
strain 1 reversed -0.8699 -0.5952 -0.7350 0.0565 -0.0211 -0.0638
```

Divided by the strain's smallest component, 1%, the change in half their difference moves a constant by at most 0.09 GPa.

To test the strain's size, strain 6 was repeated at half of it.

For ε₆ = 0.75%, the points were:

```
point 1
DAV:  13    -0.911314982235E+03   -0.28009E-05   -0.15270E-05  5080   0.294E-02
   1 F= -.91131498E+03 E0= -.91131498E+03  d E =-.157869E-77
  in kB      -9.64211    -6.63558    -8.54676    -6.34758     0.05209    -0.64254
  largest force 218.4 meV/Å
point 2
DAV:  12    -0.911320673391E+03   -0.18027E-05   -0.19528E-05  5488   0.355E-02
   1 F= -.91132067E+03 E0= -.91132067E+03  d E =-.241576E-56
  in kB      -8.48272    -7.69027    -8.98169    -1.83966     0.22193    -0.09653
  largest force 47.1 meV/Å
point 3
DAV:  14    -0.911320521731E+03   -0.72048E-06   -0.99728E-06  5048   0.248E-02
   1 F= -.91132052E+03 E0= -.91132052E+03  d E =-.813503E-37
  in kB      -7.70955    -9.20432    -9.28553    -1.84396    -0.44628     0.60343
  largest force 74.2 meV/Å
point 4
DAV:  12    -0.911322049950E+03    0.26713E-05   -0.14652E-05  5600   0.347E-02
   1 F= -.91132205E+03 E0= -.91132205E+03  d E =-.579306E-30
  in kB      -8.31249    -8.89070    -9.03112    -2.66465    -0.27224     0.21753
  largest force 20.0 meV/Å
point 5
DAV:  14    -0.911320807961E+03    0.17896E-05   -0.75815E-06  4848   0.217E-02
   1 F= -.91132081E+03 E0= -.91132081E+03  d E =-.515761E-27
  in kB      -8.47292    -8.26557    -8.82163    -2.78083    -0.17495    -0.12638
  largest force 48.2 meV/Å
point 6
DAV:  14    -0.911322334610E+03    0.41637E-06   -0.29125E-06  4160   0.194E-02
   1 F= -.91132233E+03 E0= -.91132233E+03  d E =-.140939E-25
  in kB      -8.24791    -8.70626    -9.09398    -2.45826    -0.22283     0.23924
  largest force 24.0 meV/Å
point 7
DAV:  14    -0.911322295061E+03   -0.11866E-06   -0.14011E-06  3584   0.126E-02
   1 F= -.91132230E+03 E0= -.91132230E+03  d E =-.472241E-24
  in kB      -8.24639    -8.53504    -9.06410    -2.26757    -0.16902     0.17443
  largest force 15.0 meV/Å
point 8
DAV:  14    -0.911322391647E+03    0.78711E-07   -0.13598E-06  3424   0.128E-02
   1 F= -.91132239E+03 E0= -.91132239E+03  d E =-.243361E-22
  in kB      -8.28039    -8.64042    -9.14414    -2.40655    -0.20336     0.18497
  largest force 9.9 meV/Å
point 9
DAV:  14    -0.911322352894E+03   -0.12504E-06   -0.18662E-06  3736   0.127E-02
   1 F= -.91132235E+03 E0= -.91132235E+03  d E =-.189177E-21
  in kB      -8.26140    -8.71154    -9.07672    -2.50377    -0.25784     0.19354
  largest force 18.5 meV/Å
point 10
DAV:  14    -0.911322220962E+03    0.37152E-06   -0.20009E-06  3472   0.145E-02
   1 F= -.91132222E+03 E0= -.91132222E+03  d E =-.592847E-21
  in kB      -8.29387    -8.74027    -9.07817    -2.44556    -0.24783     0.21655
  largest force 11.9 meV/Å
point 11
DAV:  14    -0.911322342189E+03   -0.82509E-07   -0.16993E-06  3576   0.134E-02
   1 F= -.91132234E+03 E0= -.91132234E+03  d E =-.507412E-20
  in kB      -8.26122    -8.63240    -9.07546    -2.33349    -0.15612     0.16569
  largest force 10.1 meV/Å
point 12
DAV:  14    -0.911322372156E+03   -0.11196E-06   -0.13989E-06  3328   0.102E-02
   1 F= -.91132237E+03 E0= -.91132237E+03  d E =-.209060E-19
  in kB      -8.29999    -8.67090    -9.09897    -2.43566    -0.22188     0.17240
  largest force 9.0 meV/Å
point 13
DAV:  14    -0.911322253478E+03   -0.13900E-06   -0.14736E-06  3384   0.124E-02
   1 F= -.91132225E+03 E0= -.91132225E+03  d E =-.156032E-18
  in kB      -8.31477    -8.68364    -9.08704    -2.41929    -0.23639     0.20011
  largest force 12.2 meV/Å
point 14
DAV:  14    -0.911322424730E+03    0.10295E-06   -0.12473E-06  3312   0.125E-02
   1 F= -.91132242E+03 E0= -.91132242E+03  d E =-.291101E-18
  in kB      -8.28500    -8.65628    -9.13116    -2.38679    -0.22814     0.20702
  largest force 11.2 meV/Å
point 15
DAV:  13    -0.911322422280E+03   -0.26186E-05   -0.18613E-05  5360   0.325E-02
   1 F= -.91132242E+03 E0= -.91132242E+03  d E =-.334249E-73
  in kB      -8.25228    -8.62082    -9.09799    -2.38268    -0.21947     0.20506
  largest force 11.6 meV/Å
point 16
DAV:  10    -0.911322362245E+03   -0.14627E-05   -0.23972E-05  6392   0.321E-02
   1 F= -.91132236E+03 E0= -.91132236E+03  d E =-.295221E-52
  in kB      -8.33879    -8.62191    -9.11452    -2.37344    -0.15562     0.13327
  largest force 11.5 meV/Å
point 17
DAV:   9    -0.911322473778E+03    0.26281E-05   -0.10222E-05  5184   0.358E-02
   1 F= -.91132247E+03 E0= -.91132247E+03  d E =-.260875E-39
  in kB      -8.29238    -8.69944    -9.10323    -2.40671    -0.20837     0.19076
  largest force 6.2 meV/Å
point 18
DAV:   9    -0.911322456143E+03    0.22842E-05   -0.54884E-06  4408   0.311E-02
   1 F= -.91132246E+03 E0= -.91132246E+03  d E =-.121164E-34
  in kB      -8.29540    -8.64733    -9.14353    -2.36346    -0.19471     0.20783
  largest force 20.5 meV/Å
point 19
DAV:  14    -0.911322469723E+03   -0.76892E-07   -0.94751E-07  3208   0.962E-03
   1 F= -.91132247E+03 E0= -.91132247E+03  d E =-.404785E-29
  in kB      -8.30555    -8.64199    -9.13104    -2.36719    -0.17683     0.18802
  largest force 22.0 meV/Å
point 20
DAV:  13    -0.911322465451E+03   -0.22676E-05   -0.19836E-05  5360   0.340E-02
   1 F= -.91132247E+03 E0= -.91132247E+03  d E =-.147733E-60
  in kB      -8.26457    -8.60074    -9.08995    -2.36262    -0.17181     0.18612
  largest force 5.8 meV/Å
point 21
DAV:   9    -0.911322462484E+03    0.20404E-05   -0.13743E-05  5384   0.460E-02
   1 F= -.91132246E+03 E0= -.91132246E+03  d E =-.154848E-51
  in kB      -8.31308    -8.72313    -9.13498    -2.42681    -0.21935     0.21053
  largest force 26.2 meV/Å
point 22
DAV:  17    -0.911287399276E+03   -0.17091E-06   -0.10043E-05  5280   0.261E-02
   1 F= -.91128740E+03 E0= -.91128740E+03  d E =-.121176E-42
  in kB      -8.53817   -10.42261    -9.61216    -3.21605    -0.79610     0.50483
  largest force 132.5 meV/Å
point 23
DAV:  17    -0.911321640350E+03   -0.27554E-05   -0.17178E-05  5408   0.225E-02
   1 F= -.91132164E+03 E0= -.91132164E+03  d E =-.341299E-33
  in kB      -8.37628    -8.74415    -9.14156    -2.46462    -0.19124     0.18518
  largest force 44.1 meV/Å
point 24
DAV:  14    -0.911322366997E+03    0.10807E-05   -0.20894E-06  3536   0.162E-02
   1 F= -.91132237E+03 E0= -.91132237E+03  d E =-.640437E-30
  in kB      -8.31835    -8.73476    -9.14157    -2.43950    -0.21785     0.20003
  largest force 13.4 meV/Å
point 25
DAV:  14    -0.911322266844E+03   -0.90018E-07   -0.11284E-06  3320   0.100E-02
   1 F= -.91132227E+03 E0= -.91132227E+03  d E =-.117734E-27
  in kB      -8.39012    -8.72411    -9.13534    -2.42327    -0.22009     0.16662
  largest force 13.3 meV/Å
point 26
DAV:  14    -0.911322400781E+03   -0.91604E-07   -0.11271E-06  3232   0.963E-03
   1 F= -.91132240E+03 E0= -.91132240E+03  d E =-.370842E-26
  in kB      -8.30921    -8.71553    -9.11593    -2.44215    -0.22982     0.18615
  largest force 10.5 meV/Å
point 27
DAV:  14    -0.911322421565E+03   -0.11595E-06   -0.14328E-06  3128   0.115E-02
   1 F= -.91132242E+03 E0= -.91132242E+03  d E =-.716317E-25
  in kB      -8.32148    -8.68188    -9.10519    -2.42790    -0.21693     0.16396
  largest force 25.5 meV/Å
point 28
DAV:  14    -0.911322433372E+03   -0.11835E-06   -0.12015E-06  3120   0.107E-02
   1 F= -.91132243E+03 E0= -.91132243E+03  d E =-.676899E-24
  in kB      -8.32744    -8.70429    -9.12444    -2.40892    -0.22270     0.17786
  largest force 25.3 meV/Å
point 29
DAV:  14    -0.911322409230E+03   -0.37107E-07   -0.13642E-06  3200   0.114E-02
   1 F= -.91132241E+03 E0= -.91132241E+03  d E =-.338313E-23
  in kB      -8.34028    -8.67238    -9.12600    -2.40317    -0.19219     0.19180
  largest force 16.7 meV/Å
point 30
DAV:  14    -0.911322454182E+03    0.60623E-07   -0.12422E-06  3208   0.116E-02
   1 F= -.91132245E+03 E0= -.91132245E+03  d E =-.181733E-22
  in kB      -8.26872    -8.67405    -9.09283    -2.42953    -0.22830     0.20637
  largest force 6.7 meV/Å
point 31
DAV:  13    -0.911322451202E+03   -0.25520E-05   -0.20156E-05  5440   0.340E-02
   1 F= -.91132245E+03 E0= -.91132245E+03  d E =-.996302E-82
  in kB      -8.25648    -8.66324    -9.08359    -2.42468    -0.22060     0.20484
  largest force 4.8 meV/Å
point 32
DAV:  11    -0.911322368402E+03    0.16080E-07   -0.62218E-06  4632   0.275E-02
   1 F= -.91132237E+03 E0= -.91132237E+03  d E =-.854070E-58
  in kB      -8.41313    -8.66624    -9.17003    -2.33449    -0.15442     0.13150
  largest force 25.6 meV/Å
point 33
DAV:  11    -0.911322469224E+03   -0.24545E-05   -0.25307E-05  6120   0.306E-02
   1 F= -.91132247E+03 E0= -.91132247E+03  d E =-.194589E-40
  in kB      -8.32629    -8.69235    -9.11000    -2.40477    -0.21044     0.18266
  largest force 23.7 meV/Å
point 34
DAV:  12    -0.911322296350E+03   -0.93595E-06   -0.76786E-06  4896   0.223E-02
   1 F= -.91132230E+03 E0= -.91132230E+03  d E =-.993639E-30
  in kB      -8.16688    -8.65252    -9.07725    -2.43551    -0.25081     0.23227
  largest force 21.5 meV/Å
point 35
DAV:  14    -0.911322447776E+03   -0.18600E-06   -0.23360E-06  3560   0.155E-02
   1 F= -.91132245E+03 E0= -.91132245E+03  d E =-.110815E-27
  in kB      -8.27717    -8.62807    -9.15955    -2.39235    -0.17257     0.21099
  largest force 31.3 meV/Å
point 36
DAV:  14    -0.911322266173E+03    0.16413E-06   -0.15913E-06  3600   0.129E-02
   1 F= -.91132227E+03 E0= -.91132227E+03  d E =-.224633E-25
  in kB      -8.35063    -8.67831    -9.05296    -2.39444    -0.24272     0.15066
  largest force 30.4 meV/Å
point 37
DAV:  14    -0.911322477081E+03    0.26062E-06   -0.14002E-06  3488   0.133E-02
   1 F= -.91132248E+03 E0= -.91132248E+03  d E =-.975398E-25
  in kB      -8.26980    -8.66123    -9.10743    -2.42003    -0.23364     0.18600
  largest force 16.7 meV/Å
point 38
DAV:  14    -0.911322416658E+03    0.20227E-07   -0.11179E-06  3200   0.114E-02
   1 F= -.91132242E+03 E0= -.91132242E+03  d E =-.117222E-23
  in kB      -8.28810    -8.65010    -9.09398    -2.38211    -0.21692     0.18953
  largest force 6.5 meV/Å
point 39
DAV:  14    -0.911322482038E+03   -0.76601E-07   -0.90870E-07  3200   0.973E-03
   1 F= -.91132248E+03 E0= -.91132248E+03  d E =-.600012E-23
  in kB      -8.28377    -8.63716    -9.09849    -2.39362    -0.21501     0.18477
  largest force 6.0 meV/Å
point 40
DAV:  14    -0.911322482454E+03   -0.15410E-07   -0.12975E-07  3008   0.330E-03
   1 F= -.91132248E+03 E0= -.91132248E+03  d E =-.335940E-22
  in kB      -8.28237    -8.63679    -9.09672    -2.39344    -0.21631     0.18423
  largest force 4.4 meV/Å
```

For ε₆ = −0.75%, the points were:

```
point 1
DAV:  13    -0.911314887017E+03   -0.28737E-05   -0.20516E-05  5360   0.354E-02
   1 F= -.91131489E+03 E0= -.91131489E+03  d E =-.110501E-78
  in kB      -5.79945    -8.68002    -6.93368     6.42070    -0.05109     0.75079
  largest force 219.8 meV/Å
point 2
DAV:  12    -0.911321022890E+03    0.20042E-06   -0.26079E-05  6088   0.486E-02
   1 F= -.91132102E+03 E0= -.91132102E+03  d E =-.649583E-55
  in kB      -7.10366    -7.91625    -6.39710     1.82163    -0.21471     0.04551
  largest force 46.4 meV/Å
point 3
DAV:  14    -0.911320169646E+03   -0.19888E-06   -0.14184E-05  5192   0.272E-02
   1 F= -.91132017E+03 E0= -.91132017E+03  d E =-.603732E-35
  in kB      -7.78404    -6.39018    -6.55650     1.58306     0.32554    -0.53750
  largest force 82.4 meV/Å
point 4
DAV:  12    -0.911322585467E+03    0.83983E-06   -0.23953E-05  6296   0.432E-02
   1 F= -.91132259E+03 E0= -.91132259E+03  d E =-.341018E-29
  in kB      -7.12312    -6.78015    -6.41566     2.20179     0.11135    -0.14494
  largest force 29.5 meV/Å
point 5
DAV:  14    -0.911322434464E+03    0.23671E-05   -0.54319E-06  4264   0.204E-02
   1 F= -.91132243E+03 E0= -.91132243E+03  d E =-.103387E-25
  in kB      -7.27039    -6.34065    -6.50863     2.33759     0.28958    -0.25549
  largest force 31.5 meV/Å
point 6
DAV:  14    -0.911322637154E+03   -0.57931E-07   -0.12074E-06  3240   0.101E-02
   1 F= -.91132264E+03 E0= -.91132264E+03  d E =-.258256E-23
  in kB      -7.18703    -6.74816    -6.47307     2.33353     0.15292    -0.20679
  largest force 30.8 meV/Å
point 7
DAV:  14    -0.911320933351E+03    0.18560E-05   -0.58411E-06  4664   0.201E-02
   1 F= -.91132093E+03 E0= -.91132093E+03  d E =-.114773E-20
  in kB      -7.00314    -8.25216    -6.41038     2.22740    -0.39313     0.01416
  largest force 71.9 meV/Å
point 8
DAV:  14    -0.911322701995E+03   -0.15667E-06   -0.22261E-06  3976   0.141E-02
   1 F= -.91132270E+03 E0= -.91132270E+03  d E =-.917882E-21
  in kB      -7.18840    -7.16831    -6.43000     2.27409    -0.00480    -0.15639
  largest force 14.2 meV/Å
point 9
DAV:  14    -0.911322537863E+03    0.11861E-06   -0.42045E-06  3840   0.160E-02
   1 F= -.91132254E+03 E0= -.91132254E+03  d E =-.184063E-19
  in kB      -7.10463    -7.15936    -6.38937     2.23410     0.00472    -0.09901
  largest force 12.3 meV/Å
point 10
DAV:  14    -0.911322657774E+03   -0.10573E-06   -0.11817E-06  3208   0.106E-02
   1 F= -.91132266E+03 E0= -.91132266E+03  d E =-.461272E-19
  in kB      -7.12466    -7.04410    -6.36469     2.24303     0.03992    -0.17519
  largest force 19.5 meV/Å
point 11
DAV:  13    -0.911322656132E+03   -0.23487E-05   -0.15361E-05  5104   0.307E-02
   1 F= -.91132266E+03 E0= -.91132266E+03  d E =-.435163E-62
  in kB      -7.11031    -7.02144    -6.34751     2.25005     0.04849    -0.17698
  largest force 13.9 meV/Å
point 12
DAV:  13    -0.911322550119E+03    0.20704E-05   -0.61059E-06  4776   0.289E-02
   1 F= -.91132255E+03 E0= -.91132255E+03  d E =-.581394E-38
  in kB      -7.38596    -6.89478    -6.50654     2.36005     0.18413    -0.21742
  largest force 12.4 meV/Å
point 13
DAV:  12    -0.911322799806E+03   -0.16368E-05   -0.20486E-05  6632   0.257E-02
   1 F= -.91132280E+03 E0= -.91132280E+03  d E =-.150824E-30
  in kB      -7.19725    -6.87941    -6.46506     2.29906     0.13760    -0.15390
  largest force 32.2 meV/Å
point 14
DAV:  12    -0.911322711631E+03   -0.92022E-06   -0.85816E-06  4576   0.206E-02
   1 F= -.91132271E+03 E0= -.91132271E+03  d E =-.117417E-25
  in kB      -7.24850    -6.89594    -6.54864     2.34028     0.23531    -0.17268
  largest force 40.1 meV/Å
point 15
DAV:  14    -0.911322584938E+03    0.29453E-06   -0.14398E-06  3496   0.121E-02
   1 F= -.91132258E+03 E0= -.91132258E+03  d E =-.846352E-23
  in kB      -7.35813    -6.90004    -6.50548     2.37105     0.17371    -0.25329
  largest force 17.4 meV/Å
point 16
DAV:  14    -0.911322764931E+03    0.17167E-06   -0.14576E-06  3352   0.133E-02
   1 F= -.91132276E+03 E0= -.91132276E+03  d E =-.101271E-21
  in kB      -7.24805    -6.90890    -6.53203     2.32595     0.20220    -0.18509
  largest force 9.1 meV/Å
point 17
DAV:  14    -0.911322747475E+03    0.11307E-07   -0.11587E-06  3200   0.112E-02
   1 F= -.91132275E+03 E0= -.91132275E+03  d E =-.620538E-21
  in kB      -7.25069    -6.87967    -6.42774     2.30444     0.14651    -0.22267
  largest force 15.3 meV/Å
point 18
DAV:  14    -0.911322789786E+03   -0.21662E-06   -0.22878E-06  3104   0.152E-02
   1 F= -.91132279E+03 E0= -.91132279E+03  d E =-.410159E-20
  in kB      -7.25233    -6.87230    -6.48020     2.33429     0.17818    -0.18931
  largest force 35.9 meV/Å
point 19
DAV:  14    -0.911322647187E+03    0.25668E-06   -0.14597E-06  3320   0.133E-02
   1 F= -.91132265E+03 E0= -.91132265E+03  d E =-.147566E-19
  in kB      -7.25273    -6.95168    -6.52383     2.29566     0.20122    -0.13731
  largest force 16.2 meV/Å
point 20
DAV:  14    -0.911322708694E+03   -0.12056E-06   -0.14355E-06  3584   0.106E-02
   1 F= -.91132271E+03 E0= -.91132271E+03  d E =-.742208E-19
  in kB      -7.20909    -6.90698    -6.42852     2.29728     0.19664    -0.19755
  largest force 14.6 meV/Å
point 21
DAV:  14    -0.911322677205E+03    0.81243E-07   -0.14071E-06  3352   0.127E-02
   1 F= -.91132268E+03 E0= -.91132268E+03  d E =-.119109E-18
  in kB      -7.20017    -6.88799    -6.42520     2.27080     0.09636    -0.20756
  largest force 15.7 meV/Å
point 22
DAV:  14    -0.911322722273E+03   -0.64378E-07   -0.10041E-06  3288   0.977E-03
   1 F= -.91132272E+03 E0= -.91132272E+03  d E =-.337742E-18
  in kB      -7.25417    -6.93635    -6.42892     2.27552     0.11235    -0.21749
  largest force 11.9 meV/Å
point 23
DAV:  14    -0.911322722910E+03   -0.51499E-07   -0.11326E-06  3376   0.997E-03
   1 F= -.91132272E+03 E0= -.91132272E+03  d E =-.197824E-17
  in kB      -7.19954    -6.93504    -6.39169     2.29882     0.19108    -0.15481
  largest force 11.9 meV/Å
point 24
DAV:  14    -0.911322768286E+03   -0.26121E-07   -0.12840E-06  3240   0.112E-02
   1 F= -.91132277E+03 E0= -.91132277E+03  d E =-.220115E-17
  in kB      -7.18002    -6.84556    -6.45939     2.31522     0.15371    -0.18922
  largest force 8.5 meV/Å
point 25
DAV:  14    -0.911322773745E+03   -0.91211E-07   -0.12317E-06  3232   0.107E-02
   1 F= -.91132277E+03 E0= -.91132277E+03  d E =-.577206E-17
  in kB      -7.21806    -6.86270    -6.43461     2.29382     0.14532    -0.20100
  largest force 8.7 meV/Å
point 26
DAV:  14    -0.911322798499E+03   -0.69340E-07   -0.12147E-06  3200   0.106E-02
   1 F= -.91132280E+03 E0= -.91132280E+03  d E =-.117428E-16
  in kB      -7.22653    -6.91348    -6.42846     2.30233     0.17082    -0.17465
  largest force 11.9 meV/Å
point 27
DAV:  13    -0.911322795538E+03   -0.26811E-05   -0.18989E-05  5272   0.332E-02
   1 F= -.91132280E+03 E0= -.91132280E+03  d E =-.144850E-51
  in kB      -7.20104    -6.88466    -6.40295     2.30771     0.18006    -0.17745
  largest force 5.2 meV/Å
point 28
DAV:  10    -0.911322801870E+03    0.25977E-05   -0.24619E-05  5712   0.351E-02
   1 F= -.91132280E+03 E0= -.91132280E+03  d E =-.418625E-37
  in kB      -7.20853    -6.88592    -6.43026     2.30686     0.11634    -0.20053
  largest force 14.8 meV/Å
point 29
DAV:  11    -0.911322745208E+03   -0.66491E-06   -0.71309E-06  4240   0.219E-02
   1 F= -.91132275E+03 E0= -.91132275E+03  d E =-.821610E-29
  in kB      -7.22455    -6.89494    -6.44166     2.29571     0.13356    -0.19683
  largest force 12.8 meV/Å
point 30
DAV:  10    -0.911322784658E+03    0.34738E-06   -0.79827E-06  4904   0.218E-02
   1 F= -.91132278E+03 E0= -.91132278E+03  d E =-.235161E-25
  in kB      -7.28419    -6.92423    -6.46090     2.30817     0.17235    -0.19764
  largest force 15.6 meV/Å
point 31
DAV:  14    -0.911322782456E+03   -0.80734E-07   -0.94105E-07  3272   0.907E-03
   1 F= -.91132278E+03 E0= -.91132278E+03  d E =-.200533E-23
  in kB      -7.19346    -6.89851    -6.39952     2.27052     0.12428    -0.18625
  largest force 9.4 meV/Å
point 32
DAV:  14    -0.911322647888E+03   -0.52387E-07   -0.14703E-06  3384   0.125E-02
   1 F= -.91132265E+03 E0= -.91132265E+03  d E =-.668721E-22
  in kB      -7.25094    -6.86596    -6.44015     2.29419     0.12011    -0.20659
  largest force 9.8 meV/Å
point 33
DAV:  14    -0.911322773020E+03   -0.11701E-06   -0.13629E-06  3368   0.114E-02
   1 F= -.91132277E+03 E0= -.91132277E+03  d E =-.201774E-21
  in kB      -7.24310    -6.89560    -6.46476     2.29995     0.14056    -0.19036
  largest force 16.8 meV/Å
point 34
DAV:  14    -0.911322678213E+03    0.71405E-06   -0.17859E-06  3464   0.138E-02
   1 F= -.91132268E+03 E0= -.91132268E+03  d E =-.662102E-20
  in kB      -7.24197    -6.93212    -6.44656     2.30346     0.14154    -0.18384
  largest force 10.3 meV/Å
point 35
DAV:  14    -0.911322729276E+03   -0.10952E-06   -0.98878E-07  3368   0.957E-03
   1 F= -.91132273E+03 E0= -.91132273E+03  d E =-.118761E-19
  in kB      -7.19521    -6.87911    -6.44511     2.29120     0.12413    -0.16346
  largest force 13.4 meV/Å
point 36
DAV:  14    -0.911322743375E+03   -0.70620E-07   -0.15876E-06  3304   0.131E-02
   1 F= -.91132274E+03 E0= -.91132274E+03  d E =-.442614E-19
  in kB      -7.21593    -6.79564    -6.39772     2.32580     0.16142    -0.22895
  largest force 10.0 meV/Å
point 37
DAV:  14    -0.911322726916E+03   -0.46537E-07   -0.14666E-06  3288   0.118E-02
   1 F= -.91132273E+03 E0= -.91132273E+03  d E =-.266718E-18
  in kB      -7.23419    -6.92828    -6.48041     2.27735     0.12831    -0.17265
  largest force 9.4 meV/Å
point 38
DAV:  14    -0.911322791291E+03   -0.31738E-07   -0.16079E-06  3208   0.120E-02
   1 F= -.91132279E+03 E0= -.91132279E+03  d E =-.481536E-18
  in kB      -7.23080    -6.86025    -6.41540     2.31214     0.15010    -0.20248
  largest force 19.4 meV/Å
point 39
DAV:  15    -0.911319957329E+03   -0.91022E-07   -0.26058E-05  6352   0.245E-02
   1 F= -.91131996E+03 E0= -.91131996E+03  d E =-.882705E-18
  in kB      -7.05768    -6.75482    -6.23686     2.35792     0.17237    -0.17509
  largest force 41.2 meV/Å
point 40
DAV:  14    -0.911322661260E+03   -0.31022E-06   -0.59983E-06  4368   0.203E-02
   1 F= -.91132266E+03 E0= -.91132266E+03  d E =-.859827E-17
  in kB      -7.16323    -6.87319    -6.40053     2.31523     0.14538    -0.18303
  largest force 12.8 meV/Å
point 41
DAV:  14    -0.911322660631E+03   -0.75935E-06   -0.57249E-06  4448   0.231E-02
   1 F= -.91132266E+03 E0= -.91132266E+03  d E =-.126440E-55
  in kB      -7.15306    -6.85324    -6.38561     2.31797     0.15238    -0.18529
  largest force 14.3 meV/Å
point 42
DAV:  14    -0.911322715049E+03    0.65907E-06   -0.21895E-06  3808   0.150E-02
   1 F= -.91132272E+03 E0= -.91132272E+03  d E =-.338672E-36
  in kB      -7.25843    -6.96491    -6.49309     2.28632     0.11808    -0.18177
  largest force 13.2 meV/Å
point 43
DAV:  14    -0.911321967204E+03   -0.16125E-06   -0.20254E-06  3632   0.140E-02
   1 F= -.91132197E+03 E0= -.91132197E+03  d E =-.781867E-27
  in kB      -7.33833    -6.86704    -6.46976     2.34851     0.18875    -0.23075
  largest force 39.9 meV/Å
point 44
DAV:  14    -0.911322769617E+03   -0.34120E-06   -0.29117E-06  3512   0.160E-02
   1 F= -.91132277E+03 E0= -.91132277E+03  d E =-.121081E-24
  in kB      -7.24606    -6.88561    -6.46877     2.31321     0.14891    -0.18679
  largest force 15.7 meV/Å
point 45
DAV:  14    -0.911322715098E+03   -0.26121E-07   -0.10725E-06  3208   0.105E-02
   1 F= -.91132272E+03 E0= -.91132272E+03  d E =-.522038E-23
  in kB      -7.25114    -6.95500    -6.48689     2.28743     0.11957    -0.18088
  largest force 12.0 meV/Å
point 46
DAV:  14    -0.911322715457E+03   -0.14945E-07   -0.14515E-07  3152   0.338E-03
   1 F= -.91132272E+03 E0= -.91132272E+03  d E =-.790593E-22
  in kB      -7.24866    -6.95135    -6.48201     2.28670     0.11911    -0.18226
  largest force 9.6 meV/Å
```

Less the offset, the relaxed stress is 0.049 0.084 0.130 0.022 -0.018 0.239 GPa, and the opposite strain's -0.054 -0.084 -0.131 -0.012 0.018 -0.229. Half their difference is 0.052 0.084 0.131 0.017 -0.018 0.234 GPa. Doubled, that is 0.103 0.169 0.261 0.034 -0.037 0.468 GPa, against the whole strain's 0.109 0.175 0.266 0.030 -0.038 0.467. The difference has a part of 0.0058 GPa that is common to the three normal stresses, and at most 0.0040 GPa besides. The first is read as noise in the pressure, which any strain would have, and over a normal strain of 1% it is 0.58 GPa in a constant. The second holds noise as well as any curvature, and over the whole strain's smallest component, 1.5%, it is 0.27 GPa.

### The tensor

A least-squares fit of a tensor with the crystal's symmetry to all these stresses has 15 to spare. It leaves at most 0.25 GPa unexplained in a constant, and a standard deviation of 0.11 GPa. With the atoms relaxed it is, in GPa:

```
    83.4     57.9     71.2     -5.4      2.4      7.3
    57.9    106.5     85.3     -0.9      6.4     11.7
    71.2     85.3    170.9    -26.5      1.7     17.8
    -5.4     -0.9    -26.5     24.8      3.5      2.0
     2.4      6.4      1.7      3.5     28.1     -2.4
     7.3     11.7     17.8      2.0     -2.4     31.2
```

With the atoms clamped it is:

```
   278.9    109.6    106.7      7.7     31.2     25.6
   109.6    310.3     98.2     41.6      3.2    -13.7
   106.7     98.2    256.2    -22.7      4.1     10.8
     7.7     41.6    -22.7     84.1      9.5     -0.7
    31.2      3.2      4.1      9.5     79.5      9.3
    25.6    -13.7     10.8     -0.7      9.3     85.1
```

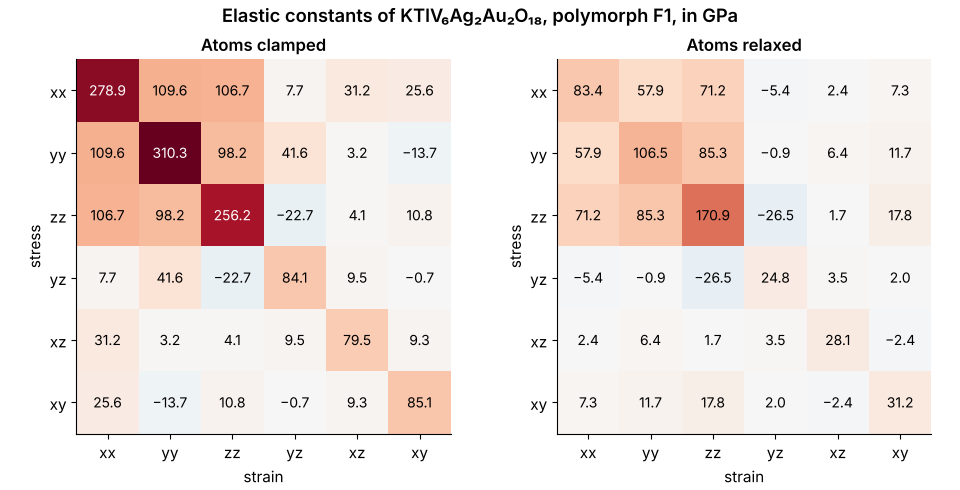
The elastic constants of polymorph F1 in GPa, with the atoms carried along by the strain (left) and after they relax (right). The atoms' own relaxation lowers the six diagonal constants by 33 to 71%.

The error bar of a constant is taken as the root of the summed squares of the fit's scatter, the change with the mesh and the change with the size of the strain, which is √(0.11² + 0.09² + 0.27²) = 0.30 GPa. A constant with an index of 1, 2 or 3 also has the noise in the pressure, which makes √(0.30² + 0.58²) = 0.65 GPa. It covers those alone, as far as the runs here test them. It leaves out the cutoff, the Fourier grids, the limit on forces, the stress left in the unstrained cell, the functional's error and the effect of temperature.

A crystal is mechanically stable if every strain costs energy, which needs all six eigenvalues to be positive in Kelvin's form, where each shear's row and column is multiplied by √2. They are 24.1, 35.0, 49.3, 63.2, 74.6 and 282.6 GPa. It is mechanically stable, since the tensor's least eigenvalue is 24.1 GPa, for a strain in the proportions ε₁ = −0.06, ε₂ = −0.37, ε₃ = 0.46, ε₄ = 1, ε₅ = −0.16, ε₆ = −0.31. This tests uniform strains only. The atoms relax within each strained cell's own size and symmetry, so an unstable vibration need not show.

In 3 of the 15 cells the relaxation stopped above the limit on forces, at up to 10 meV/Å.

### A polycrystal's moduli

The compliance is the tensor's inverse. In 1/TPa it is:

```
   21.89    -7.39    -5.86    -1.93     0.49     1.18
   -7.39    20.27    -8.41    -9.45    -2.34    -0.64
   -5.86    -8.41    15.45    15.48    -0.91    -5.37
   -1.93    -9.45    15.48    57.78    -6.61    -9.05
    0.49    -2.34    -0.91    -6.61    37.39     4.64
    1.18    -0.64    -5.37    -9.05     4.64    36.06
```

Voigt's bound gives every grain the same strain. With A = C₁₁ + C₂₂ + C₃₃ = 360.7, B = C₁₂ + C₁₃ + C₂₃ = 214.3 and D = C₄₄ + C₅₅ + C₆₆ = 84.0 GPa, the bulk modulus is (A + 2B)/9 = 87.7 GPa and the shear modulus (A − B + 3D)/15 = 26.6 GPa. Reuss's bound gives every grain the same stress. The same sums of the compliance are A′ = 57.62, B′ = -21.66 and D′ = 131.24 per TPa, so the bulk modulus is 1/(A′ + 2B′) = 69.9 GPa and the shear modulus 15/(4A′ − 4B′ + 3D′) = 21.1 GPa.

Hill's means of the two bounds are K = 78.8 GPa and G = 23.8 GPa. Young's modulus is then 9KG/(3K + G) = 65.0 GPa, and Poisson's ratio (3K − 2G)/(6K + 2G) = 0.363. The universal index of anisotropy comes from the ratios of the bounds, as 5 × 26.562/21.103 + 87.714/69.927 − 6 = 1.55, where an isotropic solid has 0.

Pugh's ratio K/G is 3.31. The larger it is, the more easily the crystal shears for its resistance to compression.

### How it depends on direction

Written with four indices, C_ijkl is the entry of Voigt's matrix, and S_ijkl is that of the compliance above, halved for each of its two pairs of indices that is a shear. Along a unit vector n, Young's modulus is 1/(S_ijkl n_i n_j n_k n_l), and the linear compressibility, by which a pressure shortens that direction, is S_ijkk n_i n_j. The shear modulus and Poisson's ratio also depend on a second direction at right angles, so the table has their ranges. The squares of the three sound speeds are the eigenvalues of C_ijkl n_j n_l over the density. The directions are those of the conventional cell.

| direction | Young's modulus (GPa) | linear compressibility (1/TPa) | shear modulus (GPa) | Poisson's ratio | sound speeds (km/s) |
| --- | --- | --- | --- | --- | --- |
| [1 0 0] | 45.7 | 8.64 | 24.1 to 31.2 | 0.25 to 0.36 | 2.10, 2.32, 3.77 |
| [0 1 0] | 49.3 | 4.66 | 16.2 to 31.0 | 0.31 to 0.46 | 1.99, 2.27, 4.23 |
| [0 0 1] | 123.6 | 0.91 | 12.1 to 27.0 | 0.27 to 0.62 | 1.43, 2.17, 5.67 |
| [1 1 0] | 62.6 | 3.81 | 16.8 to 24.9 | 0.04 to 0.73 | 1.71, 2.26, 4.65 |
| [1 −1 0] | 63.9 | 8.79 | 16.6 to 19.5 | 0.09 to 0.35 | 1.77, 1.93, 3.90 |
| [1 0 1] | 86.2 | 2.03 | 16.4 to 26.5 | 0.35 to 0.47 | 1.82, 2.23, 5.20 |
| [1 0 −1] | 75.9 | 5.16 | 14.6 to 24.6 | 0.24 to 0.36 | 1.71, 2.05, 4.95 |
| [0 1 1] | 36.2 | 5.46 | 25.2 to 31.9 | 0.25 to 0.55 | 2.09, 2.42, 4.26 |
| [0 1 −1] | 47.8 | 1.28 | 27.3 to 29.9 | 0.27 to 0.67 | 2.17, 2.27, 5.10 |
| [1 1 1] | 60.3 | 2.92 | 15.9 to 28.2 | 0.10 to 0.72 | 1.70, 2.35, 4.78 |
| [1 1 −1] | 57.6 | 2.51 | 17.8 to 32.0 | 0.06 to 0.79 | 1.84, 2.37, 5.03 |
| [1 −1 1] | 55.6 | 3.18 | 19.4 to 33.1 | 0.15 to 0.67 | 1.88, 2.41, 4.79 |
| [1 −1 −1] | 45.8 | 8.81 | 16.0 to 33.1 | 0.08 to 0.52 | 1.72, 2.41, 3.93 |

Over all directions, given as Cartesian unit vectors, Young's modulus runs from 36.2 GPa along (-0.25, 0.50, 0.83) to 123.9 GPa along (-0.20, -0.37, 0.91), and the linear compressibility runs from 0.20 per TPa along (0.03, -0.42, 0.91) to 10.25 per TPa along (0.87, -0.44, -0.23). The shear modulus runs from 12.1 to 37.5 GPa, and Poisson's ratio from -0.01 to 0.81.

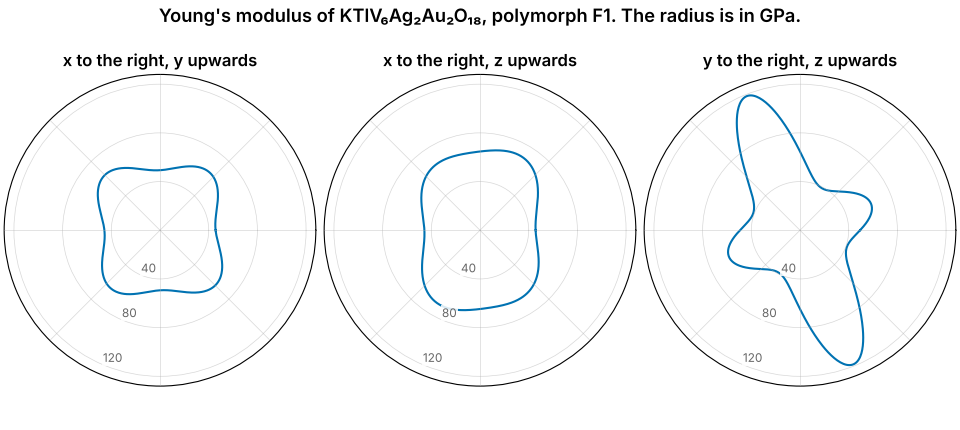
Young's modulus of polymorph F1 along each direction in the three Cartesian planes. An isotropic solid would give three equal circles. Over all directions, in these planes or not, it runs from 36.2 to 123.9 GPa.

### Sound and the Debye temperature

With the standard atomic masses, the cell's 2893.56 u in 807.73 Å³ make a density ρ of 5.949 g/cm³. In a polycrystal the longitudinal speed is √((K + 4G/3)/ρ) = 4.312 km/s and the transverse √(G/ρ) = 2.002 km/s. With these as v_l and v_t, Debye's mean speed is v = [(2/v_t³ + 1/v_l³)/3]^(−1/3) = 2.254 km/s. Averaging the single crystal's own 1/v³ over directions gives 2.204 km/s instead. With 60 atoms in the cell, Debye's wave number is k_D = (6π² N/V)^(1/3) = 1.6385 per Å, and the Debye temperature is ħ k_D v/k_B = 282 K. It governs the lattice's heat capacity at low temperatures, and ignores the optical branches.

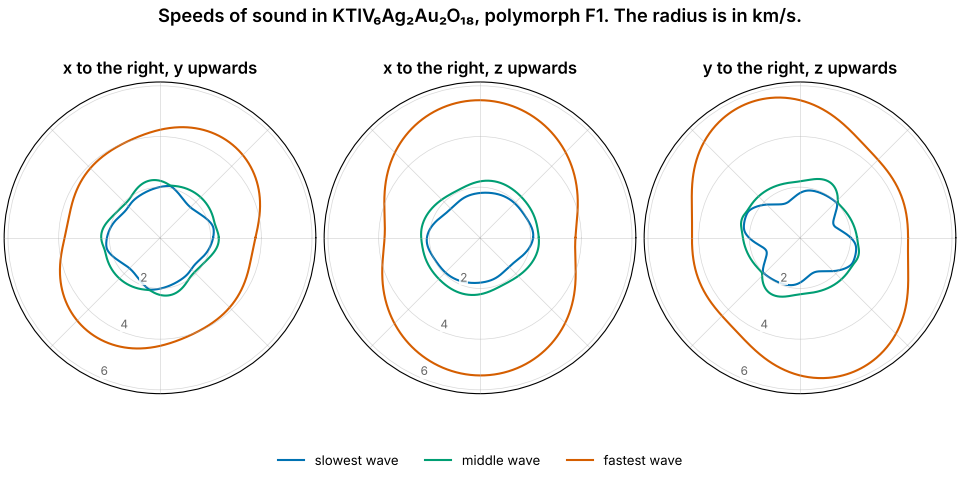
The phase speeds of the three sound waves of polymorph F1 along each direction in the three Cartesian planes. In these planes the slowest falls to 1.42 km/s, and the fastest reaches 5.70 km/s.

For error bars, the working above was repeated on 1,000 tensors. In each, every independent constant was shifted by a Gaussian draw with a standard deviation of 0.30 GPa. The noise in the pressure, 0.58 GPa, was drawn once for all the constants whose indices are both at most 3, and separately for each that has one such index. Half the range that holds the middle 68% of the results gives K = 78.8 ± 0.6 GPa, G = 23.8 ± 0.2 GPa, a Young's modulus of 65.0 ± 0.5 GPa, a Poisson's ratio of 0.363 ± 0.001, a longitudinal speed of 4.31 ± 0.01 km/s, a transverse speed of 2.00 ± 0.01 km/s and a Debye temperature of 282 ± 1 K. These leave out the uncertainty of Hill's mean itself, which the bounds put within ±8.9 GPa for K and ±2.7 GPa for G.

### Films

A film that is held to a substrate has an equal strain e in its plane and no stress on its faces. Its energy per volume is M e², where M is the plane's biaxial modulus, and its strain along the normal is proportional to e. The tensor gives these for the low-index planes:

| plane | biaxial modulus (GPa) | normal strain over e | energy at a misfit of 2% (meV/atom) |
| --- | --- | --- | --- |
| (1 0 0) | 112.0 | -1.39 | 3.8 |
| (0 1 0) | 133.5 | -1.18 | 4.5 |
| (0 0 1) | 73.2 | -1.04 | 2.5 |
| (1 1 0) | 122.1 | -1.04 | 4.1 |
| (1 0 1) | 87.1 | -1.03 | 2.9 |
| (1 0 −1) | 126.4 | -1.19 | 4.2 |
| (1 −1 0) | 185.4 | -1.18 | 6.2 |
| (0 1 1) | 64.8 | -1.34 | 2.2 |
| (0 1 −1) | 62.8 | -1.25 | 2.1 |
| (1 1 1) | 83.4 | -1.08 | 2.8 |
| (1 1 −1) | 97.3 | -1.10 | 3.3 |
| (1 −1 1) | 114.2 | -0.94 | 3.8 |
| (1 −1 −1) | 103.5 | -1.43 | 3.5 |

### How far to trust it

These are the constants of a perfect crystal at 0 K without vibrations. Warming usually softens a crystal, and pores soften a polycrystal much more. No error bar here covers the functional's own error. The cell has no centre of inversion, so a strain may polarise it. These constants are at zero electric field, and the sound speeds leave out the stiffening that such a polarisation would bring.

## Compression and biaxial strain of KTlV6Ag2Au2O18, polymorph F1

The elastic constants hold for small strains. These calculations go further, to see how the crystal stiffens under pressure, which of its bonds give way, and what it would cost to hold it to a substrate. They also follow its gap.

This polymorph has several orderings, and the values are for one of them: F1-3, 60 atoms in P1, standing for 68% of the weight at 300 K.

### The set-up

The settings and the unstrained structure are those of the elastic constants: VASP with plane waves up to 600 eV and r²SCAN+rVV10, in a cell of 60 atoms with a 3×2×2 k-mesh. There is no spin polarisation or spin–orbit coupling. Normal stresses first have the finite basis's offset taken off, which the strained cells put at 0.779 GPa, with tension positive, times the unstrained volume over the cell's own. The unstrained cell keeps a stress of 0.000 -0.004 0.000 0.003 -0.004 -0.002 GPa, with tension positive and in the order xx, yy, zz, yz, xz, xy. All pressures, stresses and energies here are counted from the unstrained cell's. A gap is the least over the k-mesh and the two k-points at which an earlier k-mesh had its band edges, so an edge that moved elsewhere, or to another k-point that was equivalent before the strain, would be missed. The k-points are in the calculated cell's reciprocal vectors. A relaxation starts from a guess in the open learned potential PET-OMat, as far as that stays near the start, and DFT takes it to forces under 10 meV/Å, or 20 after eight points. One that doesn't get there may end by repeating its best geometry. For each point the listings have VASP's last cycle, its energy in eV and its stress, and then the largest force. The stress is in kbar, in the order xx, yy, zz, xy, yz, zx, and is positive in compression, so a tenth of the mean of the first three is a pressure in GPa. The unstrained cell's last point was:

```
DAV:  14    -0.911327107964E+03   -0.12369E-07   -0.13888E-07  2960   0.358E-03
   1 F= -.91132711E+03 E0= -.91132711E+03  d E =-.638546E-38
  in kB      -7.79447    -7.75074    -7.79537     0.02064    -0.03429     0.04155
```

The levels, in eV, are:

```
on the mesh  k = 0.0000 0.0000 0.0000  highest filled 3.4646  lowest empty 5.1510
on the mesh  k = 0.0000 0.5000 0.0000  highest filled 3.4362  lowest empty 5.0967
at an edge   k = 0.0000 0.0000 0.0000  highest filled 3.4646  lowest empty 5.1510
at an edge   k = 0.0000 0.3333 0.0000  highest filled 3.4433  lowest empty 5.1085
```

The gap is 5.0967 − 3.4646 = 1.6321 eV.

### Under pressure

At each pressure the cell and the atoms relax to the least enthalpy, E + PV. The cell keeps its atoms and whatever symmetry it has, so a transition that needs a larger or less symmetric one would not show. Space groups are those found within 0.01 Å.

At a target of 1.50 GPa the points were:

```
point 1
DAV:  13    -0.911200786801E+03   -0.26311E-05   -0.17008E-05  5168   0.339E-02
   1 F= -.91120079E+03 E0= -.91120079E+03  d E =-.900891E-42
  in kB       5.12685     5.44336     4.79783    -0.03655     0.23213     0.35800
  largest force 157.5 meV/Å
point 2
DAV:  15    -0.911243124200E+03   -0.17233E-05   -0.25759E-05  5936   0.383E-02
   1 F= -.91124312E+03 E0= -.91124312E+03  d E =-.135708E-28
  in kB       6.38511     5.17557     6.12239     0.50554    -0.68380     0.27555
  largest force 195.6 meV/Å
point 3
DAV:  15    -0.911246853649E+03    0.88004E-06   -0.11072E-05  5080   0.305E-02
   1 F= -.91124685E+03 E0= -.91124685E+03  d E =-.979863E-23
  in kB       6.61703     5.63260     6.23050     0.54071    -0.13230     0.10341
  largest force 95.3 meV/Å
point 4
DAV:  14    -0.911245849662E+03   -0.23243E-05   -0.22186E-05  5792   0.361E-02
   1 F= -.91124585E+03 E0= -.91124585E+03  d E =-.481535E-19
  in kB       7.09929     7.69111     7.14068    -0.05249     0.10670    -0.07490
  largest force 93.5 meV/Å
point 5
DAV:  13    -0.911251378532E+03   -0.19612E-05   -0.18231E-05  5240   0.294E-02
   1 F= -.91125138E+03 E0= -.91125138E+03  d E =-.190442E-38
  in kB       7.50477     7.50595     7.41001    -0.07663     0.01076     0.12999
  largest force 41.6 meV/Å
point 6
DAV:  12    -0.911251476405E+03    0.26466E-05   -0.22251E-05  5592   0.384E-02
   1 F= -.91125148E+03 E0= -.91125148E+03  d E =-.929263E-38
  in kB       7.09111     6.97542     7.03939     0.14660    -0.14573     0.03895
  largest force 34.3 meV/Å
point 7
DAV:  12    -0.911252682415E+03   -0.92885E-06   -0.22367E-05  6040   0.397E-02
   1 F= -.91125268E+03 E0= -.91125268E+03  d E =-.223141E-35
  in kB       6.79485     6.87292     6.81394     0.04336    -0.00403     0.02945
  largest force 43.2 meV/Å
point 8
DAV:  12    -0.911252572094E+03   -0.64218E-07   -0.11971E-05  5112   0.335E-02
   1 F= -.91125257E+03 E0= -.91125257E+03  d E =-.149475E-34
  in kB       7.15018     7.09861     7.02858     0.03342    -0.02408     0.07848
  largest force 28.9 meV/Å
point 9
DAV:  12    -0.911252331632E+03   -0.25623E-05   -0.22172E-05  5656   0.313E-02
   1 F= -.91125233E+03 E0= -.91125233E+03  d E =-.222955E-33
  in kB       7.19353     7.10436     7.05394     0.00416    -0.04822     0.10910
  largest force 50.9 meV/Å
point 10
DAV:  12    -0.911252530928E+03   -0.12141E-06   -0.37066E-06  4360   0.216E-02
   1 F= -.91125253E+03 E0= -.91125253E+03  d E =-.452344E-33
  in kB       7.03831     7.07002     7.05408     0.04488    -0.07345     0.08010
  largest force 29.3 meV/Å
point 11
DAV:  13    -0.911252529308E+03   -0.25893E-05   -0.14728E-05  4992   0.305E-02
   1 F= -.91125253E+03 E0= -.91125253E+03  d E =-.315004E-53
  in kB       7.07054     7.11134     7.08941     0.04360    -0.06809     0.07650
  largest force 14.8 meV/Å
point 12
DAV:  13    -0.911253103983E+03    0.71421E-06   -0.48710E-06  4552   0.178E-02
   1 F= -.91125310E+03 E0= -.91125310E+03  d E =-.358640E-41
  in kB       7.00897     7.04542     7.00125     0.02431    -0.01374     0.01377
  largest force 37.7 meV/Å
point 13
DAV:  13    -0.911253126311E+03    0.15226E-05   -0.37167E-06  4008   0.229E-02
   1 F= -.91125313E+03 E0= -.91125313E+03  d E =-.614797E-35
  in kB       7.01473     7.04552     7.01808     0.01369    -0.03514     0.03055
  largest force 16.4 meV/Å
point 14
DAV:  12    -0.911253053851E+03   -0.13431E-05   -0.10741E-05  4368   0.210E-02
   1 F= -.91125305E+03 E0= -.91125305E+03  d E =-.277742E-30
  in kB       7.06328     7.08265     7.02044     0.01256    -0.00602     0.01050
  largest force 31.6 meV/Å
point 15
DAV:   9    -0.911252891643E+03   -0.97904E-06   -0.36672E-06  3832   0.258E-02
   1 F= -.91125289E+03 E0= -.91125289E+03  d E =-.739950E-28
  in kB       7.03846     7.09916     7.02981     0.00817    -0.00388     0.03854
  largest force 22.2 meV/Å
point 16
DAV:   9    -0.911252659065E+03   -0.61106E-06   -0.79800E-06  4816   0.329E-02
   1 F= -.91125266E+03 E0= -.91125266E+03  d E =-.137139E-25
  in kB       7.09574     7.17505     7.02898     0.04916     0.00672     0.04794
  largest force 11.9 meV/Å
point 17
DAV:  12    -0.911252441432E+03   -0.30203E-06   -0.40256E-06  4504   0.221E-02
   1 F= -.91125244E+03 E0= -.91125244E+03  d E =-.236096E-22
  in kB       7.10462     7.12330     7.10265     0.04216    -0.06559     0.05648
  largest force 27.3 meV/Å
point 18
DAV:  12    -0.911252855646E+03   -0.26360E-05   -0.22666E-05  5824   0.269E-02
   1 F= -.91125286E+03 E0= -.91125286E+03  d E =-.186938E-19
  in kB       7.02183     7.04178     7.05234     0.02643    -0.06735     0.04766
  largest force 24.4 meV/Å
point 19
DAV:   8    -0.911252951511E+03   -0.15498E-05   -0.15760E-05  5768   0.362E-02
   1 F= -.91125295E+03 E0= -.91125295E+03  d E =-.907155E-18
  in kB       7.05114     7.04389     7.07376     0.01283    -0.10518     0.05311
  largest force 31.2 meV/Å
point 20
DAV:   8    -0.911252855872E+03   -0.24575E-05   -0.24746E-05  5888   0.343E-02
   1 F= -.91125286E+03 E0= -.91125286E+03  d E =-.237786E-16
  in kB       6.99060     6.97775     7.06907     0.01604    -0.13144     0.04128
  largest force 16.4 meV/Å
```

The last point's cell, positions and forces are:

```
  volume of cell :      791.78
      direct lattice vectors                 reciprocal lattice vectors
     8.508939379  0.026248004  0.012660341     0.117461034  0.004185858  0.033277943
    -0.340654613  9.747851870 -0.023723705    -0.000378413  0.102674383  0.041459796
    -2.567954118 -3.865892070  9.550368659    -0.000156651  0.000249501  0.104766874

 POSITION                                       TOTAL-FORCE (eV/Angst)
 -----------------------------------------------------------------------------------
      3.62590      3.24475      7.97661         0.004749      0.001111      0.005270
      0.14636      2.37517      6.77647         0.001802     -0.000576      0.000015
      3.86603     -0.07526      4.66338        -0.002189      0.002607      0.000829
      5.96259      4.35785      6.99232         0.004567      0.002848     -0.001257
      1.10082      1.29302      4.54558        -0.001044      0.002601     -0.002254
     -1.22642      0.39733      5.69875         0.000520      0.001109     -0.000092
      2.44853      1.04350      6.73828        -0.001655      0.001248      0.001479
      4.77409      2.11458      5.74481        -0.000980      0.000540      0.000042
      2.47982      3.53348      5.82379         0.000160     -0.002227      0.002995
      0.86862     -1.22356      5.38278        -0.001598     -0.000299     -0.000211
      3.70886      5.78034      7.09920         0.000552     -0.001331     -0.001933
      1.07241      4.57938      7.87644         0.002791     -0.007471     -0.001347
      5.28068      5.83407      1.59785        -0.006351      0.000079     -0.004256
      1.88885      5.00390      0.36451        -0.003717      0.000037     -0.001707
      2.99893     -1.40884      7.77210        -0.002092     -0.001644     -0.002860
      7.68487      6.85476      0.72621         0.002154      0.001638      0.002400
      0.52941     -0.06308      7.75259        -0.001232      0.003071     -0.001074
     -1.91106     -0.80043      8.63050         0.001739      0.002940      0.000931
      4.13190      3.54148      0.35916        -0.001556     -0.002513     -0.002071
      3.94951      0.67797      9.07784        -0.000772     -0.001923     -0.002584
      1.69892      2.20701      9.00670         0.003589      0.001546     -0.003671
      0.07252     -2.56468      8.60440        -0.000717     -0.000113     -0.002905
      5.44606      8.33659      0.69840         0.004274     -0.004129      0.000293
      2.79261      7.22687      1.45682         0.000660      0.006292      0.004071
      4.38900      4.62117      4.79462        -0.000883      0.000072      0.000498
      0.95870      3.82357      3.53242         0.001578     -0.001281      0.002122
      4.63578      1.11004      1.63859         0.000100     -0.001136     -0.000653
      6.79903      5.60895      3.86263         0.000165     -0.001415      0.001005
      2.13721      2.54571      1.37735         0.001128     -0.000112      0.000764
     -0.33400      1.92506      2.21948         0.001396     -0.004812     -0.000724
      3.10601      2.32943      3.56379        -0.001216      0.000619     -0.002375
      5.48403      3.34123      2.72489         0.002753     -0.001836      0.002103
      3.32233      4.84764      2.63907        -0.001616      0.001908      0.001106
      1.64312      0.09738      2.24941         0.001173     -0.001988      0.002421
      4.59755      7.10731      3.82054         0.001644      0.002545      0.001308
      1.95849      5.96506      4.71007        -0.000728      0.001395     -0.003391
     -1.37537      3.07781      4.73722        -0.000139      0.000163     -0.001811
     -2.29301      1.79953      7.96457        -0.001039      0.003357      0.000864
      3.39947      1.41641      5.18299         0.003656     -0.009752     -0.001699
      0.37295      0.35792      5.94948         0.004792     -0.001613     -0.003109
      1.53223      3.08809      7.36595        -0.002213      0.010397      0.005528
      4.28062      4.34268      6.63381        -0.005676     -0.003502     -0.003384
      2.52162      0.03953      8.32600         0.010353     -0.000662      0.000416
     -0.36764     -0.95473      9.11904        -0.000219     -0.005117     -0.001996
      3.26332      5.71831      0.99713         0.003026     -0.015979     -0.001684
      5.99865      6.88929      0.24473        -0.010056     -0.001573     -0.002805
      4.16447      2.64066      2.00732         0.002880      0.003286      0.004358
      1.24546      1.69862      2.76271        -0.000892      0.005056      0.005363
      2.38007      4.45810      4.20447         0.004803     -0.000281     -0.001587
      5.12768      5.61836      3.41933        -0.000044      0.000061      0.004380
      3.11317      9.26944      0.47303        -0.011154      0.001292      0.000211
      1.38314      6.65330      6.85778         0.001366      0.001713      0.000487
      2.27262      8.02134      3.64759         0.002493      0.003899      0.006440
      0.14047      5.33895      2.11555         0.000928      0.002145     -0.002640
      7.31503      3.23242      0.89384        -0.002041      0.003325      0.002306
     -1.45648      5.78887      7.75917        -0.002233      0.001579      0.003295
      0.19133      8.36802      1.47651        -0.008860      0.001490      0.000387
     -0.63582      7.07566      4.61282         0.001798      0.002772     -0.004236
      5.42478     -1.78596      6.47390        -0.000727     -0.001357     -0.002631
      6.32882     -0.29773      3.04030         0.000050     -0.000100     -0.000741
 -----------------------------------------------------------------------------------
    total drift:                               -0.055341     -0.025712     -0.011888
```

The levels, in eV, are:

```
on the mesh  k = 0.0000 0.0000 0.0000  highest filled 3.7311  lowest empty 5.3522
on the mesh  k = 0.0000 0.5000 0.0000  highest filled 3.7075  lowest empty 5.2934
at an edge   k = 0.0000 0.0000 0.0000  highest filled 3.7311  lowest empty 5.3519
at an edge   k = 0.0000 0.3333 0.0000  highest filled 3.7132  lowest empty 5.3060
```

The gap is 5.2934 − 3.7311 = 1.5623 eV.

At a target of 4.00 GPa the points were:

```
point 1
DAV:  13    -0.910126925830E+03   -0.25609E-05   -0.12369E-05  4776   0.320E-02
   1 F= -.91012693E+03 E0= -.91012693E+03  d E =-.224494E-12
  in kB      26.00290    26.62209    27.07117    -0.63651     0.09111     0.19108
  largest force 575.8 meV/Å
point 2
DAV:  16    -0.910407196418E+03   -0.30233E-06   -0.12070E-05  4920   0.255E-02
   1 F= -.91040720E+03 E0= -.91040720E+03  d E =-.315139-113
  in kB      29.43841    28.83742    30.95456     0.99457    -0.56867     0.16639
  largest force 335.3 meV/Å
point 3
DAV:  15    -0.910635689504E+03   -0.21080E-05   -0.24624E-05  5744   0.396E-02
   1 F= -.91063569E+03 E0= -.91063569E+03  d E =-.902161-110
  in kB      27.75459    25.63286    30.16448     1.18897    -1.58385    -0.04561
  largest force 522.7 meV/Å
point 4
DAV:  16    -0.910773538476E+03   -0.10973E-05   -0.11499E-05  4824   0.292E-02
   1 F= -.91077354E+03 E0= -.91077354E+03  d E =-.488485E-18
  in kB      29.82490    27.27685    31.21175     1.28913    -0.89156    -0.46177
  largest force 313.3 meV/Å
point 5
DAV:  15    -0.910822020067E+03   -0.19890E-05   -0.24251E-05  6088   0.377E-02
   1 F= -.91082202E+03 E0= -.91082202E+03  d E =-.219768E-30
  in kB      32.21791    29.70952    31.04024     0.95028    -0.23619     0.62809
  largest force 634.4 meV/Å
point 6
DAV:  15    -0.910841546954E+03   -0.15987E-05   -0.24469E-05  5720   0.415E-02
   1 F= -.91084155E+03 E0= -.91084155E+03  d E =-.138191E-28
  in kB      31.40467    31.43236    29.88936    -0.40680     0.46440     0.19970
  largest force 284.4 meV/Å
point 7
DAV:  15    -0.910824592896E+03   -0.12216E-05   -0.17557E-05  5176   0.342E-02
   1 F= -.91082459E+03 E0= -.91082459E+03  d E =-.497087E-26
  in kB      33.44873    30.77051    31.14113     0.28304    -0.06198     1.53087
  largest force 551.7 meV/Å
point 8
DAV:  13    -0.910824594427E+03   -0.21496E-05   -0.11409E-05  4808   0.250E-02
   1 F= -.91082459E+03 E0= -.91082459E+03  d E =-.217836E-77
  in kB      33.49424    30.78526    31.17008     0.29863    -0.05242     1.52029
  largest force 548.2 meV/Å
point 9
DAV:  15    -0.910864060755E+03   -0.11418E-05   -0.15793E-05  5256   0.297E-02
   1 F= -.91086406E+03 E0= -.91086406E+03  d E =-.384057E-33
  in kB      31.26258    31.82456    31.61757    -0.37102    -0.45069     0.01767
  largest force 233.9 meV/Å
point 10
DAV:  15    -0.910859087093E+03   -0.13099E-05   -0.25252E-05  5720   0.369E-02
   1 F= -.91085909E+03 E0= -.91085909E+03  d E =-.116568E-14
  in kB      31.11943    31.47644    31.54170    -0.21979    -0.52056     0.22721
  largest force 171.5 meV/Å
point 11
DAV:  15    -0.910880562651E+03   -0.72501E-06   -0.12472E-05  4912   0.314E-02
   1 F= -.91088056E+03 E0= -.91088056E+03  d E =-.899295E-18
  in kB      32.17071    32.41833    31.83853     0.12402     0.09724     0.28632
  largest force 59.3 meV/Å
point 12
DAV:  12    -0.910878693909E+03    0.18494E-05   -0.17192E-05  5304   0.378E-02
   1 F= -.91087869E+03 E0= -.91087869E+03  d E =-.498220E-36
  in kB      31.88552    31.95286    31.75853    -0.04509    -0.05175     0.06383
  largest force 34.3 meV/Å
point 13
DAV:  11    -0.910879638243E+03    0.10299E-05   -0.17977E-05  5544   0.458E-02
   1 F= -.91087964E+03 E0= -.91087964E+03  d E =-.101419E-32
  in kB      31.69049    31.81568    31.71714    -0.00429    -0.10286     0.06906
  largest force 23.6 meV/Å
point 14
DAV:  11    -0.910879322417E+03   -0.42323E-06   -0.11008E-05  5168   0.348E-02
   1 F= -.91087932E+03 E0= -.91087932E+03  d E =-.695920E-31
  in kB      31.77855    31.92692    31.86117     0.03211    -0.00439     0.03547
  largest force 24.1 meV/Å
point 15
DAV:  11    -0.910878718030E+03    0.85129E-07   -0.13344E-05  5112   0.314E-02
   1 F= -.91087872E+03 E0= -.91087872E+03  d E =-.136466E-28
  in kB      31.72718    31.91853    31.90707     0.08216     0.05544     0.01181
  largest force 32.6 meV/Å
point 16
DAV:  11    -0.910877707079E+03   -0.12480E-05   -0.13179E-05  5056   0.255E-02
   1 F= -.91087771E+03 E0= -.91087771E+03  d E =-.785642E-27
  in kB      31.82863    31.86002    31.87191     0.02131    -0.04517     0.02320
  largest force 13.8 meV/Å
```

The last point's cell, positions and forces are:

```
  volume of cell :      769.58
      direct lattice vectors                 reciprocal lattice vectors
     8.365121290  0.056242574  0.025346303     0.119417204  0.003897211  0.033196845
    -0.299967132  9.659893934 -0.054987279    -0.000824362  0.103733632  0.041885420
    -2.524517506 -3.870365014  9.535678696    -0.000322170  0.000587819  0.105022598

 POSITION                                       TOTAL-FORCE (eV/Angst)
 -----------------------------------------------------------------------------------
      3.58313      3.19649      7.93854        -0.000151     -0.000874     -0.000343
      0.11975      2.34017      6.75695         0.000543     -0.000430      0.000977
      3.84488     -0.08903      4.65042        -0.000799      0.004600     -0.000800
      5.91779      4.29401      6.96518        -0.000079     -0.000267     -0.000649
      1.09317      1.27347      4.54090        -0.001148     -0.000828      0.001236
     -1.23832      0.36744      5.67643        -0.000164     -0.000641     -0.000599
      2.41386      1.02103      6.71851         0.001117     -0.001556     -0.001494
      4.72565      2.10332      5.73348        -0.000746     -0.001102     -0.001046
      2.44110      3.48949      5.79988         0.000948     -0.000566     -0.001715
      0.88468     -1.22437      5.39524        -0.000409      0.002050      0.000549
      3.67601      5.72753      7.07629        -0.003262      0.000662      0.001574
      1.06853      4.53530      7.86057        -0.003039      0.001562      0.000683
      5.22727      5.79608      1.57418        -0.000254     -0.000908      0.000947
      1.82881      4.96245      0.35640         0.001350     -0.002110      0.000929
      2.99748     -1.41114      7.75887        -0.000028     -0.001293      0.003634
      7.61430      6.82125      0.67065        -0.000547     -0.000852      0.000589
      0.50474     -0.07601      7.74346        -0.001430     -0.000163     -0.000107
     -1.92790     -0.84711      8.62310        -0.001879      0.001530     -0.001471
      4.07616      3.53789      0.35693        -0.000353      0.001964      0.000440
      3.91790      0.69041      9.04696         0.000492     -0.000246     -0.000354
      1.67125      2.16097      8.97489         0.001240     -0.000488     -0.000750
      0.09333     -2.56511      8.61033        -0.000833      0.001879      0.000442
      5.37902      8.29441      0.67450        -0.000626      0.000830     -0.001034
      2.76257      7.17399      1.44816         0.000564      0.001018     -0.000704
      4.34688      4.57329      4.77073         0.000194      0.000779     -0.001603
      0.92576      3.76851      3.51938        -0.001983     -0.001524      0.000789
      4.61620      1.11704      1.63315        -0.000382     -0.000098     -0.001689
      6.73972      5.55608      3.83448        -0.000440     -0.001176      0.001069
      2.09471      2.53471      1.37853         0.000246      0.000723     -0.000022
     -0.36594      1.86400      2.22598         0.001657      0.000885      0.000503
      3.08324      2.31439      3.55392        -0.000383     -0.001100      0.001598
      5.44308      3.35342      2.70471         0.000516     -0.001125      0.000189
      3.27350      4.79830      2.61768         0.001936     -0.000480     -0.000725
      1.65994      0.09471      2.25147        -0.000173      0.002383     -0.000347
      4.53729      7.05051      3.79253        -0.001359      0.002860      0.000242
      1.93603      5.91141      4.69342         0.000655      0.000127      0.001611
     -1.34552      3.02182      4.71523         0.001417      0.000054      0.002793
     -2.23961      1.73708      7.91985        -0.001404      0.001355     -0.000865
      3.35948      1.39494      5.16558         0.000131     -0.001848      0.000668
      0.35934      0.35057      5.94674         0.001023     -0.001468      0.000448
      1.51255      3.04504      7.34294         0.002559      0.000997     -0.001402
      4.24116      4.28935      6.60310         0.004851     -0.000135     -0.000989
      2.49864      0.03051      8.30856        -0.001608     -0.004831     -0.002864
     -0.37869     -0.96397      9.11199         0.001501     -0.002886     -0.000201
      3.21734      5.66618      0.98012         0.002210      0.004736     -0.001474
      5.92824      6.84594      0.21713         0.002040     -0.000549      0.000306
      4.12062      2.63579      1.99941         0.000864      0.000636      0.001731
      1.21825      1.68592      2.76195        -0.001481     -0.002660      0.000041
      2.34939      4.40465      4.18667         0.001374      0.002826      0.000506
      5.07247      5.56344      3.38847         0.002326     -0.001152      0.001319
      3.10515      9.20773      0.46384         0.005560      0.000404      0.001077
      1.39839      6.58994      6.83460        -0.001873     -0.001427     -0.001568
      2.25059      7.94935      3.61938         0.010083      0.004016      0.006318
      0.15775      5.29890      2.09490        -0.007630     -0.009645     -0.006239
      7.18888      3.22153      0.89094        -0.001382     -0.000953     -0.001284
     -1.39410      5.70055      7.73945        -0.002012     -0.000277      0.003918
      0.24080      8.30934      1.40638         0.000884      0.001205     -0.003372
     -0.58446      6.99902      4.58780        -0.002568      0.001027      0.001447
      5.37062     -1.78987      6.44497        -0.004377      0.000506     -0.000055
      6.26396     -0.31802      3.05503        -0.003481      0.004048     -0.002807
 -----------------------------------------------------------------------------------
    total drift:                               -0.019771     -0.003134     -0.014714
```

The levels, in eV, are:

```
on the mesh  k = 0.0000 0.0000 0.0000  highest filled 4.1295  lowest empty 5.6567
on the mesh  k = 0.0000 0.5000 0.0000  highest filled 4.1141  lowest empty 5.5872
at an edge   k = 0.0000 0.0000 0.0000  highest filled 4.1294  lowest empty 5.6567
at an edge   k = 0.0000 0.3333 0.0000  highest filled 4.1176  lowest empty 5.6028
```

The gap is 5.5872 − 4.1295 = 1.4577 eV.

At a target of 7.00 GPa the points were:

```
point 1
DAV:  16    -0.909525617089E+03   -0.11855E-05   -0.11003E-05  4384   0.282E-02
   1 F= -.90952562E+03 E0= -.90952562E+03  d E =-.253165E-19
  in kB      52.64942    61.29884    56.57177    -4.98320    -0.44307     1.63205
  largest force 1079.0 meV/Å
point 2
DAV:  15    -0.909758417347E+03   -0.10660E-05   -0.21773E-05  5224   0.307E-02
   1 F= -.90975842E+03 E0= -.90975842E+03  d E =-.965174E-59
  in kB      58.69111    59.37287    59.65073     0.64525    -0.98142     2.63534
  largest force 248.2 meV/Å
point 3
DAV:  16    -0.909889199770E+03   -0.10644E-05   -0.10062E-05  4864   0.276E-02
   1 F= -.90988920E+03 E0= -.90988920E+03  d E =-.894559E-36
  in kB      58.61290    57.79235    60.28429     0.57678    -1.92498     1.41465
  largest force 417.5 meV/Å
point 4
DAV:  17    -0.909996092490E+03   -0.12638E-05   -0.89863E-06  4640   0.297E-02
   1 F= -.90999609E+03 E0= -.90999609E+03  d E =-.146096E-45
  in kB      59.65598    55.84651    59.10236     1.63500    -0.74886     0.35474
  largest force 441.6 meV/Å
point 5
DAV:  15    -0.909998392081E+03   -0.13864E-05   -0.18480E-05  5776   0.412E-02
   1 F= -.90999839E+03 E0= -.90999839E+03  d E =-.279318E-60
  in kB      61.26485    60.08730    60.62484     0.19303    -0.47131     0.20304
  largest force 722.1 meV/Å
point 6
DAV:  14    -0.909994146633E+03   -0.11039E-05   -0.27334E-05  6000   0.450E-02
   1 F= -.90999415E+03 E0= -.90999415E+03  d E =-.257921E-51
  in kB      63.49994    65.38035    63.23444    -1.00478     0.23735     0.03494
  largest force 270.3 meV/Å
point 7
DAV:  15    -0.910017015886E+03   -0.14156E-05   -0.13705E-05  5112   0.277E-02
   1 F= -.91001702E+03 E0= -.91001702E+03  d E =-.777634E-49
  in kB      62.03811    61.48076    62.77945    -0.24682    -0.89420     0.56325
  largest force 195.4 meV/Å
point 8
DAV:  14    -0.910049588966E+03   -0.18995E-06   -0.18468E-05  5720   0.389E-02
   1 F= -.91004959E+03 E0= -.91004959E+03  d E =-.359228E-65
  in kB      60.97213    59.78483    61.10440     0.14398    -0.52625     0.45952
  largest force 193.7 meV/Å
point 9
DAV:  15    -0.910013999887E+03   -0.25628E-05   -0.25993E-05  5704   0.314E-02
   1 F= -.91001400E+03 E0= -.91001400E+03  d E =-.356324-101
  in kB      63.51124    64.48592    63.49361    -0.32688     0.59484    -0.80627
  largest force 446.7 meV/Å
point 10
DAV:  14    -0.910067834742E+03   -0.32120E-06   -0.24911E-05  5704   0.419E-02
   1 F= -.91006783E+03 E0= -.91006783E+03  d E =-.908942E-73
  in kB      61.95109    62.64885    61.95155    -0.51082    -0.13118     0.42301
  largest force 91.3 meV/Å
point 11
DAV:  14    -0.910081747569E+03   -0.44848E-06   -0.96214E-06  4480   0.295E-02
   1 F= -.91008175E+03 E0= -.91008175E+03  d E =-.110592E-97
  in kB      62.20574    62.01958    62.39335    -0.08536    -0.25883    -0.07780
  largest force 131.1 meV/Å
point 12
DAV:  13    -0.910082282626E+03   -0.73251E-06   -0.16539E-05  4984   0.359E-02
   1 F= -.91008228E+03 E0= -.91008228E+03  d E =-.397795E-81
  in kB      61.25952    61.72211    61.42198    -0.04327    -0.08009     0.34927
  largest force 50.1 meV/Å
point 13
DAV:  28    -0.910082286711E+03    0.27810E-06   -0.31041E-06  4040   0.154E-02
   1 F= -.91008229E+03 E0= -.91008229E+03  d E =-.190632-110
  in kB      61.18864    61.58006    61.36361    -0.02169    -0.08833     0.30216
  largest force 48.0 meV/Å
point 14
DAV:  13    -0.910092812317E+03   -0.14613E-05   -0.22435E-05  5808   0.294E-02
   1 F= -.91009281E+03 E0= -.91009281E+03  d E =-.177899E-13
  in kB      61.74094    61.67730    61.86540    -0.01726    -0.05309     0.70425
  largest force 74.1 meV/Å
point 15
DAV:  12    -0.910091273138E+03    0.12586E-05   -0.13444E-05  4928   0.297E-02
   1 F= -.91009127E+03 E0= -.91009127E+03  d E =-.101300E-92
  in kB      61.76799    61.79667    61.81101    -0.02211    -0.13969     0.08400
  largest force 41.7 meV/Å
point 16
DAV:  10    -0.910097518987E+03   -0.15566E-05   -0.20772E-05  6128   0.403E-02
   1 F= -.91009752E+03 E0= -.91009752E+03  d E =-.354564-101
  in kB      61.76775    61.71607    61.80521    -0.06275    -0.03009     0.15460
  largest force 23.4 meV/Å
point 17
DAV:  12    -0.910096196489E+03   -0.93815E-06   -0.10161E-05  5168   0.306E-02
   1 F= -.91009620E+03 E0= -.91009620E+03  d E =-.142025E-97
  in kB      61.53541    61.60104    61.54782     0.02817    -0.01147     0.07679
  largest force 42.4 meV/Å
point 18
DAV:  12    -0.910098907350E+03   -0.55268E-07   -0.68513E-06  4624   0.277E-02
   1 F= -.91009891E+03 E0= -.91009891E+03  d E =-.721384E-96
  in kB      61.60811    61.60002    61.60573    -0.02339    -0.02638     0.08795
  largest force 25.4 meV/Å
point 19
DAV:   8    -0.910099754696E+03   -0.12765E-05   -0.17461E-05  5936   0.323E-02
   1 F= -.91009975E+03 E0= -.91009975E+03  d E =-.813849E-94
  in kB      61.53662    61.60766    61.52971    -0.04955     0.00691     0.06188
  largest force 37.5 meV/Å
point 20
DAV:   9    -0.910099719717E+03    0.10862E-05   -0.65556E-06  4528   0.343E-02
   1 F= -.91009972E+03 E0= -.91009972E+03  d E =-.251133E-91
  in kB      61.46001    61.61188    61.46229    -0.05682     0.01169     0.01091
  largest force 60.4 meV/Å
point 21
DAV:  10    -0.910098585483E+03   -0.19689E-05   -0.14655E-05  5480   0.231E-02
   1 F= -.91009859E+03 E0= -.91009859E+03  d E =-.706643E-91
  in kB      61.59904    61.68697    61.63775    -0.01434    -0.01230     0.04755
  largest force 11.0 meV/Å
```

The last point's cell, positions and forces are:

```
  volume of cell :      747.17
      direct lattice vectors                 reciprocal lattice vectors
     8.132049414  0.020922553  0.157645713     0.122356278  0.004594683  0.031060609
    -0.331455631  9.595026910 -0.113662522    -0.001088384  0.104683552  0.042250102
    -2.284410285 -3.887812916  9.574030227    -0.002027636  0.001167143  0.104439370

 POSITION                                       TOTAL-FORCE (eV/Angst)
 -----------------------------------------------------------------------------------
      3.55477      3.17798      7.96251        -0.002543      0.000127     -0.001269
      0.14948      2.32944      6.74669        -0.001278      0.000403     -0.001371
      3.87915     -0.17338      4.78206         0.000238     -0.002056     -0.000668
      5.90462      4.18627      7.01445        -0.001378      0.000251     -0.000583
      1.28015      1.17816      4.64863        -0.000515     -0.000806      0.000180
     -1.14927      0.37055      5.61163        -0.001189     -0.000769     -0.001351
      2.36634      0.98081      6.78272         0.000629      0.001176     -0.003040
      4.68477      2.03973      5.88146         0.000376     -0.000597      0.000081
      2.45212      3.40920      5.83455        -0.000506     -0.000039     -0.000791
      0.95311     -1.27115      5.57708         0.000676     -0.001525     -0.000461
      3.68468      5.66688      7.01171        -0.000548     -0.000480     -0.000561
      1.10684      4.50701      7.88299        -0.001235      0.000678     -0.000289
      5.10305      5.79430      1.59228         0.000608      0.001427      0.000250
      1.65689      4.92871      0.48212         0.001017      0.004587      0.002221
      3.06988     -1.40790      7.85698         0.000006      0.002097      0.001340
      7.41868      6.81414      0.60120        -0.000925      0.001076     -0.001505
      0.40189     -0.06247      7.84919        -0.000078     -0.000055     -0.000089
     -1.97226     -0.96374      9.02665         0.003621      0.001545      0.002730
      3.88207      3.54387      0.38352         0.000928      0.000694     -0.000875
      3.87787      0.78385      8.99943         0.000224      0.001846     -0.000880
      1.65043      2.14181      9.03438        -0.000301      0.000926     -0.001174
      0.16958     -2.53644      8.70053         0.000542     -0.001315      0.000177
      5.19238      8.27245      0.66294         0.000940      0.000990     -0.000789
      2.69318      7.10920      1.57122        -0.000953      0.002742      0.001315
      4.37104      4.42135      4.76325        -0.000556     -0.001470      0.000690
      0.95960      3.60399      3.54670        -0.000427     -0.000358     -0.001911
      4.58446      1.10893      1.56101         0.003001     -0.002568     -0.001085
      6.67827      5.47684      3.82348         0.001162      0.002048      0.001079
      2.05793      2.44746      1.46946         0.000543     -0.001085     -0.000997
     -0.34753      1.55897      2.51927         0.000343     -0.002257      0.002891
      3.22469      2.24110      3.60351        -0.000344     -0.000746      0.001488
      5.52762      3.34186      2.54646         0.000174      0.002221     -0.000695
      3.25862      4.69294      2.65459         0.000965      0.000097     -0.001081
      1.79322     -0.01418      2.34932        -0.000064     -0.001420     -0.001721
      4.44486      6.93188      3.91063        -0.000615     -0.001893     -0.001626
      1.90498      5.77703      4.71573        -0.000028     -0.002067     -0.000424
     -1.28466      2.96908      4.65390         0.000002      0.004125      0.000113
     -2.02997      1.65519      7.91088         0.000367      0.003962      0.004511
      3.35660      1.31636      5.23130        -0.002435      0.001123     -0.002253
      0.41743      0.32569      6.03473        -0.001558     -0.001487      0.004514
      1.53171      3.00152      7.38988         0.002727     -0.002369      0.001058
      4.24369      4.19822      6.60853         0.001105      0.000098      0.000882
      2.52325      0.04475      8.37061        -0.000784     -0.006400      0.003781
     -0.31393     -0.98272      9.26879        -0.004162      0.000909      0.005269
      3.10022      5.61465      1.04317        -0.003607     -0.007651     -0.006924
      5.74232      6.82374      0.19765         0.002671     -0.001285     -0.000866
      4.08093      2.58702      1.99468        -0.003193      0.003440      0.000193
      1.24903      1.56003      2.86347         0.000914     -0.004594      0.004366
      2.34754      4.27650      4.22379        -0.002556      0.001144      0.000214
      4.99400      5.48817      3.40318        -0.003667      0.003250     -0.001176
      2.97639      9.13969      0.41389         0.003598     -0.000428      0.000244
      1.46837      6.53394      6.86952         0.004804     -0.002212      0.000576
      2.19883      7.83701      3.70323        -0.005892     -0.000852     -0.003867
      0.15381      5.29562      2.09580         0.005929      0.008527      0.003693
      6.97119      3.14121      1.05830         0.001336      0.001390     -0.002014
     -1.28223      5.65376      7.71996         0.001712     -0.000258     -0.003324
      0.29115      8.25287      1.30966        -0.000857     -0.002271      0.004188
     -0.51881      6.93497      4.59967         0.000991      0.000551     -0.002731
      5.34818     -1.78576      6.62553        -0.000812     -0.000734      0.000176
      6.16020     -0.45786      3.16165         0.000858     -0.001401      0.000172
 -----------------------------------------------------------------------------------
    total drift:                                0.043529      0.020610      0.038208
```

The levels, in eV, are:

```
on the mesh  k = 0.0000 0.5000 0.0000  highest filled 4.6874  lowest empty 5.9135
at an edge   k = 0.0000 0.0000 0.0000  highest filled 4.6856  lowest empty 6.0276
at an edge   k = 0.0000 0.3333 0.0000  highest filled 4.6871  lowest empty 5.9430
```

The gap is 5.9135 − 4.6874 = 1.2261 eV.

Together, the points are:

| pressure (GPa) | volume (Å³/atom) | energy (meV/atom) | a, b, c (Å) | space group | gap (eV) | Ag–O (Å) | Au–O (Å) | K–O (Å) | Tl–O (Å) | V–O (Å) |
| --- | --- | --- | --- | --- | --- | --- | --- | --- | --- | --- |
| 0.000 | 13.462 | 0.00 | 8.6117, 9.8175, 10.6334 | P1 | 1.632 | 2.4313 | 2.0098 | 2.8117 | 2.8420 | 1.8376 |
| 1.495 | 13.196 | 1.24 | 8.5090, 9.7538, 10.6183 | P1 | 1.562 | 2.4080 | 2.0086 | 2.7780 | 2.8181 | 1.8346 |
| 4.002 | 12.826 | 7.49 | 8.3653, 9.6647, 10.5963 | P1 | 1.458 | 2.3774 | 2.0063 | 2.7326 | 2.7834 | 1.8297 |
| 7.005 | 12.453 | 20.48 | 8.1336, 9.6014, 10.5828 | P1 | 1.226 | 2.3481 | 2.0846 | 2.7093 | 2.7450 | 1.8272 |

By 7.01 GPa the crystal's lengths have changed by -2.56% on average, and its mean bond lengths by -3.42% for Ag–O, +3.72% for Au–O, -3.64% for K–O, -3.42% for Tl–O and -0.57% for V–O. The columns of bonds follow the same pairs of atoms at every pressure, those that at rest are within 1.2 times an atom's nearest distance and under 1 Å longer than the sum of the covalent radii, or else under 1.1 times that sum, counting only a cation's distances to anions, and leaving out any over 1.4 times the shortest of its kind.

The Birch–Murnaghan equation of third order is P = (3K/2)(x⁷ − x⁵)[1 + (3/4)(K′ − 4)(x² − 1)], with x = (V₀/V)^(1/3). With V₀ held at 13.462 Å³/atom, a fit to 4 points gives K = 71.5 ± 0.9 GPa and K′ = 5.91 ± 0.36, where the error bars are the standard errors of the fit. It returns the pressures 0.000 1.512 3.989 7.009 GPa, and misses none by more than 0.017. A single crystal under pressure has the same stress everywhere, so K should equal Reuss's bound from the elastic tensor, which is 69.9 GPa.

The parabola through the three points nearest to zero pressure gives the gap a slope of -48.5 ± 21.0 meV/GPa. Against the logarithm of the volume the slope, which is the gap's deformation potential, is +3.43 ± 1.93 eV. The error bar is the largest change as further points join the fit.

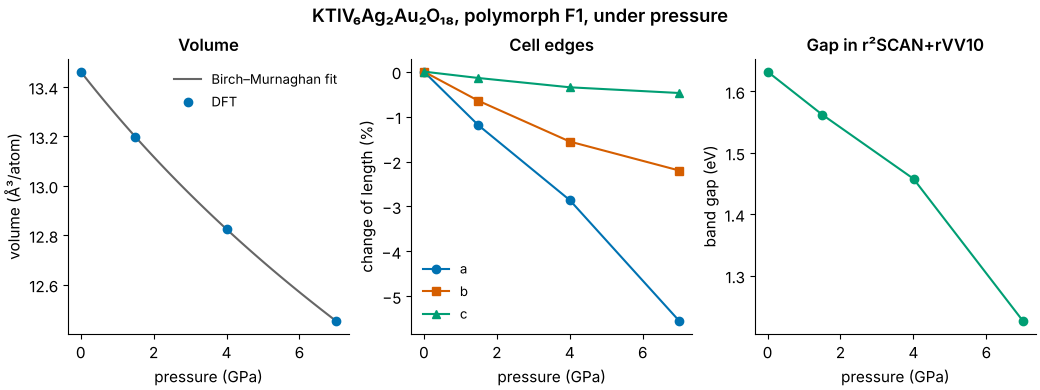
The volume of polymorph F1 against pressure (left), and the change in its cell's edges (middle) and its gap in DFT (right). That is the conventional P1 cell of these runs, whose a, b and c at rest are 8.61, 9.82 and 10.63 Å. At 7.01 GPa the volume is 7.5% smaller than at rest.

### As a strained film

The (0 0 1) planes are the lattice's most widely spaced, with the normal (0.00, 0.00, 1.00), and are the one orientation tried for a film. That plane is stretched or squeezed equally in all directions, as a substrate would hold it, with a positive misfit for a stretch, while the atoms, the thickness and the tilt of the cell's third axis relax. The cell is bulk crystal, with no surface or interface.

At a misfit of -2.0% the points were:

```
point 1
DAV:  12    -0.910464557238E+03   -0.11155E-05   -0.24048E-05  6152   0.405E-02
   1 F= -.91046456E+03 E0= -.91046456E+03  d E =-.153220E-32
  in kB      78.40416    85.14761    37.32330     2.58576    11.73748     8.23874
  largest force 1608.5 meV/Å
point 2
DAV:  14    -0.911054374305E+03    0.27454E-05   -0.15063E-05  5144   0.361E-02
   1 F= -.91105437E+03 E0= -.91105437E+03  d E =-.251535E-53
  in kB      30.03525    33.94189     8.10180     3.65058     1.10397     1.38663
  largest force 309.8 meV/Å
point 3
DAV:  15    -0.911148786034E+03   -0.26764E-06   -0.12330E-05  4904   0.273E-02
   1 F= -.91114879E+03 E0= -.91114879E+03  d E =-.631880E-19
  in kB      11.03424    12.86853    -4.24730     0.24457     0.92128     0.78866
  largest force 108.0 meV/Å
point 4
DAV:  16    -0.911066580762E+03   -0.15620E-05   -0.12528E-05  4840   0.276E-02
   1 F= -.91106658E+03 E0= -.91106658E+03  d E =-.247289E-27
  in kB       1.55773     1.22660   -14.64978    -0.84709    -0.42148    -1.87162
  largest force 335.3 meV/Å
point 5
DAV:  16    -0.911160395506E+03   -0.11754E-05   -0.11161E-05  4760   0.255E-02
   1 F= -.91116040E+03 E0= -.91116040E+03  d E =-.101706E-33
  in kB       8.64272    10.66138    -8.63132     0.32476     0.51314    -0.13333
  largest force 46.7 meV/Å
point 6
DAV:  13    -0.911160395495E+03   -0.25782E-05   -0.15070E-05  5072   0.312E-02
   1 F= -.91116040E+03 E0= -.91116040E+03  d E =-.101536E-63
  in kB       8.63462    10.66437    -8.65046     0.32732     0.50387    -0.12995
  largest force 46.5 meV/Å
point 7
DAV:  14    -0.911164826878E+03   -0.33494E-06   -0.24236E-05  5840   0.427E-02
   1 F= -.91116483E+03 E0= -.91116483E+03  d E =-.421200E-38
  in kB       7.52933     8.75427    -7.77918    -0.70343     0.31922     0.02022
  largest force 62.7 meV/Å
point 8
DAV:  14    -0.911165819328E+03   -0.10652E-05   -0.13486E-05  5416   0.255E-02
   1 F= -.91116582E+03 E0= -.91116582E+03  d E =-.193211E-34
  in kB       8.29270     8.88513    -7.66706    -0.94355    -0.07818     0.09280
  largest force 36.5 meV/Å
point 9
DAV:  12    -0.911167029251E+03   -0.27285E-06   -0.10694E-05  4976   0.291E-02
   1 F= -.91116703E+03 E0= -.91116703E+03  d E =-.203729E-27
  in kB       8.16057     9.18789    -8.07018    -0.69641    -0.02392     0.00927
  largest force 19.1 meV/Å
point 10
DAV:  11    -0.911167576263E+03    0.57621E-06   -0.16081E-05  5272   0.438E-02
   1 F= -.91116758E+03 E0= -.91116758E+03  d E =-.227033E-22
  in kB       7.95826     9.04746    -7.97387    -0.74061    -0.02352    -0.01128
  largest force 13.4 meV/Å
point 11
DAV:  13    -0.911167470303E+03    0.48014E-06   -0.30249E-06  4160   0.178E-02
   1 F= -.91116747E+03 E0= -.91116747E+03  d E =-.531623E-19
  in kB       7.97778     8.92285    -7.92003    -0.76251     0.02889     0.04481
  largest force 15.5 meV/Å
point 12
DAV:  12    -0.911167747266E+03   -0.28309E-06   -0.39577E-06  4224   0.250E-02
   1 F= -.91116775E+03 E0= -.91116775E+03  d E =-.101619E-15
  in kB       7.95278     8.98268    -7.96287    -0.75484    -0.00995     0.02972
  largest force 28.1 meV/Å
point 13
DAV:  13    -0.911167745024E+03   -0.29075E-05   -0.17410E-05  5176   0.328E-02
   1 F= -.91116775E+03 E0= -.91116775E+03  d E =-.362591E-42
  in kB       7.97122     9.00822    -7.94335    -0.74925     0.00042     0.03074
  largest force 4.4 meV/Å
```

The last point's cell, positions and forces are:

```
  volume of cell :      792.19
      direct lattice vectors                 reciprocal lattice vectors
     8.439503500  0.000100800  0.011519400     0.118445969  0.004257183  0.032501547
    -0.367625400  9.614328800  0.080420600    -0.000055058  0.103679497  0.039430053
    -2.536491600 -3.701195000  9.728579000    -0.000139794 -0.000862100  0.102425505

 POSITION                                       TOTAL-FORCE (eV/Angst)
 -----------------------------------------------------------------------------------
      3.59582      3.29935      8.14605        -0.000428     -0.000564     -0.000592
      0.13239      2.42505      6.95896         0.000019     -0.000956      0.001014
      3.80068     -0.07430      4.87133         0.000582      0.000790     -0.003321
      5.92740      4.37946      7.10630        -0.000125      0.000379      0.000788
      1.10456      1.30469      4.73105        -0.001167      0.000190      0.001047
     -1.23337      0.45517      5.88701        -0.000900     -0.001157     -0.000017
      2.40985      1.07658      6.94605         0.000365     -0.002096     -0.000691
      4.70538      2.13640      5.91800         0.000488      0.000349     -0.000587
      2.44219      3.54294      5.96824        -0.000752      0.000597     -0.000223
      0.84021     -1.19005      5.62188         0.000995      0.000486     -0.002033
      3.66567      5.78857      7.16841        -0.001453      0.000054      0.002327
      1.06937      4.62829      8.05043        -0.001684      0.000945      0.000664
      5.23083      5.79231      1.65078         0.001904     -0.001729     -0.000378
      1.84480      4.92754      0.43537        -0.000536      0.000050     -0.000556
      2.96722     -1.35249      8.04217        -0.001729     -0.002088      0.001181
      7.63668      6.76594      0.71308         0.001096      0.000712     -0.001519
      0.48826      0.00471      7.98806         0.000046     -0.001152     -0.000715
     -1.94094     -0.72619      8.90183        -0.000310      0.000657     -0.003192
      4.07324      3.46912      0.43830        -0.000613      0.001572      0.000375
      3.90775      0.75436      9.31263         0.000335     -0.000048     -0.000910
      1.67201      2.28691      9.22083         0.000174     -0.000357     -0.000114
      0.04314     -2.47189      8.87466        -0.000361     -0.000625      0.001466
      5.42490      8.27005      0.69711        -0.001457     -0.001472      0.001292
      2.75549      7.15556      1.51306         0.000946     -0.000918      0.002168
      4.36278      4.59661      4.88816         0.000329      0.001254      0.000308
      0.93990      3.79820      3.65158        -0.001448      0.001407      0.000216
      4.57268      1.06018      1.76691        -0.002962     -0.000389     -0.001349
      6.76132      5.58482      3.90475         0.000523     -0.000784      0.001591
      2.08925      2.48864      1.48760        -0.000899      0.000854      0.000679
     -0.36303      1.91697      2.37686        -0.000958      0.001458     -0.000716
      3.07671      2.31100      3.69479        -0.000901      0.001123      0.000641
      5.43765      3.30930      2.80767         0.001272     -0.001146      0.001113
      3.28103      4.80723      2.72605         0.000628     -0.001790     -0.000468
      1.58330      0.07429      2.43397        -0.000291     -0.000324     -0.001832
      4.55099      7.06904      3.88848         0.001381      0.000703     -0.000439
      1.93155      5.94362      4.81936         0.001457      0.000850      0.000443
     -1.38540      3.09191      4.87547         0.000503     -0.000962      0.001960
     -2.27613      1.86703      8.16118         0.000178     -0.000376     -0.001848
      3.33144      1.42610      5.35352        -0.000151      0.000300      0.002478
      0.36181      0.40426      6.16687         0.001974     -0.002025      0.003313
      1.52185      3.13179      7.55031        -0.000003     -0.001016     -0.001538
      4.24721      4.34047      6.74335         0.000333      0.000820     -0.002853
      2.48483      0.10396      8.56278         0.001000     -0.001407      0.002384
     -0.39510     -0.86346      9.39004        -0.000230     -0.001449      0.002106
      3.22590      5.64567      1.05892        -0.000492      0.001355     -0.000236
      5.94565      6.80801      0.25119         0.000088      0.001694     -0.001338
      4.10784      2.59973      2.11161         0.001566      0.001264     -0.000137
      1.21828      1.69059      2.92160         0.001903      0.000081      0.000894
      2.35997      4.43713      4.32428         0.001712      0.001476     -0.002519
      5.08088      5.58112      3.48268        -0.000959      0.001240     -0.001469
      3.11497      9.14697      0.53826        -0.004219      0.000399     -0.000460
      1.35762      6.65268      7.04793         0.000277      0.001458      0.001154
      2.23830      7.95663      3.78551         0.001209     -0.000252      0.003655
      0.13666      5.30718      2.19514         0.001193     -0.000479      0.000708
      7.23469      3.17238      0.99476         0.000645     -0.000871     -0.000066
     -1.46350      5.79553      7.99734        -0.001556      0.001016      0.001062
      0.16838      8.26645      1.58896        -0.001127      0.002900     -0.003151
     -0.65164      7.03375      4.79777        -0.002003      0.000605      0.000572
      5.41553     -1.66651      6.58897         0.001689     -0.001875     -0.001040
      6.33397     -0.30969      3.06093         0.002904     -0.000727     -0.001294
 -----------------------------------------------------------------------------------
    total drift:                               -0.024050      0.005441     -0.008178
```

The levels, in eV, are:

```
on the mesh  k = 0.0000 0.0000 0.0000  highest filled 3.7752  lowest empty 5.3414
on the mesh  k = 0.0000 0.5000 0.0000  highest filled 3.7620  lowest empty 5.2743
at an edge   k = 0.0000 0.0000 0.0000  highest filled 3.7753  lowest empty 5.3415
at an edge   k = 0.0000 0.3333 0.0000  highest filled 3.7650  lowest empty 5.2883
```

The gap is 5.2743 − 3.7753 = 1.4990 eV.

At a misfit of +2.0% the points were:

```
point 1
DAV:  14    -0.910554575955E+03   -0.11400E-05   -0.10076E-05  4712   0.295E-02
   1 F= -.91055458E+03 E0= -.91055458E+03  d E =-.466003E-30
  in kB     -77.26637   -83.13543   -44.51443    -2.17460    -8.23399    -5.69327
  largest force 1359.1 meV/Å
point 2
DAV:  14    -0.911097021430E+03   -0.28933E-05   -0.15964E-05  5160   0.372E-02
   1 F= -.91109702E+03 E0= -.91109702E+03  d E =-.395143E-40
  in kB     -35.61694   -38.22338   -18.95186    -4.44316     0.78547    -0.23612
  largest force 151.6 meV/Å
point 3
DAV:  15    -0.911178262504E+03   -0.16830E-05   -0.12326E-05  4880   0.258E-02
   1 F= -.91117826E+03 E0= -.91117826E+03  d E =-.150446E-47
  in kB     -22.04653   -24.25920    -8.19063    -1.51265    -0.40580    -0.08372
  largest force 69.6 meV/Å
point 4
DAV:  14    -0.911187638872E+03   -0.82853E-06   -0.11851E-05  5032   0.299E-02
   1 F= -.91118764E+03 E0= -.91118764E+03  d E =-.340378E-44
  in kB     -20.12281   -21.22051    -6.95064    -0.50457    -0.12308    -0.36557
  largest force 40.1 meV/Å
point 5
DAV:  12    -0.911188681816E+03   -0.63155E-07   -0.11394E-05  5100   0.351E-02
   1 F= -.91118868E+03 E0= -.91118868E+03  d E =-.427628E-43
  in kB     -19.85636   -21.12152    -7.42416    -0.29726    -0.11456     0.18884
  largest force 29.0 meV/Å
point 6
DAV:  13    -0.911188681820E+03   -0.26474E-05   -0.12395E-05  4928   0.263E-02
   1 F= -.91118868E+03 E0= -.91118868E+03  d E =-.218410E-95
  in kB     -19.83128   -21.11686    -7.40280    -0.29689    -0.11028     0.16161
  largest force 23.8 meV/Å
point 7
DAV:  11    -0.911188787223E+03   -0.10522E-05   -0.12118E-05  5016   0.306E-02
   1 F= -.91118879E+03 E0= -.91118879E+03  d E =-.184224E-76
  in kB     -20.29155   -21.38923    -7.70918    -0.37608    -0.03940     0.01988
  largest force 16.2 meV/Å
point 8
DAV:  11    -0.911188941796E+03   -0.77707E-07   -0.49667E-06  4352   0.270E-02
   1 F= -.91118894E+03 E0= -.91118894E+03  d E =-.255840E-63
  in kB     -20.02114   -21.24827    -7.65721    -0.42699    -0.06218     0.08794
  largest force 15.3 meV/Å
point 9
DAV:   8    -0.911188938328E+03    0.21716E-05   -0.10612E-05  5136   0.286E-02
   1 F= -.91118894E+03 E0= -.91118894E+03  d E =-.183982E-53
  in kB     -20.07564   -21.23587    -7.72534    -0.48529    -0.03614     0.03328
  largest force 34.6 meV/Å
point 10
DAV:   8    -0.911188775665E+03    0.10652E-05   -0.17396E-05  5888   0.296E-02
   1 F= -.91118878E+03 E0= -.91118878E+03  d E =-.183155E-45
  in kB     -20.20653   -21.30076    -7.87447    -0.51971    -0.02050     0.00520
  largest force 27.2 meV/Å
point 11
DAV:  12    -0.911188340442E+03   -0.12272E-05   -0.11888E-05  4736   0.213E-02
   1 F= -.91118834E+03 E0= -.91118834E+03  d E =-.690131E-38
  in kB     -20.00225   -21.09711    -7.43961    -0.29958    -0.08376     0.08862
  largest force 43.8 meV/Å
point 12
DAV:  10    -0.911188862765E+03   -0.43874E-06   -0.24997E-05  6288   0.260E-02
   1 F= -.91118886E+03 E0= -.91118886E+03  d E =-.373572E-35
  in kB     -20.22273   -21.38356    -7.76232    -0.43668    -0.05720     0.02600
  largest force 9.4 meV/Å
```

The last point's cell, positions and forces are:

```
  volume of cell :      823.14
      direct lattice vectors                 reciprocal lattice vectors
     8.783976550  0.000047222 -0.013637287     0.113896889  0.004635296  0.034304750
    -0.382626048 10.006586117 -0.081725525     0.000065983  0.100286651  0.042847813
    -2.668375720 -4.015260421  9.401952033     0.000165778  0.000878455  0.106783100

 POSITION                                       TOTAL-FORCE (eV/Angst)
 -----------------------------------------------------------------------------------
      3.72324      3.24803      7.85889        -0.001713     -0.000344     -0.000092
      0.19703      2.39601      6.61585         0.000797      0.001144      0.001050
      3.92445     -0.08762      4.47800        -0.001055     -0.001209     -0.001721
      6.05723      4.42111      6.92783        -0.000539     -0.000507      0.001528
      1.10708      1.31586      4.36680        -0.000026      0.001453      0.000681
     -1.21420      0.42208      5.53576         0.002004      0.001007     -0.000031
      2.51953      1.04023      6.55977        -0.000319     -0.000918      0.001334
      4.89567      2.07840      5.57908        -0.001882     -0.000493     -0.000719
      2.56883      3.59011      5.71529        -0.000423      0.000805      0.000017
      0.83237     -1.24195      5.12770         0.000015     -0.000618      0.000039
      3.78929      5.83323      7.06215        -0.000125      0.000377     -0.000489
      1.09029      4.59677      7.73664        -0.000854      0.002568      0.002631
      5.41910      5.92891      1.57899         0.000177      0.000499     -0.000647
      2.02050      5.15024      0.30629        -0.001318     -0.000358      0.000558
      3.01543     -1.46439      7.52110         0.000069     -0.000528     -0.001072
      7.85304      6.99281      0.78432         0.000259      0.000839     -0.002621
      0.57999     -0.09808      7.53153         0.000419     -0.000613     -0.000050
     -1.87945     -0.79017      8.39469         0.000182      0.000685      0.000177
      4.26133      3.59805      0.27225        -0.001101      0.000099     -0.000644
      4.00938      0.58408      8.88762        -0.000192     -0.000057      0.000045
      1.75859      2.19832      8.84187        -0.000378     -0.000899      0.001134
      0.03222     -2.64155      8.32295        -0.002319     -0.002055      0.001277
      5.58662      8.45316      0.71628        -0.001158      0.000507      0.001361
      2.89301      7.37007      1.42046        -0.000351     -0.001750      0.001114
      4.48653      4.70140      4.73538         0.000470     -0.000194      0.001081
      1.03276      3.94267      3.42902        -0.000405     -0.000237     -0.001397
      4.70726      1.12243      1.51083        -0.002567      0.000557     -0.001045
      6.91536      5.71708      3.86278         0.000346      0.000963     -0.000499
      2.23785      2.61975      1.26321        -0.000797     -0.000525     -0.000623
     -0.26767      2.04428      2.06318        -0.000869      0.001886     -0.000324
      3.16729      2.35120      3.44133        -0.000154      0.000370     -0.000693
      5.58750      3.32218      2.64949         0.001014      0.000434      0.000067
      3.43993      4.95671      2.58402        -0.000507     -0.000414      0.000960
      1.63835      0.13646      2.04997        -0.001497     -0.001688     -0.000649
      4.71260      7.22154      3.79764        -0.000803     -0.000960      0.000449
      2.02916      6.06327      4.63278         0.000654      0.000902      0.000117
     -1.41662      3.15939      4.62167        -0.000924     -0.000109      0.002010
     -2.39587      1.81622      7.83334        -0.000673     -0.001970      0.001663
      3.50400      1.41330      5.03049        -0.000344      0.002418      0.002678
      0.38820      0.33895      5.73489        -0.000378     -0.000458      0.002101
      1.57086      3.10968      7.21824         0.001168      0.000578      0.000256
      4.36864      4.40773      6.57063         0.001733      0.001035     -0.001707
      2.57048     -0.01515      8.11269         0.000828      0.001378     -0.000325
     -0.34250     -1.02236      8.86263        -0.000024     -0.003207     -0.000002
      3.37585      5.86088      0.95891         0.001283      0.001162     -0.001078
      6.16385      7.01817      0.26843        -0.000834      0.000599      0.000037
      4.27241      2.66377      1.90406        -0.001633     -0.003858      0.000416
      1.29986      1.73585      2.60138        -0.000962      0.002918      0.001807
      2.45192      4.55650      4.11536         0.001855      0.000354      0.000041
      5.24722      5.73569      3.40178         0.002997      0.001245     -0.000629
      3.12955      9.46165      0.41190         0.005875      0.003131     -0.006699
      1.38917      6.73082      6.73168        -0.000081     -0.002107     -0.001468
      2.28084      8.17662      3.54068         0.001514     -0.000605      0.001255
      0.14276      5.47658      2.07645         0.005773     -0.002742     -0.001964
      7.57352      3.32753      0.80069         0.000779      0.000195     -0.001914
     -1.57558      5.91319      7.58374        -0.000495      0.001360     -0.000890
      0.13144      8.58374      1.41378         0.000928     -0.002245      0.000110
     -0.72077      7.24271      4.47150        -0.001960     -0.002430     -0.000581
      5.48902     -1.93743      6.46199        -0.000955      0.001042      0.002101
      6.36546     -0.27182      3.02047        -0.000525      0.001589      0.000478
 -----------------------------------------------------------------------------------
    total drift:                                0.032997     -0.008859     -0.002313
```

The levels, in eV, are:

```
on the mesh  k = 0.0000 0.0000 0.0000  highest filled 3.1889  lowest empty 4.9752
on the mesh  k = 0.0000 0.5000 0.0000  highest filled 3.1448  lowest empty 4.9337
at an edge   k = 0.0000 0.0000 0.0000  highest filled 3.1889  lowest empty 4.9751
at an edge   k = 0.0000 0.3333 0.0000  highest filled 3.1574  lowest empty 4.9431
```

The gap is 4.9337 − 3.1889 = 1.7448 eV.

The stress that the unstrained cell keeps does work on any strain, which would favour one sign. So the strain energy is the energy less V₀ σ₀:ε, where ε is the whole strain of the relaxed cell. Together, the points are:

| misfit (%) | energy (meV/atom) | strain energy (meV/atom) | from the elastic tensor (meV/atom) | mean tension in the plane (GPa) | strain along the normal (%) | space group | gap (eV) |
| --- | --- | --- | --- | --- | --- | --- | --- |
| -2.0 | 2.66 | 2.64 | 2.46 | -1.642 | 2.12 | P1 | 1.499 |
| 0.0 | 0.00 | 0.00 | 0.00 | 0.000 | 0.00 | P1 | 1.632 |
| 2.0 | 2.30 | 2.32 | 2.46 | 1.318 | -2.05 | P1 | 1.745 |

The elastic tensor gives this plane a biaxial modulus M of 73.2 GPa, an energy of M e² per volume, and a strain along the normal of -1.04 e. The strain energies depart from that as the response stops being linear.

A strain can split a band edge or change which band it is, so the gap's slope is given for each side, from the unstrained point and the nearest other. For each 1% by which the misfit rises it is +67 meV when squeezed and +56 meV when stretched.

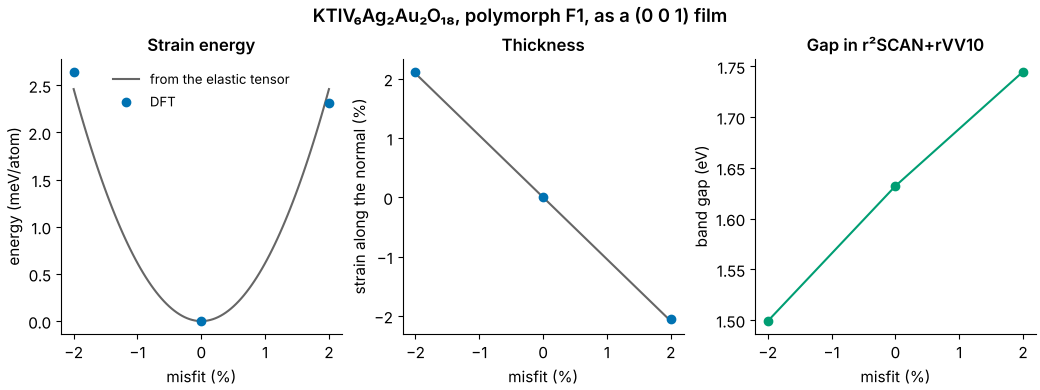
The strain energy of polymorph F1 when its (0 0 1) plane is stretched or squeezed equally in all directions (left), and its strain along the normal (middle) and its gap in DFT (right). The grey lines are what the elastic tensor predicts.

### How far to trust it

The error bars are those of the fits, and leave out the functional's error and the effect of temperature. These runs follow this polymorph alone, in its own cell and symmetry, so they would miss most transitions. These gaps are those of r²SCAN+rVV10, which are usually too small, so their changes mean more than their sizes.

## Ideal strength of KTlV6Ag2Au2O18, polymorph F1

The ideal strength is the highest stress that a perfect crystal bears before it gives way. A real one fails at its flaws far sooner, but the ideal strength sets the limit, and shows which bonds go first and whether shear or tension is the easier way to fail.

This polymorph has several orderings, and the values are for one of them: F1-3, 60 atoms in P1, standing for 68% of the weight at 300 K.

The settings and the unstrained structure are those of the elastic constants: VASP with plane waves up to 600 eV and r²SCAN+rVV10, in a cell of 60 atoms with a 3×2×2 k-mesh. There is no spin polarisation or spin–orbit coupling. A load is applied in steps, each to the last one's relaxed cell. One strain is imposed, and the other five and the atoms relax until those stresses match the unstrained cell's, to forces under 10 meV/Å, or 20 after eight points. A relaxation starts from a guess in the open learned potential PET-OMat, where that stays near the start. That guess could break a bond too soon, so where the stress falls by over 3% straight after its highest, the step is done again without it. A load ends once its stress has fallen by about 2% from its highest, or after twelve steps, or at a step that doesn't settle. So only the first peak is found, which may be a slip or a change of structure rather than a fracture. The first pull is across the most widely spaced planes. The shear slides the most widely spaced planes along their shortest repeat, in one sense only. The cell keeps whatever symmetry the load leaves it, so a weaker way of failing that breaks that symmetry, or needs a larger cell, would be missed. The numbers of k-points and of points in the Fourier grids stay as they were, so along a stretch the k-mesh gets finer and the grids coarser.

For each point the listings have VASP's last cycle, its energy in eV and its stress, and then the largest force. The stress is in kbar, in the order xx, yy, zz, xy, yz, zx, and is positive in compression. In the tables it is multiplied by −0.1 and resolved on the load. It is the true stress, and the strain is the engineering one. Normal stresses first have the finite basis's offset taken off, which is 0.779 GPa, with tension positive, times the unstrained volume over the cell's own. The unstrained cell keeps a stress of 0.000 -0.004 0.000 0.003 -0.004 -0.002 GPa, with tension positive and in the order xx, yy, zz, yz, xz, xy. Indices are the conventional cell's, and Cartesian directions refer to the frame that has x along a and y in the plane of a and b. The unstrained cell's last point was:

```
DAV:  14    -0.911327107964E+03   -0.12369E-07   -0.13888E-07  2960   0.358E-03
   1 F= -.91132711E+03 E0= -.91132711E+03  d E =-.638546E-38
  in kB      -7.79447    -7.75074    -7.79537     0.02064    -0.03429     0.04155
```

Gaps are followed on the k-mesh alone, whose points are in the calculated cell's reciprocal vectors, so the true one may be smaller.

The levels, in eV, are:

```
on the mesh  k = 0.0000 0.0000 0.0000  highest filled 3.4646  lowest empty 5.1510
on the mesh  k = 0.0000 0.5000 0.0000  highest filled 3.4362  lowest empty 5.0967
```

The gap is 5.0967 − 3.4646 = 1.6321 eV.

### The pull across (0 0 1)

In Cartesian axes the pull is along (0.00, 0.00, 1.00). Each step adds a strain of 4% to the last cell.

Step 1:

```
point 1
DAV:  14    -0.910380797466E+03   -0.24033E-05   -0.10016E-05  4792   0.285E-02
   1 F= -.91038080E+03 E0= -.91038080E+03  d E =-.312465E-29
  in kB     -45.32978   -42.23576   -96.91842    -3.78599     6.05817    -2.62723
  largest force 522.1 meV/Å
point 2
DAV:  15    -0.910826078658E+03   -0.98784E-06   -0.10788E-05  4768   0.274E-02
   1 F= -.91082608E+03 E0= -.91082608E+03  d E =-.200826E-26
  in kB     -18.74485   -18.58142   -67.35280    -1.56199     3.57775    -1.10504
  largest force 143.3 meV/Å
point 3
DAV:  15    -0.910986980693E+03   -0.16327E-05   -0.15863E-05  5064   0.302E-02
   1 F= -.91098698E+03 E0= -.91098698E+03  d E =-.845304E-22
  in kB      -8.85182    -9.49901   -48.97997    -1.54664     1.58941     0.36898
  largest force 93.9 meV/Å
point 4
DAV:  15    -0.911054735274E+03   -0.59801E-06   -0.18437E-05  5600   0.311E-02
   1 F= -.91105474E+03 E0= -.91105474E+03  d E =-.134847E-37
  in kB      -6.95794    -6.63723   -37.29064    -0.81575    -0.47982    -0.54397
  largest force 132.9 meV/Å
point 5
DAV:  15    -0.911055911240E+03   -0.65481E-06   -0.23170E-05  5704   0.379E-02
   1 F= -.91105591E+03 E0= -.91105591E+03  d E =-.147613E-35
  in kB      -7.58369    -7.83134   -33.03651    -0.30610    -0.54180    -0.36922
  largest force 161.6 meV/Å
point 6
DAV:  14    -0.911063719570E+03   -0.19081E-05   -0.21922E-05  5960   0.357E-02
   1 F= -.91106372E+03 E0= -.91106372E+03  d E =-.495720E-31
  in kB      -7.46273    -7.50520   -37.05019    -0.32874     0.20238     0.08416
  largest force 32.6 meV/Å
point 7
DAV:  13    -0.911068662546E+03    0.67634E-06   -0.20649E-05  5568   0.409E-02
   1 F= -.91106866E+03 E0= -.91106866E+03  d E =-.107627E-28
  in kB      -7.91377    -7.99919   -35.31198     0.02197    -0.09495     0.03415
  largest force 37.9 meV/Å
point 8
DAV:  13    -0.911069649066E+03    0.34121E-06   -0.24106E-05  5928   0.399E-02
   1 F= -.91106965E+03 E0= -.91106965E+03  d E =-.100530E-27
  in kB      -7.82330    -7.95924   -33.45398    -0.06334    -0.51708    -0.38578
  largest force 82.3 meV/Å
point 9
DAV:  13    -0.911070617040E+03   -0.14883E-05   -0.26520E-05  5768   0.272E-02
   1 F= -.91107062E+03 E0= -.91107062E+03  d E =-.564894E-27
  in kB      -7.60399    -7.62333   -34.27619     0.00637    -0.29440     0.02844
  largest force 44.9 meV/Å
point 10
DAV:  12    -0.911071082006E+03    0.46581E-07   -0.40948E-06  4448   0.245E-02
   1 F= -.91107108E+03 E0= -.91107108E+03  d E =-.143884E-26
  in kB      -7.45502    -7.53616   -33.78017    -0.02844    -0.34596     0.07255
  largest force 36.6 meV/Å
point 11
DAV:  11    -0.911070938007E+03   -0.15909E-05   -0.19854E-05  5888   0.298E-02
   1 F= -.91107094E+03 E0= -.91107094E+03  d E =-.167872E-26
  in kB      -7.74602    -7.65268   -34.15222    -0.00071    -0.34791     0.06390
  largest force 44.5 meV/Å
point 12
DAV:  14    -0.911070934830E+03   -0.78641E-06   -0.62156E-06  4472   0.244E-02
   1 F= -.91107093E+03 E0= -.91107093E+03  d E =-.608320E-33
  in kB      -7.72123    -7.61744   -34.12932    -0.00337    -0.32577     0.06333
  largest force 20.1 meV/Å
point 13
DAV:  14    -0.911071277356E+03    0.62428E-08   -0.83898E-06  5088   0.226E-02
   1 F= -.91107128E+03 E0= -.91107128E+03  d E =-.580245E-22
  in kB      -7.71483    -7.96808   -33.79513    -0.06987     0.08079    -0.00620
  largest force 19.1 meV/Å
point 14
DAV:  14    -0.911071551175E+03    0.27130E-05   -0.21114E-05  6488   0.255E-02
   1 F= -.91107155E+03 E0= -.91107155E+03  d E =-.601319E-15
  in kB      -7.76155    -7.75760   -34.16453     0.02919    -0.07468     0.04946
  largest force 5.2 meV/Å
```

The last point's cell, positions and forces are:

```
  volume of cell :      811.73
      direct lattice vectors                 reciprocal lattice vectors
     8.494468553 -0.073875473 -0.019161337     0.117839058  0.004898289  0.032268579
    -0.454229897  9.618642178  0.198680333     0.000982399  0.103236861  0.037486384
    -2.555061382 -3.559955860  9.871017764     0.000208972 -0.002068406  0.100614802

 POSITION                                       TOTAL-FORCE (eV/Angst)
 -----------------------------------------------------------------------------------
      3.57911      3.38448      8.29596         0.000264     -0.001111      0.000432
      0.11537      2.50179      7.11399         0.001155     -0.000367     -0.000044
      3.74411     -0.06067      5.03354         0.002747      0.000946      0.000970
      5.90486      4.45147      7.21115        -0.000421     -0.000747     -0.001008
      1.08554      1.34495      4.87630         0.002270      0.000887     -0.001115
     -1.25639      0.53961      6.05449         0.000156      0.001656     -0.000834
      2.37738      1.12469      7.11009        -0.000420      0.000661     -0.001022
      4.66122      2.17009      6.04844        -0.001982      0.002455      0.000268
      2.41610      3.60142      6.09153        -0.000561      0.000545      0.000666
      0.77336     -1.14864      5.78998        -0.000874      0.000018     -0.000559
      3.62813      5.84606      7.24909         0.000994      0.000068     -0.000057
      1.04050      4.71652      8.18262         0.000253      0.000214      0.000353
      5.21211      5.79008      1.70284         0.000682     -0.001244      0.000122
      1.84399      4.90461      0.49348        -0.000190      0.000980     -0.000577
      2.91462     -1.30603      8.23728        -0.002209     -0.001081      0.000898
      7.63345      6.72425      0.75262         0.001872     -0.001308     -0.001301
      0.45354      0.07492      8.17119         0.000097      0.000130     -0.001509
     -1.97482     -0.60526      9.10864         0.000658      0.001043      0.001275
      4.05403      3.39889      0.49248         0.000035      0.000545     -0.000689
      3.86961      0.80643      9.50354         0.000115     -0.000488      0.000074
      1.64697      2.39752      9.40033         0.001125     -0.000496     -0.000622
     -0.03736     -2.39068      9.08380        -0.002662     -0.000805      0.001201
      5.43645      8.25037      0.70234         0.004430      0.001610      0.000393
      2.72141      7.16024      1.53777         0.002278      0.002615     -0.001192
      4.34229      4.63350      4.97612         0.000121     -0.000191      0.000525
      0.92831      3.83178      3.74933         0.000725     -0.000252      0.000070
      4.53271      1.00859      1.86531         0.000351      0.000825      0.001776
      6.74471      5.61339      3.96799         0.000531     -0.001208     -0.000898
      2.06664      2.46020      1.57419         0.000895      0.001425     -0.000979
     -0.38338      1.97104      2.48550         0.000283      0.000633      0.002361
      3.04791      2.30722      3.79470         0.000562      0.000671     -0.000267
      5.40409      3.27726      2.88259        -0.000001      0.000719      0.000370
      3.26228      4.83239      2.80593         0.000286      0.000020      0.000415
      1.49379      0.06966      2.58130        -0.001926     -0.000005     -0.000367
      4.52825      7.09829      3.93988         0.002976      0.001113      0.000114
      1.89739      5.99031      4.90097         0.001117      0.003415     -0.003715
     -1.44150      3.17236      5.00517        -0.002709     -0.000017      0.001736
     -2.33145      1.99981      8.35598        -0.002024     -0.002206     -0.002738
      3.28473      1.45174      5.48819        -0.003088     -0.003207      0.001939
      0.33855      0.45618      6.33503        -0.000741     -0.002217      0.002399
      1.50163      3.21320      7.70226        -0.001033      0.001758     -0.000553
      4.22187      4.39432      6.84764        -0.001213     -0.000476     -0.003905
      2.44512      0.15958      8.74413        -0.003141     -0.000767      0.002211
     -0.43391     -0.77490      9.60150        -0.001364     -0.001806      0.002742
      3.21020      5.64675      1.11548        -0.001024      0.004175     -0.001193
      5.94152      6.77650      0.27205         0.002659      0.000027     -0.003135
      4.07850      2.56117      2.19057        -0.001874      0.000567      0.002434
      1.19380      1.70411      3.04476        -0.000388     -0.003593      0.002972
      2.34206      4.48312      4.42495         0.000689      0.003803     -0.001161
      5.05850      5.60624      3.54845         0.001820      0.000270     -0.004748
      3.17329      9.14051      0.56294        -0.003339     -0.002465      0.001535
      1.30991      6.72818      7.19953         0.000358      0.000449      0.002281
      2.23421      8.00215      3.89047        -0.003612     -0.003440      0.001338
      0.09510      5.33247      2.28461         0.001057      0.003512      0.001284
      7.24876      3.12398      1.05827        -0.000923     -0.000356      0.001427
     -1.56473      5.91475      8.21298         0.000150     -0.002000      0.000781
      0.07333      8.27266      1.75639         0.002502     -0.004496     -0.000915
     -0.74954      7.10518      4.98109         0.001074     -0.001983     -0.002480
      5.44481     -1.58493      6.70855        -0.000061     -0.000753     -0.000328
      6.40436     -0.31937      3.03065         0.000495      0.001332      0.000552
 -----------------------------------------------------------------------------------
    total drift:                               -0.055929     -0.010834      0.016288
```

The levels, in eV, are:

```
on the mesh  k = 0.0000 0.0000 0.0000  highest filled 3.4785  lowest empty 5.0886
on the mesh  k = 0.0000 0.5000 0.0000  highest filled 3.4689  lowest empty 5.0227
```

The gap is 5.0227 − 3.4785 = 1.5442 eV.

Step 2:

```
point 1
DAV:  14    -0.909624024218E+03   -0.18183E-05   -0.92797E-06  4712   0.280E-02
   1 F= -.90962402E+03 E0= -.90962402E+03  d E =-.777358E-33
  in kB     -44.67438   -41.26019  -119.44817    -4.07110     3.53698    -4.77567
  largest force 507.8 meV/Å
point 2
DAV:  15    -0.910037936100E+03   -0.92755E-06   -0.90663E-06  4640   0.272E-02
   1 F= -.91003794E+03 E0= -.91003794E+03  d E =-.129146E-33
  in kB     -18.28741   -18.27430   -92.11792    -1.80452     2.61389    -1.33729
  largest force 127.1 meV/Å
point 3
DAV:  16    -0.910187599166E+03   -0.12337E-05   -0.86789E-06  4624   0.258E-02
   1 F= -.91018760E+03 E0= -.91018760E+03  d E =-.167871E-16
  in kB      -7.67187    -8.99898   -74.25824    -1.36371     0.99888     0.56193
  largest force 105.3 meV/Å
point 4
DAV:  17    -0.910242690885E+03    0.19351E-05   -0.10107E-05  5224   0.205E-02
   1 F= -.91024269E+03 E0= -.91024269E+03  d E =-.334246E-12
  in kB      -6.78193    -7.55338   -68.89650    -0.56236     0.58249    -0.47789
  largest force 145.8 meV/Å
point 5
DAV:  16    -0.910288751315E+03    0.22949E-05   -0.96705E-06  4888   0.264E-02
   1 F= -.91028875E+03 E0= -.91028875E+03  d E =-.263233E-12
  in kB      -7.49318    -8.03695   -64.86119    -0.05868    -0.01366    -0.90824
  largest force 103.4 meV/Å
point 6
DAV:  16    -0.910327561546E+03    0.28716E-05   -0.16288E-05  5552   0.293E-02
   1 F= -.91032756E+03 E0= -.91032756E+03  d E =-.179058E-14
  in kB      -7.15364    -7.88585   -61.46143    -0.15475    -0.65707    -0.87113
  largest force 123.5 meV/Å
point 7
DAV:  16    -0.910362634240E+03    0.17168E-05   -0.80306E-06  4632   0.251E-02
   1 F= -.91036263E+03 E0= -.91036263E+03  d E =-.890707E-18
  in kB      -6.20274    -8.64671   -58.03004     0.05613    -0.76858    -0.20605
  largest force 163.2 meV/Å
point 8
DAV:  17    -0.910391119210E+03    0.26319E-06   -0.12344E-05  5496   0.231E-02
   1 F= -.91039112E+03 E0= -.91039112E+03  d E =-.348277E-21
  in kB      -6.59276    -9.27698   -56.84840    -0.01860    -0.33432     0.38013
  largest force 209.6 meV/Å
point 9
DAV:  16    -0.910413175153E+03    0.20160E-06   -0.17383E-05  5544   0.339E-02
   1 F= -.91041318E+03 E0= -.91041318E+03  d E =-.554028E-22
  in kB      -7.04337    -8.82334   -56.41434    -0.54386     0.00606     0.88907
  largest force 257.0 meV/Å
point 10
DAV:  17    -0.910432278390E+03   -0.27977E-05   -0.25710E-05  6400   0.309E-02
   1 F= -.91043228E+03 E0= -.91043228E+03  d E =-.250893E-26
  in kB      -7.81033    -7.93487   -53.92578    -0.62366    -0.50792    -0.15812
  largest force 270.4 meV/Å
point 11
DAV:  16    -0.910432233025E+03   -0.35411E-06   -0.10722E-05  5184   0.282E-02
   1 F= -.91043223E+03 E0= -.91043223E+03  d E =-.107340E-27
  in kB      -8.63064    -7.79602   -51.39847    -0.33929    -1.19541     0.44542
  largest force 282.7 meV/Å
point 12
DAV:  17    -0.910437069976E+03    0.21176E-05   -0.12829E-05  5192   0.280E-02
   1 F= -.91043707E+03 E0= -.91043707E+03  d E =-.418838E-25
  in kB      -8.04318    -7.65392   -52.21576    -0.29524    -1.65223    -0.26085
  largest force 416.1 meV/Å
point 13
DAV:  18    -0.910406272648E+03    0.30655E-06   -0.40855E-06  4400   0.219E-02
   1 F= -.91040627E+03 E0= -.91040627E+03  d E =-.487400E-30
  in kB      -6.82493    -6.81815   -51.22968     0.56316    -0.52354    -0.38038
  largest force 461.5 meV/Å
point 14
DAV:  15    -0.910462347303E+03    0.55763E-06   -0.27269E-05  5880   0.441E-02
   1 F= -.91046235E+03 E0= -.91046235E+03  d E =-.208085E-24
  in kB      -8.10763    -8.12516   -52.62338    -0.05723    -0.84106     0.10925
  largest force 66.4 meV/Å
point 15
DAV:  15    -0.910465879417E+03   -0.85081E-06   -0.25104E-05  5456   0.379E-02
   1 F= -.91046588E+03 E0= -.91046588E+03  d E =-.102463E-26
  in kB      -7.21091    -7.30340   -50.86544     0.07500    -0.79101     0.35753
  largest force 99.0 meV/Å
point 16
DAV:  14    -0.910465912889E+03   -0.20511E-05   -0.25770E-05  5904   0.360E-02
   1 F= -.91046591E+03 E0= -.91046591E+03  d E =-.396452E-24
  in kB      -7.46996    -7.83192   -51.24508     0.04131    -0.68876     0.20976
  largest force 177.6 meV/Å
point 17
DAV:  14    -0.910472893385E+03   -0.31209E-06   -0.14416E-05  5048   0.296E-02
   1 F= -.91047289E+03 E0= -.91047289E+03  d E =-.532896E-23
  in kB      -8.30321    -7.95836   -51.53649    -0.13590    -0.86298     0.03325
  largest force 69.3 meV/Å
point 18
DAV:  13    -0.910471483296E+03    0.59369E-06   -0.19781E-05  5768   0.287E-02
   1 F= -.91047148E+03 E0= -.91047148E+03  d E =-.420286E-26
  in kB      -7.55342    -7.66016   -51.06380     0.19675    -0.52973     0.37811
  largest force 91.8 meV/Å
point 19
DAV:  13    -0.910472896263E+03   -0.18581E-05   -0.21607E-05  5832   0.294E-02
   1 F= -.91047290E+03 E0= -.91047290E+03  d E =-.790603E-23
  in kB      -8.33829    -7.99735   -51.58263    -0.15247    -0.86446     0.03231
  largest force 70.0 meV/Å
```

The last point's cell, positions and forces are:

```
  volume of cell :      812.93
      direct lattice vectors                 reciprocal lattice vectors
     8.650127025 -0.203300137 -0.105218483     0.116132283  0.005889626  0.031949145
    -0.614649908  9.126686132  0.551749613     0.002926284  0.107815960  0.032254142
    -2.645816380 -2.969031236 10.164628179     0.001043293 -0.005791428  0.096960303

 POSITION                                       TOTAL-FORCE (eV/Angst)
 -----------------------------------------------------------------------------------
      3.53897      3.48102      8.59182         0.003803      0.007397     -0.011687
      0.04793      2.69550      7.47560         0.011558      0.003236     -0.000796
      3.48830     -0.16311      5.51130         0.008229     -0.015070     -0.003413
      5.89182      4.43909      7.49603        -0.018611     -0.012916     -0.014283
      0.95064      1.37215      5.26689         0.006958     -0.001410     -0.017294
     -1.42141      0.79931      6.54649         0.001461     -0.011407      0.008349
      2.21311      1.16186      7.51517        -0.007386      0.007666     -0.009493
      4.54421      2.07866      6.42740         0.028362      0.009554     -0.004360
      2.37428      3.61486      6.35844         0.010443      0.002299     -0.013046
      0.41597     -1.02820      6.30042        -0.008658     -0.004955     -0.009513
      3.63675      5.82588      7.33608         0.064171     -0.013255      0.024728
      1.02794      4.94996      8.37234        -0.011441      0.013989     -0.016914
      5.24833      5.51441      1.80152        -0.000031      0.002558     -0.001189
      1.84765      4.71092      0.67131         0.017854     -0.005987     -0.003617
      2.65264     -1.20163      8.82645         0.004519     -0.003569      0.020984
      7.71397      6.31529      0.79225        -0.004738     -0.000581      0.006583
      0.25868      0.29653      8.67907         0.003230      0.001646     -0.007856
     -2.17658     -0.21151      9.75047         0.005516      0.001254     -0.018993
      3.98327      3.06825      0.70518         0.009509      0.008068     -0.018239
      3.71706      0.98558      9.91155        -0.000196      0.003243      0.009349
      1.57072      2.67115      9.77397        -0.011146     -0.001553      0.014538
     -0.36573     -2.10136      9.73657        -0.029274     -0.011005     -0.003366
      5.61266      7.90516      0.64725        -0.012533      0.019017     -0.004881
      2.79529      6.99494      1.57365         0.004044     -0.005425     -0.013640
      4.35913      4.45819      5.16482         0.007184     -0.011150      0.013803
      0.91686      3.76297      4.02920         0.002868     -0.002728     -0.002906
      4.34203      0.74704      2.15756         0.038471      0.029342      0.018557
      6.77718      5.39119      4.10726         0.000339     -0.000158     -0.001385
      1.97245      2.31998      1.89132        -0.000316      0.007941      0.009728
     -0.48986      2.01235      2.85143         0.013121      0.036329     -0.012030
      2.97443      2.14183      4.10455         0.013370      0.006903     -0.007468
      5.35118      3.02393      3.09676        -0.054025      0.000707     -0.013878
      3.26530      4.65227      2.96784        -0.019835     -0.006451      0.033239
      1.25575      0.01585      2.96976        -0.014546     -0.002192     -0.024773
      4.56876      6.84405      4.03366        -0.003141     -0.001109     -0.009462
      1.92986      5.97457      4.98053        -0.003671     -0.007322      0.010916
     -1.58344      3.18787      5.33546         0.001692      0.001477     -0.002230
     -2.45236      2.27994      8.83686         0.005393      0.002630      0.001278
      3.13272      1.40568      5.87495        -0.033896      0.027709      0.003848
      0.16960      0.60664      6.83546        -0.005772      0.004952     -0.013796
      1.45260      3.41111      8.01654        -0.002218     -0.046257      0.019077
      4.23486      4.33965      7.03159        -0.019986      0.046144     -0.000906
      2.25366      0.32880      9.22249         0.001659     -0.021486     -0.015007
     -0.63157     -0.45510     10.21446        -0.008588      0.010483      0.004264
      3.23777      5.45465      1.23549        -0.026319      0.004698     -0.002777
      3.38266      3.40923     10.43993         0.013103     -0.018746      0.001610
      3.97229      2.33908      2.46260         0.041873     -0.031425     -0.007957
      1.07544      1.66775      3.44959        -0.035129     -0.018800      0.036291
      2.35735      4.43769      4.63410        -0.008587      0.014675     -0.011014
      5.10107      5.34692      3.64707         0.000142      0.002258      0.004450
      1.00317      5.97308     10.57098         0.035172      0.031389      0.041188
      1.67786      6.92521      7.19023        -0.045373     -0.009168      0.001947
      2.58206      7.97154      3.85581         0.025975     -0.035569     -0.005613
      0.09200      5.09151      2.45060        -0.000749     -0.003937      0.005467
      7.22999      2.84895      1.24166         0.005698     -0.009825      0.009736
     -1.87333      5.87232      8.91075        -0.011146     -0.011197     -0.009628
     -0.10770      7.88905      2.13940        -0.011331      0.015122      0.022147
     -1.04756      6.87286      5.51835         0.014855      0.014014      0.021592
      5.51990     -1.19378      7.27730         0.010108     -0.008742      0.017702
      6.65419     -0.32261      2.82342        -0.002040     -0.003303     -0.047962
 -----------------------------------------------------------------------------------
    total drift:                               -0.014080     -0.008229      0.028298
```

The levels, in eV, are:

```
on the mesh  k = 0.0000 0.0000 0.0000  highest filled 3.4082  lowest empty 5.0336
on the mesh  k = 0.0000 0.5000 0.0000  highest filled 3.3912  lowest empty 4.9925
```

The gap is 4.9925 − 3.4082 = 1.5843 eV.

The table follows the longest of each kind of bond that the unstrained crystal has, which are the contacts within 1.2 times an atom's nearest distance and under 1 Å longer than the sum of the covalent radii, or else under 1.1 times that sum, counting only a cation's distances to anions, and leaving out any over 1.4 times the shortest of its kind. Together, the steps are:

| strain (%) | stress (GPa) | energy (meV/atom) | volume (Å³/atom) | space group | gap on the mesh (eV) | longest Ag–O (Å) | longest Au–O (Å) | longest K–O (Å) | longest Tl–O (Å) | longest V–O (Å) |
| --- | --- | --- | --- | --- | --- | --- | --- | --- | --- | --- |
| 0.00 | 0.000 | 0.00 | 13.462 | P1 | 1.632 | 2.645 | 2.050 | 3.103 | 3.084 | 2.215 |
| 4.00 | 2.641 | 4.26 | 13.529 | P1 | 1.544 | 3.125 | 2.063 | 3.121 | 3.340 | 2.200 |
| 8.24 | 4.384 | 14.24 | 13.549 | P1 | 1.584 | 4.335 | 2.052 | 3.118 | 4.156 | 2.188 |

At step 2 the atoms were still moving when the relaxation stopped, with a force of 70 meV/Å, so that row is no relaxed state. In the relaxed steps the other five stresses stay within 0.005 GPa of the unstrained cell's. The first step's rise in stress over its strain is 66.0 GPa, where the elastic tensor, calculated separately, gives 64.7 for a very small one. The work of a step is the mean of stress times volume at its two ends, times its logarithmic strain, summed over the components. Up to step 1 that comes to 4.4 meV per atom, against a rise in energy of 4.3.

The stress was at its highest in the last relaxed step, and the next step did not settle, so that stress, 2.64 GPa at a strain of 4.0%, is only a lower bound on this path's strength.

### The shear on (0 0 −1) along [1 0 0]

In Cartesian axes the plane's normal is (0.00, 0.00, -1.00), and the side that it faces slides along (1.00, 0.00, 0.00). Each step adds a strain of 5.3% to the last cell. Step 3, where the stress falls, started without a guess.

Step 1:

```
point 1
DAV:  13    -0.910739763975E+03   -0.28850E-05   -0.15741E-05  5136   0.308E-02
   1 F= -.91073976E+03 E0= -.91073976E+03  d E =-.269054E-17
  in kB      10.27517    -4.48078    -2.31188     5.61313     5.19491    44.04963
  largest force 1226.6 meV/Å
point 2
DAV:  16    -0.911082591528E+03   -0.10984E-05   -0.11483E-05  4832   0.253E-02
   1 F= -.91108259E+03 E0= -.91108259E+03  d E =-.101639E-56
  in kB      -3.96321    -8.55930    -9.50219     0.14221     0.44739    14.23155
  largest force 245.3 meV/Å
point 3
DAV:  16    -0.911047586078E+03   -0.74151E-06   -0.18024E-05  5328   0.303E-02
   1 F= -.91104759E+03 E0= -.91104759E+03  d E =-.136231E-55
  in kB     -11.37089    -7.45963    -6.57866    -2.13361     0.15990    11.93238
  largest force 277.6 meV/Å
point 4
DAV:  16    -0.911125930485E+03   -0.86230E-06   -0.10404E-05  4800   0.230E-02
   1 F= -.91112593E+03 E0= -.91112593E+03  d E =-.137226E-48
  in kB      -6.88747    -6.96733    -7.63824    -0.31432     0.27817    15.20345
  largest force 97.4 meV/Å
point 5
DAV:  14    -0.911124796150E+03   -0.16773E-05   -0.14939E-05  5120   0.340E-02
   1 F= -.91112480E+03 E0= -.91112480E+03  d E =-.206269E-47
  in kB      -7.99763    -7.00945    -7.69601     0.06930     0.38062    14.41637
  largest force 143.1 meV/Å
point 6
DAV:  13    -0.911130951639E+03   -0.21650E-05   -0.20215E-05  5248   0.286E-02
   1 F= -.91113095E+03 E0= -.91113095E+03  d E =-.126461E-46
  in kB      -7.48904    -7.97525    -7.69145     0.05940     0.16584    14.65758
  largest force 29.4 meV/Å
point 7
DAV:  12    -0.911132362987E+03   -0.23503E-05   -0.23472E-05  6176   0.375E-02
   1 F= -.91113236E+03 E0= -.91113236E+03  d E =-.103466E-43
  in kB      -7.79206    -8.03384    -7.54625     0.00745    -0.09372    14.04922
  largest force 55.1 meV/Å
point 8
DAV:  12    -0.911131753442E+03   -0.15639E-05   -0.12187E-05  5008   0.249E-02
   1 F= -.91113175E+03 E0= -.91113175E+03  d E =-.350367E-46
  in kB      -7.86716    -7.63420    -7.73008     0.02222    -0.06552    13.96411
  largest force 39.1 meV/Å
point 9
DAV:  12    -0.911133377573E+03   -0.10041E-07   -0.75717E-06  4504   0.258E-02
   1 F= -.91113338E+03 E0= -.91113338E+03  d E =-.556865E-45
  in kB      -7.61623    -7.70555    -7.65051     0.04962     0.02414    14.13846
  largest force 13.6 meV/Å
```

The last point's cell, positions and forces are:

```
  volume of cell :      812.83
      direct lattice vectors                 reciprocal lattice vectors
     8.615321219 -0.042704505  0.000031627     0.116095584  0.004730076  0.039465302
    -0.423967010  9.849746130  0.066657235     0.000501847  0.101273835  0.040373789
    -3.093483540 -3.793800600  9.554842418    -0.000003885 -0.000706530  0.104377184

 POSITION                                       TOTAL-FORCE (eV/Angst)
 -----------------------------------------------------------------------------------
      3.18417      3.33172      8.06063        -0.001309      0.000982     -0.000335
     -0.18401      2.43535      6.74928         0.001020     -0.001919     -0.000176
      3.58456     -0.05908      4.76944         0.002112     -0.004529     -0.000862
      5.58734      4.40179      7.12957        -0.001308     -0.000907     -0.002340
      0.94315      1.33782      4.56221        -0.006730      0.000601      0.000393
     -1.48367      0.48202      5.59221         0.003816     -0.002020      0.003137
      2.08796      1.07645      6.80348        -0.001113     -0.002943      0.001045
      4.42264      2.17089      5.85154         0.003487      0.006512     -0.001262
      2.16243      3.62742      5.85172         0.001934      0.001120      0.000510
      0.60892     -1.17189      5.39433         0.000543     -0.000427     -0.000483
      3.33715      5.85344      7.15609         0.001665     -0.000460      0.000313
      0.63697      4.68607      7.84351        -0.002314      0.003793     -0.001337
      5.18324      5.89047      1.68411         0.002521     -0.000128     -0.001945
      1.93225      5.00193      0.30868        -0.003782      0.001067      0.005447
      2.57546     -1.37942      7.87114         0.003063     -0.001515      0.001910
      7.66058      6.85601      0.86151        -0.001038      0.003048     -0.001347
      0.11561     -0.00840      7.75406        -0.001580     -0.001720      0.000912
     -2.38083     -0.70678      8.57781         0.002523      0.002229     -0.005341
      4.13688      3.50143      0.39842        -0.003254      0.000504      0.003028
      3.44770      0.76234      9.19162        -0.002495      0.005465      0.000407
      1.21291      2.32165      9.04662         0.000552      0.000785     -0.001642
     -0.38799     -2.48619      8.61362        -0.002792     -0.002557     -0.002435
      5.43723      8.37305      0.73299        -0.000162     -0.000538      0.000269
      2.67851      7.29516      1.39419         0.006006      0.002027      0.002271
      4.12276      4.70314      4.87398        -0.000463      0.000680      0.000767
      0.77715      3.87858      3.51000         0.002759     -0.005948     -0.000826
      4.55229      1.08944      1.74415         0.000642      0.001670     -0.004036
      6.58364      5.65492      4.01166         0.000761     -0.002294      0.000986
      2.07312      2.55607      1.37029         0.000226     -0.002168      0.002330
     -0.43569      1.93523      2.19839         0.002270     -0.001322     -0.006065
      2.92353      2.36196      3.59248         0.000183     -0.002139     -0.002271
      5.31748      3.37265      2.82705        -0.000444     -0.003816     -0.001924
      3.16887      4.94187      2.67393        -0.000026     -0.000423      0.000080
      1.54207      0.11617      2.27659         0.001700     -0.001898      0.004777
      4.39996      7.18891      3.87213         0.002421      0.000554      0.001173
      1.69738      6.05802      4.70367        -0.003761      0.001018      0.000917
     -1.68977      3.18039      4.80634        -0.000659     -0.001251      0.000445
      5.79705      1.86191      8.04959        -0.001053      0.000388      0.001477
      3.08120      1.43466      5.24390         0.002292     -0.003773      0.010529
      0.09754      0.40880      5.94541        -0.008427     -0.003190      0.004253
      1.15415      3.19702      7.38084         0.000768     -0.005350     -0.006203
      3.91552      4.40756      6.71656         0.000731     -0.001525     -0.006771
      2.06105      0.06762      8.39448        -0.001931      0.004291      0.001560
     -0.85754     -0.87949      9.11683         0.000695      0.005250      0.012541
      3.22079      5.78907      1.00852        -0.003304      0.000643     -0.005155
      5.98155      6.90804      0.32210         0.002761      0.000248     -0.003609
      4.05874      2.63018      2.06223        -0.002520      0.005976      0.010313
      1.14078      1.71723      2.76746        -0.000975     -0.000640      0.008235
      2.16522      4.55714      4.21858         0.000213      0.002137     -0.006147
      4.93055      5.68725      3.51031        -0.001110      0.005017     -0.005535
      3.12126      9.34320      0.50509         0.005487      0.000103     -0.000768
      0.99600      6.76417      6.93082        -0.001076     -0.001196     -0.002208
      2.07442      8.10991      3.70320         0.000074     -0.000049     -0.004209
     -0.04918      5.42408      2.21147        -0.002826      0.000797      0.001666
      7.33572      3.21615      0.93954        -0.000569      0.000021      0.000746
     -1.95969      5.93521      7.87949         0.000875     -0.003343     -0.000321
      0.04022      8.46426      1.60680        -0.002030     -0.001135      0.002677
     -0.95316      7.20317      4.73744         0.001383      0.001664     -0.002103
      5.08293     -1.78417      6.46618        -0.000398      0.002286     -0.003870
      6.30498     -0.34954      3.01475         0.003968      0.000247     -0.003587
 -----------------------------------------------------------------------------------
    total drift:                               -0.031624     -0.007261     -0.009062
```

The levels, in eV, are:

```
on the mesh  k = 0.0000 0.0000 0.0000  highest filled 3.3333  lowest empty 5.0643
on the mesh  k = 0.0000 0.5000 0.0000  highest filled 3.2902  lowest empty 5.0134
```

The gap is 5.0134 − 3.3333 = 1.6801 eV.

Step 2:

```
point 1
DAV:  13    -0.910136990947E+03   -0.27382E-05   -0.16697E-05  5232   0.330E-02
   1 F= -.91013699E+03 E0= -.91013699E+03  d E =-.225577E-18
  in kB      11.83745    -2.04156     2.07473     5.25425     5.76686    59.96535
  largest force 1379.4 meV/Å
point 2
DAV:  13    -0.910136990947E+03   -0.27381E-05   -0.16697E-05  5232   0.330E-02
   1 F= -.91013699E+03 E0= -.91013699E+03  d E =-.225577E-18
  in kB      11.83745    -2.04156     2.07473     5.25425     5.76686    59.96535
  largest force 1379.4 meV/Å
point 3
DAV:  16    -0.910517246895E+03   -0.85267E-06   -0.12927E-05  4904   0.293E-02
   1 F= -.91051725E+03 E0= -.91051725E+03  d E =-.127015E-65
  in kB      -3.67896    -8.29986    -9.35332    -0.20092     1.35921    27.96705
  largest force 235.6 meV/Å
point 4
DAV:  15    -0.910543730428E+03   -0.19121E-05   -0.28987E-05  6120   0.386E-02
   1 F= -.91054373E+03 E0= -.91054373E+03  d E =-.498787E-57
  in kB      -9.96340    -7.16413    -7.74207    -2.49402     0.45499    24.15990
  largest force 287.7 meV/Å
point 5
DAV:  16    -0.910576989844E+03   -0.96313E-06   -0.11705E-05  4912   0.270E-02
   1 F= -.91057699E+03 E0= -.91057699E+03  d E =-.478987E-55
  in kB      -8.13158    -7.84478    -6.56837    -0.30834     0.49069    23.67435
  largest force 267.8 meV/Å
point 6
DAV:  15    -0.910568315055E+03   -0.11787E-05   -0.15510E-05  5240   0.273E-02
   1 F= -.91056832E+03 E0= -.91056832E+03  d E =-.258355E-49
  in kB      -4.90439    -9.05762    -8.14640     1.04389    -0.61175    23.17973
  largest force 459.9 meV/Å
point 7
DAV:  14    -0.910606961488E+03   -0.17401E-05   -0.23595E-05  5632   0.404E-02
   1 F= -.91060696E+03 E0= -.91060696E+03  d E =-.994535E-49
  in kB      -6.37229    -8.10074    -7.19807     0.32004     0.67834    24.01116
  largest force 122.5 meV/Å
point 8
DAV:  14    -0.910620644047E+03   -0.47802E-06   -0.10743E-05  4976   0.287E-02
   1 F= -.91062064E+03 E0= -.91062064E+03  d E =-.109221E-46
  in kB      -7.09228    -8.17474    -7.35255     0.36442    -0.12335    21.66787
  largest force 156.5 meV/Å
point 9
DAV:  14    -0.910616918123E+03   -0.25299E-05   -0.17609E-05  5160   0.414E-02
   1 F= -.91061692E+03 E0= -.91061692E+03  d E =-.343510E-49
  in kB      -7.74564    -7.19346    -8.36868     0.07732    -0.34437    20.08827
  largest force 135.5 meV/Å
point 10
DAV:  13    -0.910626055244E+03   -0.22490E-05   -0.29714E-05  5848   0.404E-02
   1 F= -.91062606E+03 E0= -.91062606E+03  d E =-.141218E-44
  in kB      -6.95941    -7.84942    -7.67346     0.43524     0.10475    21.52305
  largest force 27.5 meV/Å
point 11
DAV:  13    -0.910628624376E+03   -0.43960E-06   -0.10178E-05  4680   0.286E-02
   1 F= -.91062862E+03 E0= -.91062862E+03  d E =-.473430E-45
  in kB      -7.23730    -7.72519    -7.90683     0.27665     0.14278    20.50322
  largest force 55.1 meV/Å
point 12
DAV:  13    -0.910628538909E+03   -0.76303E-06   -0.23798E-05  5952   0.413E-02
   1 F= -.91062854E+03 E0= -.91062854E+03  d E =-.453498E-47
  in kB      -7.31440    -7.85142    -7.73838     0.29575    -0.28490    18.91813
  largest force 92.5 meV/Å
point 13
DAV:  13    -0.910630170841E+03   -0.78048E-06   -0.13624E-05  5136   0.351E-02
   1 F= -.91063017E+03 E0= -.91063017E+03  d E =-.120827E-43
  in kB      -7.28869    -7.56616    -7.70136     0.17003     0.00617    20.21862
  largest force 20.4 meV/Å
point 14
DAV:  14    -0.910630171990E+03    0.22352E-07   -0.46743E-06  4408   0.221E-02
   1 F= -.91063017E+03 E0= -.91063017E+03  d E =-.335407-117
  in kB      -7.26598    -7.52900    -7.66170     0.16974    -0.01235    20.21753
  largest force 18.8 meV/Å
point 15
DAV:  13    -0.910631507932E+03    0.12427E-06   -0.11367E-05  5008   0.273E-02
   1 F= -.91063151E+03 E0= -.91063151E+03  d E =-.221949E-92
  in kB      -7.28143    -7.78578    -7.73105     0.00061     0.09074    19.20074
  largest force 25.1 meV/Å
point 16
DAV:  14    -0.910630840027E+03    0.19002E-05   -0.93103E-06  4936   0.347E-02
   1 F= -.91063084E+03 E0= -.91063084E+03  d E =-.369612E-79
  in kB      -7.37184    -7.87169    -7.73136    -0.20755     0.09621    18.13076
  largest force 26.6 meV/Å
point 17
DAV:  13    -0.910632132538E+03   -0.11867E-05   -0.12045E-05  5520   0.259E-02
   1 F= -.91063213E+03 E0= -.91063213E+03  d E =-.209124E-76
  in kB      -7.64662    -7.56214    -7.69943     0.00548    -0.02924    18.49374
  largest force 40.1 meV/Å
point 18
DAV:  12    -0.910631415416E+03   -0.70137E-06   -0.13566E-05  5704   0.304E-02
   1 F= -.91063142E+03 E0= -.91063142E+03  d E =-.150384E-69
  in kB      -7.51293    -7.56356    -7.63150    -0.07626     0.01432    18.12564
  largest force 67.2 meV/Å
point 19
DAV:  12    -0.910631165468E+03   -0.17074E-06   -0.32767E-06  4112   0.218E-02
   1 F= -.91063117E+03 E0= -.91063117E+03  d E =-.300095E-67
  in kB      -7.67262    -7.21187    -7.51400     0.03354    -0.14750    18.13293
  largest force 41.3 meV/Å
point 20
DAV:  12    -0.910631412733E+03    0.18555E-06   -0.38954E-06  3784   0.184E-02
   1 F= -.91063141E+03 E0= -.91063141E+03  d E =-.586560E-62
  in kB      -7.55479    -7.52277    -7.59977    -0.06716    -0.06068    18.13500
  largest force 16.7 meV/Å
point 21
DAV:  11    -0.910631569786E+03    0.16808E-05   -0.18556E-05  5080   0.325E-02
   1 F= -.91063157E+03 E0= -.91063157E+03  d E =-.227413E-58
  in kB      -7.64582    -7.48630    -7.62101     0.03987    -0.05060    18.17535
  largest force 16.5 meV/Å
point 22
DAV:  11    -0.910631816652E+03   -0.16374E-05   -0.17400E-05  5840   0.306E-02
   1 F= -.91063182E+03 E0= -.91063182E+03  d E =-.183151E-55
  in kB      -7.71807    -7.48450    -7.59460     0.06779    -0.05983    18.37598
  largest force 18.0 meV/Å
```

The last point's cell, positions and forces are:

```
  volume of cell :      827.58
      direct lattice vectors                 reciprocal lattice vectors
     8.770089050 -0.105662507 -0.000882231     0.114085238  0.004709621  0.045415916
    -0.508016508  9.828390631  0.256940446     0.001218384  0.100806969  0.038330628
    -3.639483353 -3.573199389  9.512958797    -0.000022328 -0.002722311  0.104088686

 POSITION                                       TOTAL-FORCE (eV/Angst)
 -----------------------------------------------------------------------------------
      2.72987      3.51890      8.15808        -0.000051     -0.000578      0.000363
     -0.45450      2.49993      6.64655         0.002700      0.000019     -0.000982
      3.37206     -0.02354      4.96366        -0.002164      0.001996      0.001587
      5.20469      4.48950      7.32465        -0.000767     -0.001728      0.001570
      0.81399      1.35084      4.58711         0.000077     -0.001027      0.001476
     -1.72275      0.57940      5.45938        -0.001299     -0.001910     -0.002113
      1.76595      1.14975      6.89334         0.000043      0.002320     -0.002781
      4.12682      2.24225      6.04930         0.000201     -0.000461     -0.000006
      1.90223      3.72115      5.88734         0.000493     -0.000181     -0.000017
      0.35515     -1.10504      5.45700         0.000335      0.000050      0.000586
      2.99782      6.01114      7.17598        -0.001096      0.001968     -0.001561
      0.16827      4.82745      7.69901        -0.001016      0.001797     -0.000798
      5.07075      5.94791      1.79737        -0.002498     -0.000129     -0.000309
      2.02325      4.91965      0.24774        -0.000310      0.002983      0.000787
      2.16772     -1.28265      8.04297         0.002387     -0.000551     -0.000523
      7.58302      6.84738      1.09456        -0.000951     -0.000519      0.002325
     -0.28033      0.10995      7.75357        -0.000079     -0.000729      0.001379
     -2.85633     -0.50874      8.51681         0.000126     -0.001768      0.002876
      4.16673      3.41769      0.49413        -0.001076     -0.000762      0.001430
      2.92260      0.94305      9.35095        -0.000748     -0.000178      0.000635
      0.71351      2.53649      9.06729        -0.000227      0.000036      0.002387
     -0.88044     -2.30858      8.65441        -0.001236      0.000350      0.000164
      5.40366      8.41362      0.78636        -0.001370     -0.002239     -0.000676
      2.53196      7.29141      1.29956         0.000475     -0.001147      0.000237
      3.88819      4.78192      4.96952        -0.000659      0.000252     -0.001119
      0.62876      3.85564      3.50314        -0.002035     -0.000014      0.002655
      4.53906      1.06933      1.92354         0.000259      0.000806      0.001100
      6.37558      5.69999      4.17378        -0.002259      0.000701     -0.000575
      2.05770      2.53839      1.41580         0.002238      0.001162     -0.000105
     -0.47732      1.87451      2.17321        -0.001876     -0.001632      0.002433
      2.80277      2.37884      3.67764        -0.001676     -0.000644      0.001085
      5.20452      3.41879      2.96151         0.000736     -0.000972     -0.001967
      3.03425      5.00177      2.72290         0.001357      0.000009     -0.000965
      1.52108      0.09983      2.33968        -0.000130      0.001583      0.000693
      4.21012      7.26475      3.95033        -0.000413      0.000430     -0.000342
      1.42074      6.09926      4.66427        -0.000036      0.000747      0.000592
      6.50493      3.20612      5.12137        -0.001985     -0.001497     -0.002321
      5.20115      2.01218      8.39666        -0.000832     -0.000277     -0.000640
      2.83094      1.47617      5.37329         0.000902     -0.005314     -0.001740
     -0.17474      0.50113      5.94505         0.004443      0.001214      0.002089
      0.78264      3.34629      7.36522         0.001399     -0.007336      0.002467
      3.55890      4.53805      6.80900        -0.004064      0.001418      0.005660
      1.60991      0.16867      8.49023        -0.001800      0.000027      0.000604
     -1.35421     -0.68904      9.11663        -0.001796      0.006531     -0.006287
      3.18217      5.80991      1.03006         0.003045      0.001488      0.001084
      5.94595      6.92630      0.44397        -0.000751     -0.001303      0.000748
      4.00438      2.61205      2.17561        -0.003152     -0.000518      0.003413
      1.08614      1.70716      2.79974         0.001956      0.002299     -0.001993
      1.96261      4.61138      4.22300         0.003462     -0.001513     -0.000562
      4.73207      5.75379      3.61757         0.001647     -0.003917      0.003264
      3.16373      9.35668      0.69343         0.008107      0.001254     -0.010987
      0.70330      6.90025      7.07105        -0.008569      0.001439      0.006369
      1.93070      8.16694      3.92744        -0.009728     -0.005434     -0.004695
     -0.49947      5.43711      2.51526         0.012433      0.012797      0.002443
      7.40050      3.13634      1.03952         0.002762      0.001048     -0.001243
     -2.49964      6.07768      8.10021        -0.001162      0.000295     -0.002005
     -0.10803      8.46085      1.84456        -0.000833     -0.000215     -0.002217
     -1.30029      7.27639      4.95506        -0.001291     -0.000997     -0.002312
      5.02544     -1.66527      6.34245         0.006569     -0.001676     -0.003094
      6.47614     -0.32729      2.89172         0.001784      0.000146      0.000430
 -----------------------------------------------------------------------------------
    total drift:                                0.013958     -0.000450     -0.002160
```

The levels, in eV, are:

```
on the mesh  k = 0.0000 0.0000 0.0000  highest filled 3.1245  lowest empty 4.8830
on the mesh  k = 0.0000 0.5000 0.0000  highest filled 3.0805  lowest empty 4.8442
```

The gap is 4.8442 − 3.1245 = 1.7197 eV.

Step 3:

```
point 1
DAV:  13    -0.909492094940E+03   -0.26109E-05   -0.11597E-05  4856   0.293E-02
   1 F= -.90949209E+03 E0= -.90949209E+03  d E =-.302723-121
  in kB      12.56798     1.47018     4.68153     4.24196     6.91660    64.64366
  largest force 1518.8 meV/Å
point 2
DAV:  16    -0.909966765198E+03   -0.49463E-06   -0.11834E-05  4784   0.298E-02
   1 F= -.90996677E+03 E0= -.90996677E+03  d E =-.792853E-47
  in kB      -2.44707    -7.09949    -9.11049    -0.30571     2.61637    32.43058
  largest force 217.4 meV/Å
point 3
DAV:  16    -0.910054539017E+03   -0.18670E-05   -0.19755E-05  5760   0.324E-02
   1 F= -.91005454E+03 E0= -.91005454E+03  d E =-.373109E-52
  in kB      -8.25144    -7.68932    -8.09086    -1.69336     1.71665    23.61491
  largest force 241.3 meV/Å
point 4
DAV:  16    -0.910125883442E+03   -0.58740E-06   -0.13669E-05  5160   0.324E-02
   1 F= -.91012588E+03 E0= -.91012588E+03  d E =-.127122E-73
  in kB      -7.07715    -9.37004    -8.21619     0.33223     0.84935    16.96426
  largest force 296.9 meV/Å
point 5
DAV:  13    -0.910125884592E+03   -0.24526E-05   -0.13386E-05  4992   0.300E-02
   1 F= -.91012588E+03 E0= -.91012588E+03  d E =-.104348-119
  in kB      -7.01150    -9.31233    -8.14213     0.33696     0.86860    16.95887
  largest force 294.9 meV/Å
point 6
DAV:  16    -0.910195951101E+03   -0.50564E-06   -0.22620E-05  6112   0.360E-02
   1 F= -.91019595E+03 E0= -.91019595E+03  d E =-.133924E-81
  in kB      -7.52713    -8.14253    -8.39118     0.08314     1.28693    15.21988
  largest force 182.1 meV/Å
point 7
DAV:  17    -0.910232041140E+03   -0.42607E-06   -0.68806E-06  4696   0.289E-02
   1 F= -.91023204E+03 E0= -.91023204E+03  d E =-.115471E-72
  in kB      -6.99655    -7.25163    -7.44354     0.08233     1.15252    13.46327
  largest force 108.1 meV/Å
point 8
DAV:  17    -0.910252289816E+03   -0.22582E-06   -0.18048E-05  5776   0.317E-02
   1 F= -.91025229E+03 E0= -.91025229E+03  d E =-.608420E-62
  in kB      -7.43212    -7.62118    -7.02628    -0.23989     0.47416    11.79095
  largest force 130.3 meV/Å
point 9
DAV:  14    -0.910252283475E+03    0.10304E-06   -0.45617E-06  4392   0.219E-02
   1 F= -.91025228E+03 E0= -.91025228E+03  d E =-.570220E-11
  in kB      -7.39490    -7.59264    -6.97930    -0.22561     0.49012    11.79328
  largest force 132.4 meV/Å
point 10
DAV:  17    -0.910276282452E+03    0.18614E-05   -0.91267E-06  5168   0.240E-02
   1 F= -.91027628E+03 E0= -.91027628E+03  d E =-.137196E-59
  in kB      -7.93724    -8.38743    -7.63335    -0.30629     1.29785     8.90329
  largest force 81.1 meV/Å
point 11
DAV:  18    -0.910291545663E+03    0.15869E-05   -0.40135E-06  4464   0.201E-02
   1 F= -.91029155E+03 E0= -.91029155E+03  d E =-.150866E-39
  in kB      -7.62216    -9.22289    -7.50324    -0.38034     0.74226     6.73358
  largest force 131.7 meV/Å
point 12
DAV:  16    -0.910299767858E+03    0.22874E-06   -0.18899E-05  5880   0.341E-02
   1 F= -.91029977E+03 E0= -.91029977E+03  d E =-.535898E-33
  in kB      -7.18406    -8.05335    -7.31738    -0.38259    -0.45147     6.41323
  largest force 113.8 meV/Å
point 13
DAV:  15    -0.910306095342E+03    0.16417E-06   -0.13882E-05  5520   0.349E-02
   1 F= -.91030610E+03 E0= -.91030610E+03  d E =-.253068E-30
  in kB      -7.30825    -7.74265    -7.36246     0.26748    -0.70308     5.36624
  largest force 204.2 meV/Å
point 14
DAV:  16    -0.910303269986E+03    0.10764E-06   -0.10065E-05  5200   0.260E-02
   1 F= -.91030327E+03 E0= -.91030327E+03  d E =-.142190E-29
  in kB      -7.02405    -6.66297    -7.26792     0.69800     0.29363     6.50025
  largest force 310.5 meV/Å
point 15
DAV:  16    -0.910315064680E+03   -0.53851E-06   -0.10098E-05  5384   0.192E-02
   1 F= -.91031506E+03 E0= -.91031506E+03  d E =-.141648E-25
  in kB      -7.33689    -7.97555    -7.73730     0.04678     0.01680     5.72095
  largest force 45.2 meV/Å
point 16
DAV:  13    -0.910316320951E+03   -0.49311E-06   -0.13207E-05  5512   0.310E-02
   1 F= -.91031632E+03 E0= -.91031632E+03  d E =-.135680E-24
  in kB      -7.25383    -7.30066    -7.57189     0.04753     0.15452     5.61854
  largest force 35.8 meV/Å
point 17
DAV:  13    -0.910316910557E+03    0.16777E-05   -0.12085E-05  5144   0.259E-02
   1 F= -.91031691E+03 E0= -.91031691E+03  d E =-.243241E-24
  in kB      -7.17330    -7.10961    -7.45137     0.16616     0.10733     5.34731
  largest force 74.6 meV/Å
point 18
DAV:  12    -0.910317266346E+03    0.11743E-06   -0.62228E-06  4408   0.249E-02
   1 F= -.91031727E+03 E0= -.91031727E+03  d E =-.647647E-23
  in kB      -7.52320    -7.48398    -7.64652     0.09763     0.01968     5.14212
  largest force 25.8 meV/Å
point 19
DAV:  14    -0.910317510860E+03    0.12867E-05   -0.86110E-06  5008   0.194E-02
   1 F= -.91031751E+03 E0= -.91031751E+03  d E =-.785369E-23
  in kB      -7.62141    -7.66763    -7.70917     0.04800    -0.03597     4.97542
  largest force 54.9 meV/Å
point 20
DAV:  12    -0.910318311449E+03    0.60146E-06   -0.59583E-06  4408   0.279E-02
   1 F= -.91031831E+03 E0= -.91031831E+03  d E =-.161663E-22
  in kB      -7.44603    -7.44824    -7.51106     0.05100     0.00510     5.10997
  largest force 33.1 meV/Å
```

The last point's cell, positions and forces are:

```
  volume of cell :      837.49
      direct lattice vectors                 reciprocal lattice vectors
     9.080766238 -0.147977516 -0.008115742     0.110211986  0.002662360  0.051174164
    -0.592873205  9.614294017  0.776661955     0.001682670  0.101446144  0.033044687
    -4.274104120 -2.977970513  9.359917047    -0.000044062 -0.008415433  0.104140962

 POSITION                                       TOTAL-FORCE (eV/Angst)
 -----------------------------------------------------------------------------------
      2.24965      4.03777      8.24506         0.002756     -0.003428     -0.001032
     -0.69340      2.74004      6.49782        -0.004495     -0.000078     -0.000185
      3.21265      0.15958      5.37615        -0.003042     -0.005978     -0.000689
      4.79302      4.89263      7.60862         0.002292      0.001982      0.002908
      0.73835      1.43132      4.69733         0.002193     -0.002088     -0.002676
     -1.91933      0.82884      5.33000        -0.000721     -0.007047     -0.005978
      1.44589      1.44588      7.05549         0.000450      0.000768      0.000900
      3.86723      2.48379      6.40673         0.001456     -0.001012     -0.003377
      1.67540      3.96354      5.91276         0.001662      0.001671     -0.002755
      0.03875     -0.95642      5.63017         0.002881      0.009840      0.002197
      2.65738      6.45028      7.11000        -0.000480     -0.005007     -0.003635
     -0.35236      5.15441      7.36418        -0.003309     -0.002857     -0.013345
      5.04252      6.03203      1.97758        -0.002095      0.003614      0.008640
     -2.09034      1.76522      9.59952         0.002471     -0.003757     -0.002690
      1.75705     -0.90784      8.38238         0.002790      0.003016      0.002713
      7.59432      6.85987      1.43493        -0.004082     -0.003959      0.001944
     -0.65914      0.42700      7.79231        -0.004887     -0.001904      0.004148
     -3.31011     -0.12316      8.42450         0.007977      0.006556     -0.003099
      4.28371      3.32696      0.75941         0.004286      0.003706     -0.004399
      2.40720      1.45351      9.55687        -0.001189      0.002606      0.003971
      0.23130      3.03638      9.03920        -0.006244     -0.006134      0.008547
     -1.38299     -1.95086      8.77915         0.002023      0.001144     -0.001954
      5.46719      8.45295      0.91766         0.001694     -0.001676     -0.006052
      2.43817      7.16392      1.15633        -0.010428     -0.003728     -0.002903
      3.68962      4.99429      5.10520         0.001378      0.001044     -0.004749
      0.60820      3.84988      3.38895        -0.004688      0.004421      0.003795
      4.58981      1.07776      2.32156        -0.003233     -0.001180     -0.001165
      6.22558      5.86886      4.43947        -0.001568     -0.001245     -0.001360
      2.14137      2.43387      1.56458        -0.002315      0.001549      0.002631
     -0.44203      1.80243      2.24062         0.001751     -0.004293      0.000365
      2.75708      2.45456      3.88359        -0.000486     -0.002147     -0.000565
      5.24389      3.45724      3.27132         0.001117      0.001505     -0.001505
      3.05952      4.99180      2.78479         0.005519     -0.000303     -0.003883
      1.49223      0.02289      2.55496         0.003552      0.007378     -0.002894
      4.06986      7.42928      4.04086        -0.002768     -0.002416      0.002750
      1.15919      6.18421      4.37625        -0.010336     -0.010478     -0.017495
      6.18285      3.43057      5.66375         0.000716     -0.000686      0.000836
      4.74959      2.51016      8.88871        -0.002497      0.000916      0.000006
      2.64237      1.68998      5.64434         0.001263      0.002948      0.007818
     -0.42479      0.71370      5.96600         0.002415      0.000969      0.007491
      0.40209      3.70230      7.28407        -0.002245     -0.002314      0.005490
      3.21440      4.93670      6.91990        -0.002267     -0.001472     -0.000625
      1.17066      0.57871      8.67492         0.000487     -0.003748     -0.005544
     -1.84547     -0.28657      9.10663        -0.006431      0.002694      0.001845
      3.23191      5.73440      1.04990         0.009390      0.001368      0.005127
      6.02405      6.94810      0.67245        -0.001853      0.009852      0.004187
      4.06124      2.64535      2.47473         0.002286      0.000017      0.005108
      1.10865      1.67895      2.90677        -0.003454     -0.004912      0.003435
      1.81760      4.69830      4.17757         0.002361     -0.014007     -0.003613
      4.60407      5.91471      3.78293        -0.001262      0.001331     -0.004332
      3.04680      9.04574      2.02348        -0.004836      0.004793      0.000739
      0.25765      6.98664      8.28092         0.013640     -0.000344      0.001285
      1.65467      8.06805      5.24223         0.009288      0.026254      0.017881
     -1.14805      5.29817      3.06812         0.003077     -0.004049     -0.007060
      7.62563      3.04880      1.28310         0.003779     -0.000623      0.002500
     -3.13468      6.33873      8.60034        -0.001182      0.000987     -0.000651
     -0.28135      8.32191      2.36418        -0.000756      0.001577      0.002930
     -1.70913      7.33869      5.43769        -0.003321     -0.000817      0.002253
      5.27200     -1.26510      6.07931         0.000626      0.001238     -0.001366
      6.77400     -0.21926      2.70910        -0.001110     -0.002053     -0.002864
 -----------------------------------------------------------------------------------
    total drift:                               -0.005963      0.001092     -0.007890
```

The levels, in eV, are:

```
on the mesh  k = 0.3333 0.0000 0.0000  highest filled 3.0753  lowest empty 4.7565
```

The gap is 4.7565 − 3.0753 = 1.6812 eV.

The table follows the longest of each kind of bond that the unstrained crystal has, which are the contacts within 1.2 times an atom's nearest distance and under 1 Å longer than the sum of the covalent radii, or else under 1.1 times that sum, counting only a cation's distances to anions, and leaving out any over 1.4 times the shortest of its kind. Together, the steps are:

| strain (%) | stress (GPa) | energy (meV/atom) | volume (Å³/atom) | space group | gap on the mesh (eV) | longest Ag–O (Å) | longest Au–O (Å) | longest K–O (Å) | longest Tl–O (Å) | longest V–O (Å) |
| --- | --- | --- | --- | --- | --- | --- | --- | --- | --- | --- |
| 0.00 | 0.004 | 0.00 | 13.462 | P1 | 1.632 | 2.645 | 2.050 | 3.103 | 3.084 | 2.215 |
| 5.34 | 1.414 | 3.23 | 13.547 | P1 | 1.680 | 2.789 | 2.031 | 3.223 | 3.250 | 2.198 |
| 10.88 | 1.838 | 11.59 | 13.793 | P1 | 1.720 | 3.431 | 2.013 | 3.796 | 3.744 | 2.149 |
| 16.83 | 0.511 | 16.81 | 13.958 | P1 | 1.681 | 4.406 | 2.015 | 4.678 | 4.465 | 2.207 |

In the relaxed steps the other five stresses stay within 0.013 GPa of the unstrained cell's. The first step's rise in stress over its strain is 26.4 GPa, where the elastic tensor, calculated separately, gives 26.7 for a very small one. The work of a step is the mean of stress times volume at its two ends, times its logarithmic strain, summed over the components. Up to step 2 that comes to 10.6 meV per atom, against a rise in energy of 11.6.

The highest stress is 1.84 GPa, at step 2, so the peak lies at a strain between 5.3 and 16.8%. If the curve bends downwards, no step rises by more than the one before it, so the peak is at most 2 × 1.414 − 0.004 = 2.82 GPa. The strength is then 1.84 to 2.82 GPa. At step 3 the bond that has stretched most in proportion, which need not be the longest, is Ag–O, from 2.37 Å at rest to 4.21. By the last relaxed step a new bond has formed, Ag–O, from 4.38 Å at rest to 2.67, so the structure is rearranging and not only stretching. A contact that was no bond at rest counts as a new one once it comes from beyond 1.25 to within 1.15 times its atom's nearest distance at rest, or from beyond 1.5 to within 1.2, if it is then under 1 Å longer than the sum of the covalent radii.

### All the loads

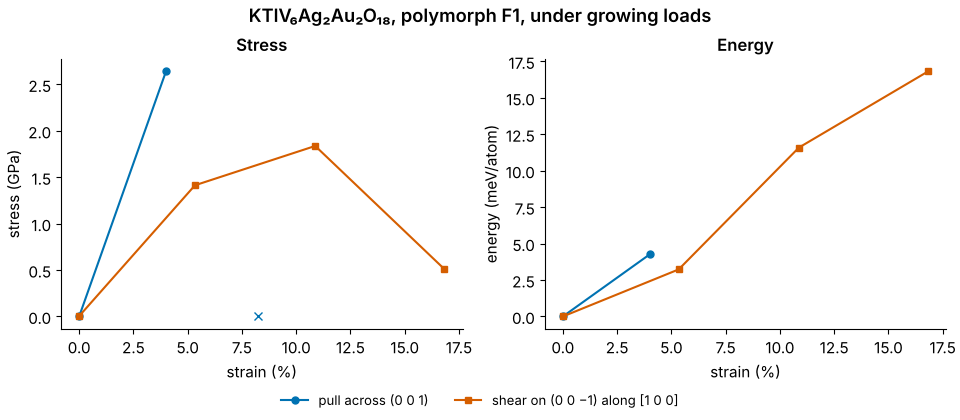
The stress (left) and the energy (right) of polymorph F1 along each load, with the other strains and the atoms relaxed at every step. A curve's peak, which lies near its highest point, is its ideal strength. A curve that ends without a peak gives only a lower bound on its strength. A cross at zero stress marks the strain of a further step, which isn't drawn since its atoms didn't settle.

In the pull across (0 0 1), the atoms were still moving when the last step stopped, with a force of 70 meV/Å. By then one Ag–O contact had come from 4.02 Å at rest to a bond's 2.50, so the structure may have been changing into another. In the shear on (0 0 −1) along [1 0 0], step 3 stopped short of the limits, with a force of 33 meV/Å. These strengths are for a perfect crystal at 0 K, with its symmetry kept, and along these loads alone. The weakest direction may be another, and vibrations and flaws would lower them all. Their ranges come from the steps' size alone, and leave out the k-mesh and the functional's error.
